# Simulated properties of K2Ti3Al4SN8, polymorph F2

The nominal charges in K2Ti3Al4SN8 are K +1, Ti +4, Al +3, S -2 and N -3. A structure search gave the polymorphs and their orderings their names. “The learned potential” is the interatomic potential of that search. These logs supplement a report on the compound, whose other calculations supply the inputs that aren't derived here.

F2-1, one ordering of polymorph F2, as relaxed in r²SCAN+rVV10 with no U, in fractional coordinates:
P1; a 3.141, b 5.267, c 29.977, α 91.2, β 93.0, γ 90.1
K 0.309 0.716 0.878
K 0.676 0.670 0.608
K 0.358 0.227 0.978
K 0.726 0.189 0.710
Ti 0.408 0.903 0.076
Ti 0.477 0.554 0.165
Ti 0.256 0.696 0.772
Ti 0.907 0.407 0.078
Ti 0.975 0.054 0.164
Ti 0.630 0.282 0.514
Al 0.505 0.915 0.260
Al 0.046 0.760 0.343
Al 0.587 0.933 0.427
Al 0.128 0.786 0.510
Al 0.005 0.415 0.260
Al 0.546 0.259 0.343
Al 0.087 0.437 0.427
Al 0.777 0.210 0.814
S 0.218 0.688 0.694
S 0.815 0.218 0.890
N 0.394 0.559 0.050
N 0.929 0.732 0.123
N 0.473 0.902 0.197
N 0.015 0.755 0.281
N 0.557 0.925 0.364
N 0.097 0.774 0.447
N 0.638 0.944 0.530
N 0.767 0.869 0.793
N 0.894 0.063 0.049
N 0.432 0.230 0.124
N 0.973 0.404 0.198
N 0.515 0.255 0.281
N 0.057 0.424 0.364
N 0.597 0.275 0.448
N 0.140 0.456 0.534
N 0.267 0.363 0.792
K has 5 or 7 S/N at 2.74–3.13 Å; Ti has 4 or 6 S/N at 1.85–2.33 Å; Al has 4 S/N at 1.86–2.27 Å.
By those neighbours, the K polyhedra share corners, edges and faces with one another and form sheets; the Ti polyhedra share corners and edges with one another and form chains and sheets; the Al polyhedra share corners with one another and form chains and sheets. All the bonds between cations and anions together form a three-dimensional network.

F2-2, an ordering of polymorph F2, as relaxed in r²SCAN+rVV10 with no U, in fractional coordinates:
P1; a 3.120, b 5.286, c 29.761, α 88.3, β 90.0, γ 90.0
K 0.453 0.305 0.881
K 0.453 0.313 0.610
K 0.453 0.791 0.977
K 0.453 0.791 0.713
Ti 0.453 0.112 0.074
Ti 0.455 0.450 0.164
Ti 0.952 0.607 0.076
Ti 0.954 0.951 0.163
Ti 0.453 0.709 0.515
Ti 0.453 0.788 0.819
Al 0.453 0.087 0.259
Al 0.953 0.239 0.343
Al 0.453 0.061 0.427
Al 0.953 0.204 0.511
Al 0.953 0.280 0.774
Al 0.953 0.587 0.259
Al 0.453 0.740 0.343
Al 0.953 0.558 0.427
S 0.953 0.294 0.696
S 0.953 0.813 0.886
N 0.453 0.455 0.047
N 0.952 0.277 0.122
N 0.453 0.102 0.196
N 0.953 0.248 0.280
N 0.453 0.071 0.364
N 0.953 0.221 0.448
N 0.453 0.045 0.531
N 0.453 0.112 0.793
N 0.953 0.950 0.046
N 0.453 0.778 0.122
N 0.953 0.600 0.196
N 0.453 0.748 0.280
N 0.953 0.572 0.364
N 0.453 0.719 0.448
N 0.953 0.532 0.535
N 0.953 0.612 0.794
K has 5 or 7 S/N at 2.71–3.13 Å; Ti has 4 to 6 S/N at 1.85–2.54 Å; Al has 4 S/N at 1.86–2.32 Å.
By those neighbours, the K polyhedra share corners, edges and faces with one another and form sheets; the Ti polyhedra share corners and edges with one another and form chains and sheets; the Al polyhedra share corners with one another and form chains and sheets. All the bonds between cations and anions together form a three-dimensional network.

F2-3, an ordering of polymorph F2, as relaxed in r²SCAN+rVV10 with no U, in fractional coordinates:
P1; a 3.141, b 5.264, c 30.011, α 92.1, β 93.0, γ 90.1
K 0.307 0.697 0.878
K 0.677 0.626 0.609
K 0.359 0.211 0.978
K 0.725 0.154 0.710
Ti 0.409 0.895 0.076
Ti 0.469 0.552 0.165
Ti 0.131 0.816 0.512
Ti 0.255 0.667 0.772
Ti 0.910 0.399 0.078
Ti 0.970 0.052 0.164
Al 0.506 0.924 0.260
Al 0.047 0.775 0.343
Al 0.589 0.962 0.426
Al 0.006 0.424 0.260
Al 0.547 0.276 0.343
Al 0.089 0.456 0.427
Al 0.631 0.316 0.512
Al 0.775 0.185 0.814
S 0.217 0.652 0.694
S 0.814 0.200 0.890
N 0.396 0.549 0.050
N 0.932 0.727 0.123
N 0.473 0.905 0.197
N 0.016 0.765 0.281
N 0.558 0.943 0.364
N 0.099 0.801 0.447
N 0.641 0.985 0.532
N 0.765 0.841 0.793
N 0.895 0.053 0.049
N 0.432 0.226 0.124
N 0.974 0.406 0.197
N 0.516 0.265 0.281
N 0.058 0.442 0.364
N 0.599 0.300 0.448
N 0.141 0.483 0.531
N 0.265 0.336 0.793
K has 5 or 7 S/N at 2.72–3.13 Å; Ti has 4 or 6 S/N at 1.86–2.33 Å; Al has 4 S/N at 1.87–2.27 Å.
By those neighbours, the K polyhedra share corners, edges and faces with one another and form sheets; the Ti polyhedra share corners and edges with one another and form chains and sheets; the Al polyhedra share corners with one another and form chains and sheets. All the bonds between cations and anions together form a three-dimensional network.

F2-4, an ordering of polymorph F2, as relaxed in r²SCAN+rVV10 with no U, in fractional coordinates:
Pm; a 5.281, b 3.123, c 29.817, α 90.0, β 92.6, γ 90.0
K 1a 0.674 0.000 0.880
K 1a 0.647 0.000 0.611
K 1a 0.195 0.000 0.976
K 1a 0.176 0.000 0.713
Ti 1a 0.883 0.000 0.074
Ti 1a 0.548 0.000 0.164
Ti 1b 0.824 0.500 0.513
Ti 1b 0.387 0.500 0.076
Ti 1b 0.047 0.500 0.163
Ti 1a 0.188 0.000 0.819
Al 1a 0.921 0.000 0.259
Al 1b 0.776 0.500 0.343
Al 1a 0.967 0.000 0.427
Al 1b 0.692 0.500 0.774
Al 1b 0.421 0.500 0.259
Al 1a 0.277 0.000 0.343
Al 1b 0.460 0.500 0.427
Al 1a 0.325 0.000 0.513
S 1b 0.671 0.500 0.696
S 1b 0.167 0.500 0.886
N 1a 0.537 0.000 0.047
N 1b 0.720 0.500 0.122
N 1a 0.902 0.000 0.196
N 1b 0.763 0.500 0.280
N 1a 0.946 0.000 0.364
N 1b 0.805 0.500 0.447
N 1a 0.995 0.000 0.533
N 1a 0.863 0.000 0.793
N 1b 0.041 0.500 0.047
N 1a 0.218 0.000 0.122
N 1b 0.403 0.500 0.196
N 1a 0.263 0.000 0.280
N 1b 0.445 0.500 0.364
N 1a 0.305 0.000 0.448
N 1b 0.493 0.500 0.532
N 1b 0.363 0.500 0.795
K has 5 or 7 S/N at 2.72–3.12 Å; Ti has 4 to 6 S/N at 1.86–2.55 Å; Al has 4 S/N at 1.87–2.32 Å.
By those neighbours, the K polyhedra share corners, edges and faces with one another and form sheets; the Ti polyhedra share corners and edges with one another and form chains and sheets; the Al polyhedra share corners with one another and form chains and sheets. All the bonds between cations and anions together form a three-dimensional network.

A calculation below may use another cell or other axes, or relax the structure again.

## Charges and bonding of K2Ti3Al4SN8 in polymorph F2

Values are weighted means over 2 orderings of this polymorph, ordering F2-1 (P1) (50%) and ordering F2-2 (Pm) (39%), which together stand for 90% of its weight at 300 K. Each one's share includes the orderings that it stands for, which have no DFT of their own.

Bader's analysis divides space at the surfaces across which the electron density has no gradient, so that each nucleus has a basin. The basins were found in the density of all electrons, rebuilt from the projector-augmented waves, with the weights of Yu and Trinkle in critic2. The smooth valence density was then added up in them, since a grid can't resolve the cusps at the nuclei.

### Ordering F2-1 (P1)

The cell has 36 atoms, and these vectors in Å, which fix the axes x, y and z and all fractional coordinates: a₁ = (3.1408, -0.0008, 0.0008); a₂ = (-0.0094, 5.2667, 0.0012); a₃ = (-1.5554, -0.6272, 29.9305). The density is that of r²SCAN+rVV10 in VASP at 600 eV, on an 11×6×1 mesh of k-points, and is tabulated on a grid of 54×90×500 points.

```
       N       E                     dE             d eps       ncg     rms          rms(c)
DAV:   1     0.442496044469E+04    0.44250E+04   -0.10015E+05 10752   0.177E+03
DAV:   2     0.549548621788E+03   -0.38754E+04   -0.36991E+04 17324   0.110E+03
DAV:   3    -0.367615146134E+03   -0.91716E+03   -0.86131E+03 19824   0.564E+02
DAV:   4    -0.527520664300E+03   -0.15991E+03   -0.14658E+03 19856   0.200E+02
DAV:   5    -0.552521781495E+03   -0.25001E+02   -0.24050E+02 19856   0.121E+02
DAV:   6    -0.557110594503E+03   -0.45888E+01   -0.44826E+01 19856   0.339E+01    0.497E+01
DAV:   7    -0.448423764854E+03    0.10869E+03   -0.20293E+01 17408   0.352E+01    0.451E+01
DAV:   8    -0.395608200478E+03    0.52816E+02   -0.47142E+02 18192   0.104E+02    0.375E+01
DAV:   9    -0.392077487226E+03    0.35307E+01   -0.87885E+01 18512   0.825E+01    0.206E+01
DAV:  10    -0.391535050635E+03    0.54244E+00   -0.77339E+00 19728   0.175E+01    0.177E+01
DAV:  11    -0.391341753759E+03    0.19330E+00   -0.29976E+00 18560   0.109E+01    0.171E+01
DAV:  12    -0.391429651757E+03   -0.87898E-01   -0.89465E+00 18280   0.139E+01    0.124E+01
DAV:  13    -0.391199269274E+03    0.23038E+00   -0.13799E+00 18544   0.699E+00    0.929E+00
DAV:  14    -0.390679310925E+03    0.51996E+00   -0.12322E+00 18080   0.648E+00    0.493E+00
DAV:  15    -0.390658955991E+03    0.20355E-01   -0.44189E-01 18384   0.314E+00    0.421E+00
DAV:  16    -0.390265768476E+03    0.39319E+00   -0.25515E-01 19080   0.369E+00    0.298E+00
DAV:  17    -0.389921695561E+03    0.34407E+00   -0.85283E-01 17912   0.572E+00    0.170E+00
DAV:  18    -0.389949869572E+03   -0.28174E-01   -0.33953E-01 17920   0.257E+00    0.155E+00
DAV:  19    -0.389954400958E+03   -0.45314E-02   -0.18362E-02 19120   0.102E+00    0.152E+00
DAV:  20    -0.389951546442E+03    0.28545E-02   -0.85467E-03 18152   0.470E-01    0.148E+00
DAV:  21    -0.389948571805E+03    0.29746E-02   -0.58630E-03 18800   0.599E-01    0.145E+00
DAV:  22    -0.389941344418E+03    0.72274E-02   -0.37284E-01 16744   0.267E+00    0.219E+00
DAV:  23    -0.389939439869E+03    0.19045E-02   -0.11327E-01 18448   0.182E+00    0.238E+00
DAV:  24    -0.389896541329E+03    0.42899E-01   -0.32775E-02 18424   0.115E+00    0.198E+00
DAV:  25    -0.389860933558E+03    0.35608E-01   -0.35305E-02 18440   0.964E-01    0.157E+00
DAV:  26    -0.389853977774E+03    0.69558E-02   -0.11753E-02 18600   0.486E-01    0.141E+00
DAV:  27    -0.389799820441E+03    0.54157E-01   -0.12816E-01 18568   0.278E+00    0.523E-01
DAV:  28    -0.389798884617E+03    0.93582E-03   -0.13540E-01 18200   0.183E+00    0.526E-01
DAV:  29    -0.389798716645E+03    0.16797E-03   -0.20334E-02 18272   0.749E-01    0.491E-01
DAV:  30    -0.389797946719E+03    0.76993E-03   -0.14193E-03 17128   0.263E-01    0.474E-01
DAV:  31    -0.389791565941E+03    0.63808E-02   -0.15975E-02 17424   0.962E-01    0.316E-01
DAV:  32    -0.389786148974E+03    0.54170E-02   -0.72177E-03 17184   0.115E+00    0.210E-01
DAV:  33    -0.389787166958E+03   -0.10180E-02   -0.88481E-03 18024   0.411E-01    0.266E-01
DAV:  34    -0.389787198557E+03   -0.31600E-04   -0.11051E-03 16488   0.181E-01    0.276E-01
DAV:  35    -0.389786673341E+03    0.52522E-03   -0.26378E-04 16128   0.163E-01    0.248E-01
DAV:  36    -0.389785948383E+03    0.72496E-03   -0.12257E-02 17464   0.633E-01    0.184E-01
DAV:  37    -0.389786014870E+03   -0.66487E-04   -0.28040E-03 17824   0.279E-01    0.182E-01
DAV:  38    -0.389785832103E+03    0.18277E-03   -0.15813E-04 16096   0.954E-02    0.159E-01
DAV:  39    -0.389785577149E+03    0.25495E-03   -0.30708E-04 17904   0.138E-01    0.122E-01
DAV:  40    -0.389785846449E+03   -0.26930E-03   -0.60135E-04 16784   0.211E-01    0.139E-01
DAV:  41    -0.389785746534E+03    0.99915E-04   -0.14521E-03 17568   0.220E-01    0.109E-01
DAV:  42    -0.389785790196E+03   -0.43661E-04   -0.42672E-04 16048   0.104E-01    0.110E-01
DAV:  43    -0.389785797788E+03   -0.75928E-05   -0.11513E-05  8336   0.414E-02
   1 F= -.38978580E+03 E0= -.38978069E+03  d E =-.102087E-01
```

This is critic2's table, with the atoms in order of atomic number. Volumes are in bohr³, each of 0.14818 Å³. The last column has the valence electrons in each basin, and the columns cp, ncp and mult, which label the sites, aren't used. Nor are Pop and Lap, the sums of the whole density and its Laplacian, which the cusps spoil.

```
* Integrated atomic properties
# Integrable properties 1 to 4
# Id   cp   ncp   Name  Z   mult     Volume            Pop             Lap          electrons
  1    1    1      N    7   --   1.29478524E+02  8.49546338E+00 -9.78402987E-02  6.50087026E+00
  2    2    2      N    7   --   8.26456127E+01  8.70990939E+00 -3.44698220E-02  6.70252351E+00
  3    3    3      N    7   --   9.43382002E+01  8.77005673E+00 -3.45814373E-02  6.76796818E+00
  4    4    4      N    7   --   1.14062860E+02  9.44990377E+00 -7.15265829E-02  7.40112216E+00
  5    5    5      N    7   --   1.13197197E+02  9.47283465E+00 -2.67497849E-01  7.40918607E+00
  6    6    6      N    7   --   1.12417852E+02  9.45769152E+00  6.90184113E-02  7.41710263E+00
  7    7    7      N    7   --   1.41854035E+02  9.03475544E+00  3.11458872E-01  7.00850981E+00
  8    8    8      N    7   --   1.13126308E+02  8.78313605E+00 -1.25266789E-01  6.78693487E+00
  9    9    9      N    7   --   1.11972877E+02  8.52055697E+00 -3.50360238E-02  6.53320965E+00
  10   10   10     N    7   --   8.26705530E+01  8.70387918E+00 -4.84313507E-02  6.70434199E+00
  11   11   11     N    7   --   9.42014235E+01  8.76638873E+00 -5.83570808E-02  6.76668693E+00
  12   12   12     N    7   --   1.14063805E+02  9.45211429E+00 -2.76502040E-02  7.40102509E+00
  13   13   13     N    7   --   1.13267941E+02  9.48386972E+00 -6.75403433E-02  7.40804189E+00
  14   14   14     N    7   --   1.07940011E+02  9.25204402E+00  2.71018583E-01  7.20545947E+00
  15   15   15     N    7   --   1.28231374E+02  8.81818174E+00  1.64380921E-01  6.80936540E+00
  16   16   16     N    7   --   1.19783431E+02  9.01662840E+00  1.65689387E-02  7.00390017E+00
  17   17   17     Al   13  --   2.63899742E+01  1.05195973E+01  6.15825759E-02  5.88687684E-01
  18   18   18     Al   13  --   2.62105000E+01  1.03669507E+01  1.96928369E-01  5.89847142E-01
  19   19   19     Al   13  --   2.61116676E+01  1.04737744E+01  2.19304321E-01  5.88814120E-01
  20   20   20     Al   13  --   2.65504173E+01  1.06597176E+01 -3.46308006E-01  5.97126016E-01
  21   21   21     Al   13  --   2.63598499E+01  1.05125968E+01  4.12622448E-02  5.88617580E-01
  22   22   22     Al   13  --   2.61840335E+01  1.03669004E+01  2.29615565E-01  5.89731362E-01
  23   23   23     Al   13  --   2.61854159E+01  1.03985867E+01 -5.20489839E-02  5.90676342E-01
  24   24   24     Al   13  --   2.91623902E+01  1.12422543E+01 -5.01115775E-02  6.19308692E-01
  25   25   25     S    16  --   2.22664482E+02  1.79541793E+01 -3.30303298E-01  7.29383359E+00
  26   26   26     S    16  --   2.24899728E+02  1.75987670E+01  3.31821004E-01  7.40241382E+00
  27   27   27     K    19  --   1.38723198E+02  1.79866926E+01 -2.75993362E-03  8.22294257E+00
  28   28   28     K    19  --   1.53009490E+02  1.77837685E+01 -6.79861239E-02  8.20068031E+00
  29   29   29     K    19  --   1.50474464E+02  1.79193318E+01 -5.44365549E-03  8.19718041E+00
  30   30   30     K    19  --   1.35972478E+02  1.97769423E+01  6.02491447E-02  8.23266467E+00
  31   31   31     Ti   22  --   5.35583732E+01  2.10624436E+01  1.99501130E-01  9.96270073E+00
  32   32   32     Ti   22  --   5.14705033E+01  1.96005448E+01 -1.96600504E-04  9.92978348E+00
  33   33   33     Ti   22  --   6.09126477E+01  2.01953334E+01  1.92597174E-01  1.00691449E+01
  34   34   34     Ti   22  --   5.26336404E+01  2.01744549E+01  1.18562916E-02  9.97174015E+00
  35   35   35     Ti   22  --   5.14065838E+01  1.98085217E+01  4.72651995E-02  9.92566281E+00
  36   36   36     Ti   22  --   5.90611768E+01  2.05167866E+01 -7.01072787E-01  1.00121960E+01
------------------------------------------------------------------------------------------------
  Sum                            3.34119302E+03  4.59105559E+02 -4.58022509E-12  2.24000000E+02
```

critic2 took 8.1 s, reading the grids included, with 16 threads (AMD EPYC).

The basins hold 224.000 of the cell's 224 valence electrons, and fill 495.11 of its 495.11 Å³. An atom's charge is the valence count that the calculation gives it, less the electrons N in its basin. Its radius is that of a sphere of the basin's volume.

| Site | Atoms | Fractional position | Valence | N | Charge (e) | Volume (Å³) | Radius (Å) |
| --- | --- | --- | --- | --- | --- | --- | --- |
| K1 | 1 | 0.309 0.716 0.878 | 9 | 8.223 | +0.777 | 20.56 | 1.70 |
| K2 | 1 | 0.676 0.670 0.608 | 9 | 8.201 | +0.799 | 22.67 | 1.76 |
| K3 | 1 | 0.358 0.227 0.978 | 9 | 8.197 | +0.803 | 22.30 | 1.75 |
| K4 | 1 | 0.726 0.189 0.710 | 9 | 8.233 | +0.767 | 20.15 | 1.69 |
| Ti1 | 1 | 0.408 0.903 0.076 | 12 | 9.963 | +2.037 | 7.94 | 1.24 |
| Ti2 | 1 | 0.477 0.554 0.165 | 12 | 9.930 | +2.070 | 7.63 | 1.22 |
| Ti3 | 1 | 0.256 0.696 0.772 | 12 | 10.069 | +1.931 | 9.03 | 1.29 |
| Ti4 | 1 | 0.907 0.407 0.078 | 12 | 9.972 | +2.028 | 7.80 | 1.23 |
| Ti5 | 1 | 0.975 0.054 0.164 | 12 | 9.926 | +2.074 | 7.62 | 1.22 |
| Ti6 | 1 | 0.630 0.282 0.514 | 12 | 10.012 | +1.988 | 8.75 | 1.28 |
| Al1 | 1 | 0.505 0.915 0.260 | 3 | 0.589 | +2.411 | 3.91 | 0.98 |
| Al2 | 1 | 0.046 0.760 0.343 | 3 | 0.590 | +2.410 | 3.88 | 0.98 |
| Al3 | 1 | 0.587 0.933 0.427 | 3 | 0.589 | +2.411 | 3.87 | 0.97 |
| Al4 | 1 | 0.128 0.786 0.510 | 3 | 0.597 | +2.403 | 3.93 | 0.98 |
| Al5 | 1 | 0.005 0.415 0.260 | 3 | 0.589 | +2.411 | 3.91 | 0.98 |
| Al6 | 1 | 0.546 0.259 0.343 | 3 | 0.590 | +2.410 | 3.88 | 0.97 |
| Al7 | 1 | 0.087 0.437 0.427 | 3 | 0.591 | +2.409 | 3.88 | 0.97 |
| Al8 | 1 | 0.777 0.210 0.814 | 3 | 0.619 | +2.381 | 4.32 | 1.01 |
| S1 | 1 | 0.218 0.688 0.694 | 6 | 7.294 | -1.294 | 33.00 | 1.99 |
| S2 | 1 | 0.815 0.218 0.890 | 6 | 7.402 | -1.402 | 33.33 | 2.00 |
| N1 | 1 | 0.394 0.559 0.050 | 5 | 6.501 | -1.501 | 19.19 | 1.66 |
| N2 | 1 | 0.929 0.732 0.123 | 5 | 6.702 | -1.702 | 12.25 | 1.43 |
| N3 | 1 | 0.473 0.902 0.197 | 5 | 6.768 | -1.768 | 13.98 | 1.49 |
| N4 | 1 | 0.015 0.755 0.281 | 5 | 7.401 | -2.401 | 16.90 | 1.59 |
| N5 | 1 | 0.557 0.925 0.364 | 5 | 7.409 | -2.409 | 16.77 | 1.59 |
| N6 | 1 | 0.097 0.774 0.447 | 5 | 7.417 | -2.417 | 16.66 | 1.58 |
| N7 | 1 | 0.638 0.944 0.530 | 5 | 7.008 | -2.008 | 21.02 | 1.71 |
| N8 | 1 | 0.767 0.869 0.793 | 5 | 6.787 | -1.787 | 16.76 | 1.59 |
| N9 | 1 | 0.894 0.063 0.049 | 5 | 6.533 | -1.533 | 16.59 | 1.58 |
| N10 | 1 | 0.432 0.230 0.124 | 5 | 6.704 | -1.704 | 12.25 | 1.43 |
| N11 | 1 | 0.973 0.404 0.198 | 5 | 6.767 | -1.767 | 13.96 | 1.49 |
| N12 | 1 | 0.515 0.255 0.281 | 5 | 7.401 | -2.401 | 16.90 | 1.59 |
| N13 | 1 | 0.057 0.424 0.364 | 5 | 7.408 | -2.408 | 16.78 | 1.59 |
| N14 | 1 | 0.597 0.275 0.448 | 5 | 7.205 | -2.205 | 16.00 | 1.56 |
| N15 | 1 | 0.140 0.456 0.534 | 5 | 6.809 | -1.809 | 19.00 | 1.66 |
| N16 | 1 | 0.267 0.363 0.792 | 5 | 7.004 | -2.004 | 17.75 | 1.62 |

For an error bar the charges were found again in r²SCAN with lighter settings: 500 eV, a 7×5×1 mesh, a grid of 48×80×432 points and no rVV10.

```
* Integrated atomic properties
# Integrable properties 1 to 4
# Id   cp   ncp   Name  Z   mult     Volume            Pop             Lap          electrons
  1    1    1      N    7   --   1.29542611E+02  8.48679779E+00 -3.15935518E-03  6.49937464E+00
  2    2    2      N    7   --   8.27366617E+01  8.67511686E+00 -6.10794685E-02  6.70556339E+00
  3    3    3      N    7   --   9.42397238E+01  8.77109982E+00 -4.88935904E-02  6.76627404E+00
  4    4    4      N    7   --   1.13973795E+02  9.42533506E+00  1.92840176E-01  7.39931270E+00
  5    5    5      N    7   --   1.13072776E+02  9.44439363E+00  8.77487401E-02  7.40650087E+00
  6    6    6      N    7   --   1.12293562E+02  9.46392791E+00  4.95103334E-02  7.41480728E+00
  7    7    7      N    7   --   1.41494207E+02  9.01135961E+00  6.07284162E-03  7.00344111E+00
  8    8    8      N    7   --   1.13218281E+02  8.77464768E+00  2.78338304E-01  6.78743564E+00
  9    9    9      N    7   --   1.11931777E+02  8.62371418E+00 -2.07970601E-02  6.53286882E+00
  10   10   10     N    7   --   8.27684894E+01  8.67801210E+00 -4.91756222E-02  6.70776206E+00
  11   11   11     N    7   --   9.40970886E+01  8.75904201E+00  2.64681995E-03  6.76471142E+00
  12   12   12     N    7   --   1.13975175E+02  9.42817114E+00  2.04652748E-01  7.39913311E+00
  13   13   13     N    7   --   1.13139693E+02  9.44481112E+00  2.19521707E-01  7.40503572E+00
  14   14   14     N    7   --   1.07826741E+02  9.22018506E+00 -6.32613342E-02  7.20134855E+00
  15   15   15     N    7   --   1.27925167E+02  8.78483147E+00  2.30443402E-01  6.80381059E+00
  16   16   16     N    7   --   1.19868227E+02  9.03320426E+00 -1.36913212E-01  7.00437708E+00
  17   17   17     Al   13  --   2.65012287E+01  1.05481340E+01 -1.29526474E-01  5.90915781E-01
  18   18   18     Al   13  --   2.63219295E+01  1.04725830E+01 -1.64346148E-01  5.92008805E-01
  19   19   19     Al   13  --   2.62202712E+01  1.03192157E+01  9.94692483E-02  5.91052825E-01
  20   20   20     Al   13  --   2.67092838E+01  1.04697580E+01 -2.05173744E-01  6.00358788E-01
  21   21   21     Al   13  --   2.64731644E+01  1.04828562E+01 -1.52904591E-01  5.90901963E-01
  22   22   22     Al   13  --   2.62971316E+01  1.04730997E+01 -1.20310697E-01  5.91957722E-01
  23   23   23     Al   13  --   2.63005627E+01  1.05174879E+01 -6.67408059E-03  5.93225402E-01
  24   24   24     Al   13  --   2.92448312E+01  1.05206775E+01 -9.83837781E-02  6.21355554E-01
  25   25   25     S    16  --   2.22639850E+02  1.71113850E+01  2.10314506E-01  7.30431367E+00
  26   26   26     S    16  --   2.24238875E+02  1.69867213E+01 -7.93340807E-02  7.39250533E+00
  27   27   27     K    19  --   1.38934989E+02  1.81949163E+01 -6.73732317E-02  8.22044899E+00
  28   28   28     K    19  --   1.52957490E+02  1.76853095E+01 -4.72077221E-02  8.19767539E+00
  29   29   29     K    19  --   1.50327039E+02  1.78722085E+01  2.43929401E-02  8.19438528E+00
  30   30   30     K    19  --   1.36320474E+02  1.85342254E+01 -2.89772612E-01  8.23096400E+00
  31   31   31     Ti   22  --   5.36537648E+01  1.97606863E+01  6.05983401E-02  9.96374754E+00
  32   32   32     Ti   22  --   5.15032702E+01  1.94418022E+01  4.43128334E-02  9.93120966E+00
  33   33   33     Ti   22  --   6.09076202E+01  1.92427741E+01  1.11248244E-01  1.00730852E+01
  34   34   34     Ti   22  --   5.27024061E+01  1.89126075E+01  2.24359885E-02  9.97293493E+00
  35   35   35     Ti   22  --   5.14445192E+01  2.05034084E+01  5.78562290E-02  9.92759003E+00
  36   36   36     Ti   22  --   5.93903432E+01  1.96053622E+01 -1.58116602E-01  1.00176071E+01
------------------------------------------------------------------------------------------------
  Sum                            3.34119302E+03  4.51679868E+02 -1.05424003E-12  2.24000001E+02
```

critic2 took 5.5 s, reading the grids included, with 16 threads (AMD EPYC).

The error bar is the size of the change in each element's mean. It covers the settings, but neither the functional nor the choice of how to divide space.

| Element | First run (e) | Lighter settings (e) | ± |
| --- | --- | --- | --- |
| K | +0.787 | +0.789 | 0.002 |
| Ti | +2.021 | +2.019 | 0.002 |
| Al | +2.406 | +2.404 | 0.002 |
| S | -1.348 | -1.348 | 0.000 |
| N | -1.989 | -1.988 | 0.002 |

Hirshfeld's rule divides space otherwise. It shares the density at each point among the atoms in proportion to their free, neutral densities, and usually gives smaller charges. Here it was applied to the smooth valence density of the first run.

```
* Integrated atomic properties
# Integrable properties 1 to 4
# Id   cp   ncp   Name  Z   mult     Volume            Pop             Lap          electrons
  1    1    1      N    7   --   6.41346843E+01  7.38902102E+00 -1.73202521E+00  5.39917179E+00
  2    2    2      N    7   --   4.90206461E+01  7.33058390E+00 -2.19032499E+00  5.32858973E+00
  3    3    3      N    7   --   5.17951452E+01  7.36485374E+00 -2.13645525E+00  5.35865080E+00
  4    4    4      N    7   --   5.13641401E+01  7.40863585E+00 -2.73359165E+00  5.33536723E+00
  5    5    5      N    7   --   5.09716083E+01  7.42287264E+00 -2.75020668E+00  5.33539799E+00
  6    6    6      N    7   --   5.05593016E+01  7.39457386E+00 -2.75518075E+00  5.33022670E+00
  7    7    7      N    7   --   6.10823312E+01  7.43083518E+00 -2.18958313E+00  5.39412562E+00
  8    8    8      N    7   --   5.90869244E+01  7.39836454E+00 -2.04562574E+00  5.39857762E+00
  9    9    9      N    7   --   6.15931294E+01  7.40044032E+00 -1.75966990E+00  5.41782084E+00
  10   10   10     N    7   --   4.90218205E+01  7.32181546E+00 -2.19694213E+00  5.32771325E+00
  11   11   11     N    7   --   5.17424976E+01  7.36210380E+00 -2.13515213E+00  5.35831030E+00
  12   12   12     N    7   --   5.13554084E+01  7.41078904E+00 -2.73310102E+00  5.33518229E+00
  13   13   13     N    7   --   5.09811002E+01  7.43403907E+00 -2.75114482E+00  5.33449814E+00
  14   14   14     N    7   --   5.10480819E+01  7.40177788E+00 -2.56056880E+00  5.33993008E+00
  15   15   15     N    7   --   6.12275169E+01  7.42637176E+00 -1.98515399E+00  5.41556902E+00
  16   16   16     N    7   --   5.89143759E+01  7.41110117E+00 -2.26737138E+00  5.38724365E+00
  17   17   17     Al   13  --   9.05221249E+01  1.25698128E+01  2.81619067E+00  2.67185732E+00
  18   18   18     Al   13  --   8.85946212E+01  1.24191079E+01  2.75453083E+00  2.66593359E+00
  19   19   19     Al   13  --   8.81927788E+01  1.25252683E+01  2.75326251E+00  2.66828259E+00
  20   20   20     Al   13  --   9.91867575E+01  1.27338161E+01  2.79603989E+00  2.71926375E+00
  21   21   21     Al   13  --   9.04370417E+01  1.25632010E+01  2.81548914E+00  2.67227023E+00
  22   22   22     Al   13  --   8.86391421E+01  1.24202094E+01  2.75410110E+00  2.66709229E+00
  23   23   23     Al   13  --   8.84186382E+01  1.24469871E+01  2.73272277E+00  2.67000415E+00
  24   24   24     Al   13  --   1.09302556E+02  1.33163762E+01  2.65844392E+00  2.73950383E+00
  25   25   25     S    16  --   1.42143588E+02  1.70267539E+01 -1.17533226E+00  6.38120302E+00
  26   26   26     S    16  --   1.43411429E+02  1.65322546E+01 -1.29650963E+00  6.34170056E+00
  27   27   27     K    19  --   1.79360177E+02  1.84706362E+01  7.47854376E-01  8.69290599E+00
  28   28   28     K    19  --   2.11542718E+02  1.82295144E+01  7.46267103E-01  8.63603570E+00
  29   29   29     K    19  --   2.08242035E+02  1.83737857E+01  8.01390862E-01  8.64811573E+00
  30   30   30     K    19  --   1.76072116E+02  2.02571766E+01  7.17724762E-01  8.70210178E+00
  31   31   31     Ti   22  --   1.11852904E+02  2.26755918E+01  2.48961765E+00  1.15690448E+01
  32   32   32     Ti   22  --   9.47438064E+01  2.12226203E+01  2.53591829E+00  1.15381962E+01
  33   33   33     Ti   22  --   1.27632856E+02  2.17424698E+01  2.09526852E+00  1.15950572E+01
  34   34   34     Ti   22  --   1.06002827E+02  2.17990857E+01  2.54196226E+00  1.15893254E+01
  35   35   35     Ti   22  --   9.47733835E+01  2.14351372E+01  2.54354036E+00  1.15389113E+01
  36   36   36     Ti   22  --   1.28222807E+02  2.20375747E+01  2.09361443E+00  1.14968200E+01
------------------------------------------------------------------------------------------------
  Sum                            3.34119302E+03  4.59105559E+02 -1.41488599E-10  2.24000000E+02
```

critic2 took 31.0 s, reading the grids included, with 16 threads (AMD EPYC).

| Element | Valence | Mean N | Hirshfeld charge (e) | Bader charge (e) |
| --- | --- | --- | --- | --- |
| K | 9 | 8.670 | +0.330 | +0.787 |
| Ti | 12 | 11.555 | +0.445 | +2.021 |
| Al | 3 | 2.684 | +0.316 | +2.406 |
| S | 6 | 6.361 | -0.361 | -1.348 |
| N | 5 | 5.362 | -0.362 | -1.989 |

The nominal charges are oxidation states that were assumed with the composition, and not calculated, so they need not be this structure's. Against them the mean Bader charges are K +0.79 for +1 (79%), Ti +2.02 for +4 (51%), Al +2.41 for +3 (80%), S -1.35 for -2 (67%) and N -1.99 for -3 (66%).

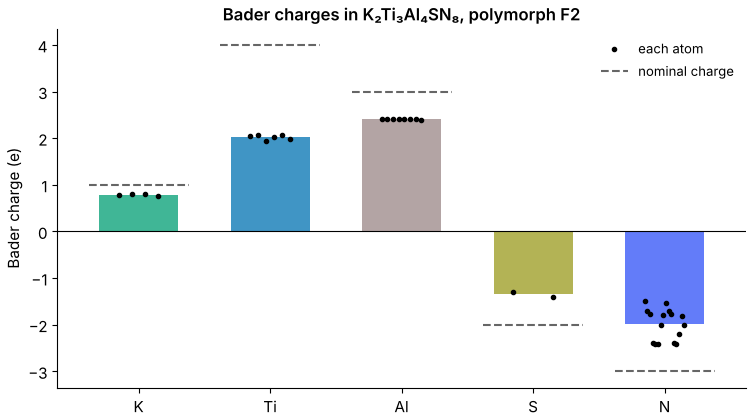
Ordering F2-1 (P1). The Bader charge of each atom (dots) and each element's mean (bars), with the assumed nominal charges (dashed).

Neighbours are pairs with no third atom in the sphere that they span, and within 1.2 times either atom's nearest distance, with each distance scaled by the two covalent radii. A contact with under a fifth of the density of the densest one between the same elements is left out, as is one whose line dips twice. Along each pair's straight line the density of all electrons was interpolated, and its least value found. That lies close to the bond critical point of an unbent bond. It is low where closed shells touch, and higher where electrons are shared. Its place divides the distance into two radii.

| Pair | Distance (Å) | In the cell | Least density (e/Å³) | First radius (Å) | Second radius (Å) |
| --- | --- | --- | --- | --- | --- |
| Ti6–N7 | 1.847 | 1 | 1.053 | 0.94 | 0.91 |
| Ti3–N16 | 1.872 | 1 | 0.987 | 0.95 | 0.92 |
| Ti6–N15 | 1.905 | 1 | 0.894 | 0.97 | 0.93 |
| Ti6–N15 | 1.906 | 1 | 0.890 | 0.97 | 0.93 |
| Ti3–N8 | 1.916 | 1 | 0.874 | 0.98 | 0.94 |
| Ti3–N8 | 1.917 | 1 | 0.870 | 0.98 | 0.94 |
| Ti4–N1 | 1.960 | 1 | 0.793 | 1.00 | 0.96 |
| Ti1–N1 | 1.962 | 1 | 0.790 | 1.00 | 0.96 |
| Ti4–N1 | 1.965 | 1 | 0.784 | 0.98 | 0.98 |
| Ti1–N9 | 1.969 | 1 | 0.778 | 0.98 | 0.98 |
| Ti2–N11 | 1.970 | 1 | 0.785 | 0.98 | 0.98 |
| Ti1–N9 | 1.975 | 1 | 0.765 | 0.99 | 0.99 |
| Ti6–N14 | 1.984 | 1 | 0.761 | 0.99 | 0.99 |
| Ti5–N3 | 1.986 | 1 | 0.756 | 0.99 | 0.99 |
| Ti4–N9 | 1.990 | 1 | 0.739 | 0.99 | 0.99 |
| Ti2–N3 | 2.057 | 1 | 0.635 | 1.03 | 1.03 |
| Ti2–N11 | 2.065 | 1 | 0.624 | 1.03 | 1.03 |
| Ti5–N3 | 2.071 | 1 | 0.614 | 1.04 | 1.04 |
| Ti5–N2 | 2.074 | 1 | 0.602 | 1.04 | 1.04 |
| Ti5–N11 | 2.077 | 1 | 0.605 | 1.04 | 1.04 |
| Ti2–N10 | 2.089 | 1 | 0.580 | 1.04 | 1.04 |
| Ti5–N10 | 2.149 | 1 | 0.505 | 1.05 | 1.10 |
| Ti2–N2 | 2.162 | 1 | 0.490 | 1.06 | 1.10 |
| Ti4–N2 | 2.166 | 1 | 0.483 | 1.06 | 1.10 |
| Ti1–N10 | 2.213 | 1 | 0.434 | 1.08 | 1.13 |
| Ti5–N10 | 2.256 | 1 | 0.396 | 1.11 | 1.15 |
| Ti2–N2 | 2.287 | 1 | 0.369 | 1.12 | 1.17 |
| Ti4–N10 | 2.292 | 1 | 0.362 | 1.12 | 1.17 |
| Ti1–N2 | 2.304 | 1 | 0.352 | 1.13 | 1.18 |
| Ti4–N10 | 2.305 | 1 | 0.352 | 1.13 | 1.18 |
| Ti1–N2 | 2.311 | 1 | 0.346 | 1.13 | 1.18 |
| Al4–N7 | 1.862 | 2 | 0.584 | 0.78 | 1.08 |
| Al7–N6 | 1.868 | 1 | 0.590 | 0.77 | 1.10 |
| Al1–N3 | 1.869 | 1 | 0.569 | 0.78 | 1.08 |
| Al5–N11 | 1.869 | 1 | 0.569 | 0.78 | 1.08 |
| Al7–N13 | 1.871 | 1 | 0.591 | 0.77 | 1.10 |
| Al6–N12 | 1.873 | 1 | 0.588 | 0.77 | 1.11 |
| Al2–N4 | 1.874 | 1 | 0.587 | 0.77 | 1.11 |
| Al3–N5 | 1.877 | 1 | 0.582 | 0.77 | 1.11 |
| Al5–N4 | 1.882 | 1 | 0.571 | 0.77 | 1.11 |
| Al6–N5 | 1.882 | 1 | 0.571 | 0.77 | 1.11 |
| Al1–N12 | 1.883 | 1 | 0.570 | 0.77 | 1.11 |
| Al4–N15 | 1.884 | 1 | 0.550 | 0.77 | 1.11 |
| Al3–N6 | 1.885 | 1 | 0.568 | 0.77 | 1.11 |
| Al3–N6 | 1.886 | 1 | 0.567 | 0.77 | 1.11 |
| Al8–N16 | 1.886 | 1 | 0.559 | 0.77 | 1.11 |
| Al8–N16 | 1.887 | 1 | 0.559 | 0.77 | 1.11 |
| Al2–N13 | 1.888 | 1 | 0.564 | 0.77 | 1.11 |
| Al4–N6 | 1.889 | 1 | 0.565 | 0.77 | 1.11 |
| Al3–N14 | 1.894 | 1 | 0.550 | 0.78 | 1.12 |
| Al5–N12 | 1.894 | 1 | 0.557 | 0.78 | 1.12 |
| Al1–N4 | 1.895 | 1 | 0.556 | 0.78 | 1.12 |
| Al2–N5 | 1.895 | 1 | 0.555 | 0.78 | 1.12 |
| Al5–N12 | 1.895 | 1 | 0.555 | 0.78 | 1.12 |
| Al1–N4 | 1.896 | 1 | 0.554 | 0.78 | 1.12 |
| Al2–N5 | 1.896 | 1 | 0.554 | 0.78 | 1.12 |
| Al6–N13 | 1.896 | 1 | 0.553 | 0.78 | 1.12 |
| Al8–N8 | 1.896 | 1 | 0.534 | 0.78 | 1.12 |
| Al6–N13 | 1.897 | 1 | 0.552 | 0.78 | 1.12 |
| Al7–N14 | 1.899 | 1 | 0.543 | 0.78 | 1.12 |
| Al7–N14 | 1.900 | 1 | 0.542 | 0.78 | 1.12 |
| Ti3–S1 | 2.330 | 1 | 0.529 | 1.07 | 1.26 |
| Al8–S2 | 2.270 | 1 | 0.409 | 0.84 | 1.43 |
| K3–N1 | 2.737 | 1 | 0.133 | 1.37 | 1.37 |
| K3–N9 | 2.782 | 1 | 0.126 | 1.39 | 1.39 |
| K3–N9 | 2.785 | 1 | 0.126 | 1.39 | 1.39 |
| K2–S1 | 3.001 | 1 | 0.128 | 1.38 | 1.62 |
| K2–S1 | 3.002 | 1 | 0.128 | 1.38 | 1.62 |
| K3–S2 | 3.070 | 2 | 0.109 | 1.41 | 1.66 |
| K1–S2 | 3.082 | 1 | 0.113 | 1.42 | 1.66 |
| K1–S2 | 3.087 | 2 | 0.112 | 1.42 | 1.67 |
| K1–S2 | 3.094 | 1 | 0.110 | 1.42 | 1.67 |
| K4–S1 | 3.095 | 1 | 0.110 | 1.42 | 1.67 |
| K4–S1 | 3.101 | 1 | 0.109 | 1.43 | 1.67 |
| K4–S1 | 3.107 | 1 | 0.107 | 1.43 | 1.68 |
| K4–S1 | 3.112 | 1 | 0.106 | 1.43 | 1.68 |
| K1–Ti3 | 3.179 | 1 | 0.061 | 1.59 | 1.59 |
| K2–Ti6 | 3.453 | 1 | 0.059 | 1.59 | 1.86 |
| K4–Al8 | 3.121 | 1 | 0.065 | 1.56 | 1.56 |
| K1–Al8 | 3.602 | 1 | 0.051 | 1.66 | 1.95 |
| K1–Al8 | 3.605 | 1 | 0.051 | 1.62 | 1.98 |
| K1–Al8 | 3.615 | 1 | 0.050 | 1.63 | 1.99 |
| K1–Al8 | 3.621 | 1 | 0.050 | 1.63 | 1.99 |
| K1–K1 | 3.141 | 1 | 0.047 | 1.57 | 1.57 |
| K2–K2 | 3.141 | 1 | 0.047 | 1.57 | 1.57 |
| K3–K3 | 3.141 | 1 | 0.047 | 1.57 | 1.57 |
| K4–K4 | 3.141 | 1 | 0.047 | 1.57 | 1.57 |

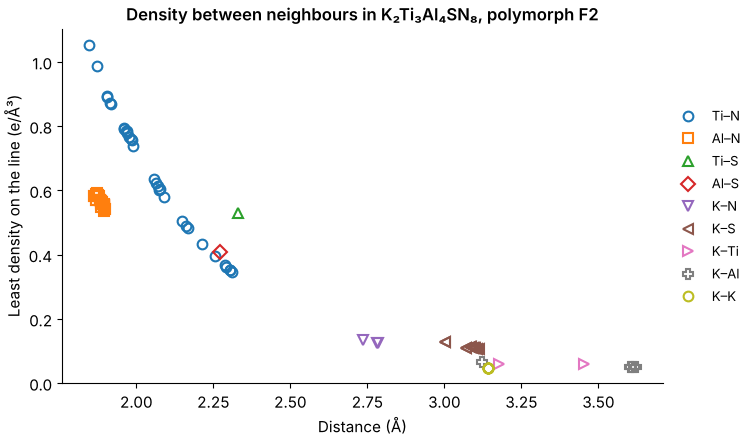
Ordering F2-1 (P1). The least electron density on the straight line between each pair of neighbours, against their distance.

This is the density in e/Å³ along the densest contact of each pair of elements, against the share of the way from the first atom to the second.

| Share | Ti–N, 1.85 Å | Al–N, 1.87 Å | Ti–S, 2.33 Å | Al–S, 2.27 Å | K–N, 2.74 Å | K–S, 3.00 Å | K–Ti, 3.18 Å | K–Al, 3.12 Å | K–K, 3.14 Å |
| --- | --- | --- | --- | --- | --- | --- | --- | --- | --- |
| 0.15 | 15.6 | 23.1 | 10.3 | 12.8 | 4.76 | 4.29 | 4.01 | 4.09 | 4.09 |
| 0.20 | 9.51 | 9.11 | 6.89 | 3.96 | 3.35 | 2.83 | 2.46 | 2.57 | 2.56 |
| 0.25 | 6.92 | 3.47 | 3.77 | 1.3 | 2.01 | 1.5 | 1.21 | 1.29 | 1.28 |
| 0.30 | 4.42 | 1.43 | 1.89 | 0.575 | 1.05 | 0.713 | 0.543 | 0.59 | 0.585 |
| 0.35 | 2.68 | 0.764 | 0.995 | 0.417 | 0.527 | 0.337 | 0.241 | 0.264 | 0.258 |
| 0.40 | 1.69 | 0.596 | 0.632 | 0.424 | 0.27 | 0.178 | 0.118 | 0.128 | 0.118 |
| 0.45 | 1.21 | 0.621 | 0.531 | 0.487 | 0.161 | 0.13 | 0.0725 | 0.0772 | 0.0619 |
| 0.50 | 1.06 | 0.735 | 0.558 | 0.583 | 0.133 | 0.14 | 0.061 | 0.0647 | 0.0474 |
| 0.55 | 1.11 | 0.921 | 0.661 | 0.713 | 0.159 | 0.194 | 0.0675 | 0.0699 | 0.062 |
| 0.60 | 1.33 | 1.19 | 0.819 | 0.877 | 0.235 | 0.294 | 0.0914 | 0.0848 | 0.118 |
| 0.65 | 1.69 | 1.57 | 1.02 | 1.07 | 0.378 | 0.459 | 0.157 | 0.106 | 0.258 |
| 0.70 | 2.19 | 2.06 | 1.23 | 1.26 | 0.64 | 0.702 | 0.357 | 0.138 | 0.585 |
| 0.75 | 2.83 | 2.68 | 1.46 | 1.5 | 1.1 | 1 | 1.01 | 0.228 | 1.28 |
| 0.80 | 3.58 | 3.41 | 2.32 | 2.55 | 1.84 | 1.33 | 2.89 | 0.699 | 2.56 |
| 0.85 | 4.96 | 4.73 | 8.42 | 9.55 | 2.88 | 2.56 | 7.12 | 3.37 | 4.09 |

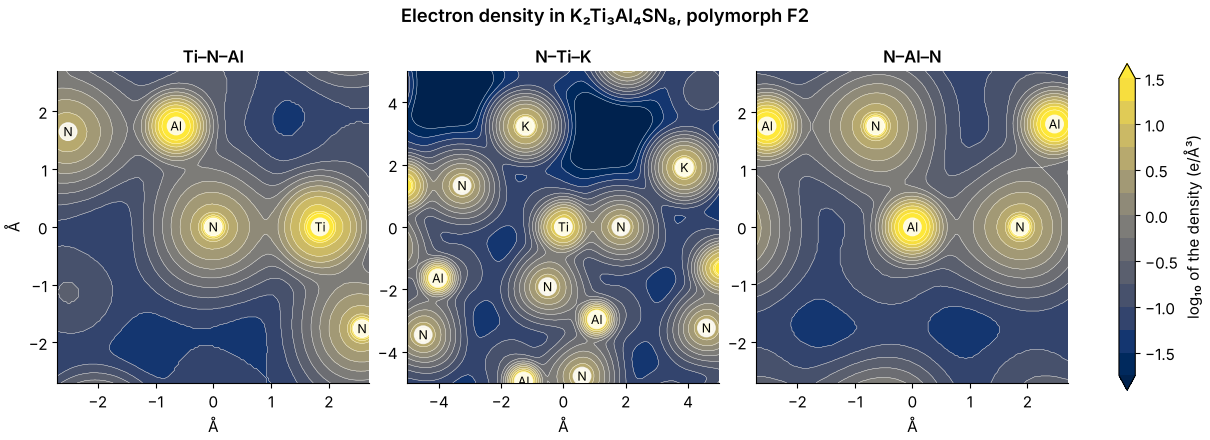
Ordering F2-1 (P1). The density of all electrons in planes through Ti–N–Al, N–Ti–K and N–Al–N, with contours a quarter of a decade apart. Atoms within 0.35 Å of a plane are labelled.

The electron localisation function, ELF, is near 1 where electrons pair, 0.5 in a uniform gas, and near 0 between closed shells. It was found from the smooth valence orbitals on a grid of 20×32×180 points, so it is only qualitative near a nucleus, and means nothing inside the cores. These are its values along the same lines.

| Share | Ti–N | Al–N | Ti–S | Al–S | K–N | K–S | K–Ti | K–Al | K–K |
| --- | --- | --- | --- | --- | --- | --- | --- | --- | --- |
| 0.25 | 0.79 | 0.32 | 0.76 | 0.49 | 0.87 | 0.86 | 0.85 | 0.86 | 0.86 |
| 0.30 | 0.73 | 0.54 | 0.58 | 0.69 | 0.83 | 0.75 | 0.74 | 0.75 | 0.79 |
| 0.35 | 0.60 | 0.72 | 0.33 | 0.81 | 0.65 | 0.42 | 0.41 | 0.44 | 0.57 |
| 0.40 | 0.42 | 0.81 | 0.21 | 0.85 | 0.29 | 0.12 | 0.11 | 0.11 | 0.20 |
| 0.45 | 0.31 | 0.85 | 0.28 | 0.88 | 0.07 | 0.05 | 0.03 | 0.03 | 0.03 |
| 0.50 | 0.36 | 0.87 | 0.50 | 0.88 | 0.05 | 0.14 | 0.03 | 0.03 | 0.01 |
| 0.55 | 0.53 | 0.88 | 0.72 | 0.89 | 0.15 | 0.47 | 0.03 | 0.05 | 0.02 |
| 0.60 | 0.71 | 0.88 | 0.83 | 0.88 | 0.47 | 0.74 | 0.03 | 0.08 | 0.20 |
| 0.65 | 0.81 | 0.87 | 0.84 | 0.86 | 0.71 | 0.83 | 0.04 | 0.09 | 0.57 |
| 0.70 | 0.83 | 0.85 | 0.82 | 0.83 | 0.81 | 0.86 | 0.18 | 0.09 | 0.79 |
| 0.75 | 0.78 | 0.79 | 0.75 | 0.74 | 0.84 | 0.86 | 0.53 | 0.06 | 0.86 |

| Pair | Mean ELF where the density is least |
| --- | --- |
| Ti–N | 0.27 |
| Al–N | 0.81 |
| Ti–S | 0.32 |
| Al–S | 0.83 |
| K–N | 0.05 |
| K–S | 0.05 |
| K–Ti | 0.03 |
| K–Al | 0.03 |
| K–K | 0.01 |

Only the outer shell of Al counts in this ELF, which raises it beside that element even where a bond is ionic. A high value there doesn't show covalent bonding.

Its maxima above 0.6 that lie over 0.45 Å from every nucleus mark bonding pairs, lone pairs, or the closed outer shell of an anion or a cation. One this close to a heavy atom can lie inside its core. In a void with almost no density the function is unreliable. Those over 0.5 Å beyond the nearest atom's covalent radius aren't listed. This is the highest beside each site.

| Nearest site | ELF | Fractional position | Distance (Å) | Next nearest | Its distance (Å) |
| --- | --- | --- | --- | --- | --- |
| S2 | 0.89 | 0.800 0.375 0.900 | 0.87 | K1 | 2.45 |
| N13 | 0.89 | 0.050 0.562 0.356 | 0.78 | Al2 | 1.11 |
| N5 | 0.89 | 0.550 0.062 0.356 | 0.78 | Al6 | 1.11 |
| N12 | 0.89 | 0.300 0.312 0.272 | 0.77 | Al5 | 1.12 |
| N4 | 0.88 | 0.800 0.812 0.272 | 0.77 | Al1 | 1.12 |
| N6 | 0.88 | 0.900 0.844 0.439 | 0.76 | Al3 | 1.13 |
| N3 | 0.88 | 0.500 0.906 0.222 | 0.74 | Al1 | 1.13 |
| N11 | 0.88 | 0.000 0.406 0.222 | 0.74 | Al5 | 1.13 |
| N16 | 0.88 | 0.450 0.281 0.800 | 0.75 | Al8 | 1.16 |
| N14 | 0.88 | 0.600 0.125 0.439 | 0.83 | Al3 | 1.06 |
| N8 | 0.88 | 0.750 0.000 0.800 | 0.72 | Al8 | 1.18 |
| K2 | 0.88 | 0.700 0.562 0.622 | 0.71 | S1 | 2.70 |
| S1 | 0.88 | 0.050 0.594 0.678 | 0.85 | K2 | 2.38 |
| K3 | 0.88 | 0.350 0.094 0.972 | 0.72 | N9 | 2.78 |
| K1 | 0.88 | 0.350 0.719 0.900 | 0.67 | S2 | 3.03 |
| K4 | 0.88 | 0.800 0.094 0.722 | 0.66 | N8 | 2.46 |
| N7 | 0.87 | 0.850 0.875 0.528 | 0.76 | Al4 | 1.14 |
| N15 | 0.87 | 0.150 0.594 0.528 | 0.75 | Al4 | 1.15 |
| Ti3 | 0.87 | 0.400 0.656 0.767 | 0.53 | N8 | 1.75 |
| Ti6 | 0.87 | 0.650 0.281 0.533 | 0.58 | N7 | 1.78 |
| Ti2 | 0.86 | 0.350 0.594 0.156 | 0.53 | N2 | 1.76 |
| Ti5 | 0.86 | 0.850 0.094 0.156 | 0.51 | N10 | 1.75 |
| Ti1 | 0.86 | 0.550 0.875 0.083 | 0.51 | N2 | 1.82 |
| Ti4 | 0.85 | 0.800 0.375 0.089 | 0.51 | N10 | 1.78 |
| N1 | 0.85 | 0.550 0.500 0.039 | 0.67 | Ti4 | 1.66 |
| N9 | 0.85 | 0.050 0.000 0.039 | 0.67 | Ti1 | 1.64 |
| N2 | 0.84 | 0.900 0.656 0.106 | 0.66 | Ti4 | 1.54 |
| N10 | 0.84 | 0.400 0.156 0.106 | 0.67 | Ti1 | 1.58 |

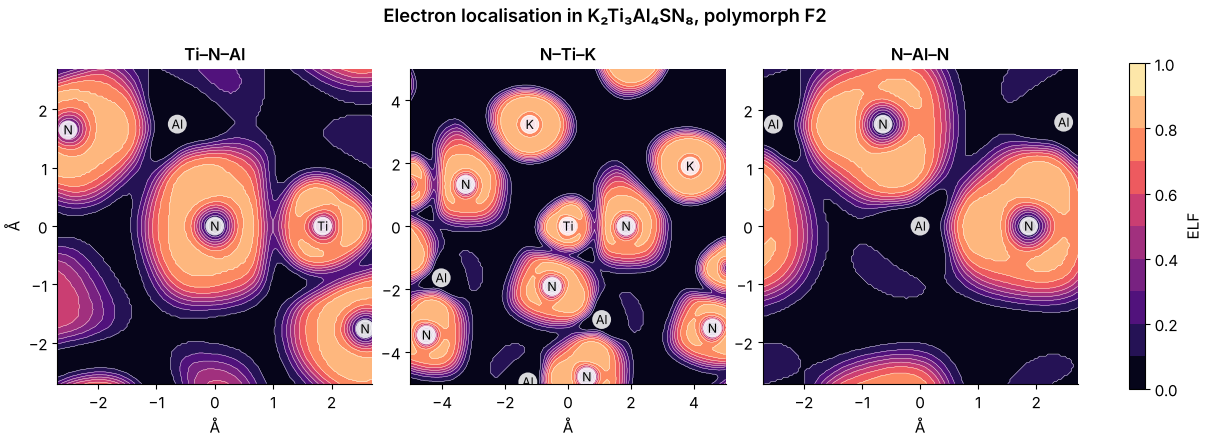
Ordering F2-1 (P1). The electron localisation function of the valence electrons in planes through Ti–N–Al, N–Ti–K and N–Al–N. Atoms within 0.35 Å of a plane are labelled, and values inside their cores mean nothing. Any specks or ragged edges where the density is low are numerical noise.

VASP averages an electron's electrostatic energy in the smooth density over a small sphere round each nucleus. Between atoms of one element, a lower energy tends to bind the core electrons more tightly. It isn't a core level, which also feels exchange and correlation, and the true shape of the atom's own shells inside its sphere. So calculated core levels can split by more or less. These are VASP's values in eV, with the atoms in order of atomic number.

```
 average (electrostatic) potential at core
       1-118.5344       2-119.2209       3-118.7305       4-118.4275       5-118.7801
       6-119.1052       7-119.1989       8-118.7828       9-118.5196      10-119.2046
      11-118.7442      12-118.4353      13-118.8186      14-119.4289      15-119.5367
      16-118.5220      17 -75.2592      18 -75.5516      19 -75.9358      20 -76.0493
      21 -75.2613      22 -75.5543      23 -76.0211      24 -75.6090      25-136.6371
      26-136.4968      27 -79.9972      28 -80.9763      29 -79.9913      30 -80.1318
      31-102.9829      32-103.3936      33-102.5841      34-102.9162      35-103.4010
      36-103.2410
```

| Site | Energy at the core (eV) | Below the element's mean (eV) | Madelung potential of the Bader charges (V) | Of the nominal charges (V) |
| --- | --- | --- | --- | --- |
| K1 | -79.997 | -0.28 | -8.01 | -19.63 |
| K2 | -80.976 | +0.70 | -7.85 | -13.92 |
| K3 | -79.991 | -0.28 | -9.83 | -19.78 |
| K4 | -80.132 | -0.14 | -7.59 | -14.30 |
| Ti1 | -102.983 | -0.10 | -24.57 | -40.35 |
| Ti2 | -103.394 | +0.31 | -23.81 | -32.31 |
| Ti3 | -102.584 | -0.50 | -23.90 | -48.94 |
| Ti4 | -102.916 | -0.17 | -24.37 | -40.08 |
| Ti5 | -103.401 | +0.31 | -23.92 | -32.42 |
| Ti6 | -103.241 | +0.15 | -23.61 | -41.94 |
| Al1 | -75.259 | -0.40 | -27.63 | -30.21 |
| Al2 | -75.552 | -0.10 | -27.17 | -30.70 |
| Al3 | -75.936 | +0.28 | -26.97 | -31.30 |
| Al4 | -76.049 | +0.39 | -27.62 | -35.70 |
| Al5 | -75.261 | -0.39 | -27.63 | -30.22 |
| Al6 | -75.554 | -0.10 | -27.14 | -30.73 |
| Al7 | -76.021 | +0.37 | -26.69 | -31.01 |
| Al8 | -75.609 | -0.05 | -27.67 | -45.10 |
| S1 | -136.637 | +0.07 | +8.91 | +11.09 |
| S2 | -136.497 | -0.07 | +9.74 | +3.97 |
| N1 | -118.534 | -0.34 | +15.75 | +34.94 |
| N2 | -119.221 | +0.35 | +19.96 | +48.57 |
| N3 | -118.731 | -0.14 | +22.49 | +47.91 |
| N4 | -118.427 | -0.45 | +32.55 | +44.75 |
| N5 | -118.780 | -0.09 | +33.27 | +44.25 |
| N6 | -119.105 | +0.23 | +33.43 | +43.61 |
| N7 | -119.199 | +0.32 | +25.08 | +37.47 |
| N8 | -118.783 | -0.09 | +20.94 | +30.52 |
| N9 | -118.520 | -0.35 | +16.14 | +34.82 |
| N10 | -119.205 | +0.33 | +19.96 | +48.56 |
| N11 | -118.744 | -0.13 | +22.52 | +48.01 |
| N12 | -118.435 | -0.44 | +32.56 | +44.75 |
| N13 | -118.819 | -0.06 | +33.32 | +44.29 |
| N14 | -119.429 | +0.55 | +30.38 | +44.52 |
| N15 | -119.537 | +0.66 | +22.32 | +38.14 |
| N16 | -118.522 | -0.35 | +23.80 | +29.50 |

The Madelung potentials are Ewald sums over point charges at the other nuclei. A higher one binds electrons more tightly, but it leaves out the atom's own charge and the shapes of its neighbours, so it need not follow small shifts. Their energy, E = ½ Σ qV, is -23.68 eV per atom with the Bader charges and -53.20 with the nominal ones.

### Ordering F2-2 (Pm)

The cell has 36 atoms, and these vectors in Å, which fix the axes x, y and z and all fractional coordinates: a₁ = (3.1201, -0.0002, -0.0001); a₂ = (0.0013, 5.2861, 0.0013); a₃ = (0.0034, 0.8748, 29.7478). The density is that of r²SCAN+rVV10 in VASP at 600 eV, on an 11×6×1 mesh of k-points, and is tabulated on a grid of 54×90×500 points.

```
       N       E                     dE             d eps       ncg     rms          rms(c)
DAV:   1    -0.429007162793E+03   -0.42901E+03   -0.29429E+01 17408   0.531E+01    0.504E+01
DAV:   2    -0.318515776535E+04   -0.27562E+04   -0.14903E+04 19088   0.447E+02    0.235E+02
DAV:   3    -0.387202736594E+03    0.27980E+04   -0.59493E+03 16750   0.735E+02    0.975E+01
DAV:   4    -0.134022061306E+03    0.25318E+03   -0.18488E+03 19760   0.222E+02    0.689E+01
DAV:   5    -0.334135258935E+03   -0.20011E+03   -0.20647E+03 19608   0.150E+02    0.356E+01
DAV:   6    -0.397197491512E+03   -0.63062E+02   -0.76779E+02 19512   0.148E+02    0.253E+01
DAV:   7    -0.399416220719E+03   -0.22187E+01   -0.15288E+02 19408   0.498E+01    0.205E+01
DAV:   8    -0.396506264343E+03    0.29100E+01   -0.31935E+01 19424   0.282E+01    0.160E+01
DAV:   9    -0.392378240089E+03    0.41280E+01   -0.15254E+01 18128   0.206E+01    0.103E+01
DAV:  10    -0.394267980188E+03   -0.18897E+01   -0.12972E+01 18544   0.149E+01    0.118E+01
DAV:  11    -0.393552853915E+03    0.71513E+00   -0.24599E+00 18720   0.736E+00    0.106E+01
DAV:  12    -0.392685841205E+03    0.86701E+00   -0.64546E-01 18472   0.355E+00    0.867E+00
DAV:  13    -0.392293333717E+03    0.39251E+00   -0.28983E-01 17576   0.210E+00    0.734E+00
DAV:  14    -0.392064803229E+03    0.22853E+00   -0.16075E-01 17032   0.233E+00    0.689E+00
DAV:  15    -0.391586370475E+03    0.47843E+00   -0.66090E-01 16712   0.430E+00    0.583E+00
DAV:  16    -0.393208030917E+03   -0.16217E+01   -0.43460E+00 17616   0.880E+00    0.102E+01
DAV:  17    -0.391142847930E+03    0.20652E+01   -0.28364E+00 17520   0.524E+00    0.447E+00
DAV:  18    -0.390843066360E+03    0.29978E+00   -0.61575E-01 17840   0.424E+00    0.243E+00
DAV:  19    -0.390813537383E+03    0.29529E-01   -0.27628E-01 17920   0.303E+00    0.241E+00
DAV:  20    -0.390529219422E+03    0.28432E+00   -0.72328E-02 17672   0.237E+00    0.203E+00
DAV:  21    -0.390191289779E+03    0.33793E+00   -0.36092E-01 17952   0.442E+00    0.205E+00
DAV:  22    -0.390128099321E+03    0.63190E-01   -0.23640E-01 17648   0.252E+00    0.213E+00
DAV:  23    -0.390118361417E+03    0.97379E-02   -0.56530E-02 17952   0.116E+00    0.209E+00
DAV:  24    -0.390126027951E+03   -0.76665E-02   -0.58156E-03 19264   0.416E-01    0.215E+00
DAV:  25    -0.390049377150E+03    0.76651E-01   -0.16293E-02 16600   0.828E-01    0.173E+00
DAV:  26    -0.389934759787E+03    0.11462E+00   -0.15752E-01 16400   0.426E+00    0.160E+00
DAV:  27    -0.389874272789E+03    0.60487E-01   -0.15191E-01 17844   0.180E+00    0.120E+00
DAV:  28    -0.389876439120E+03   -0.21663E-02   -0.27193E-02 17752   0.817E-01    0.110E+00
DAV:  29    -0.389878372745E+03   -0.19336E-02   -0.22465E-03 17936   0.287E-01    0.110E+00
DAV:  30    -0.389878857766E+03   -0.48502E-03   -0.30714E-04 16376   0.115E-01    0.109E+00
DAV:  31    -0.389876278213E+03    0.25796E-02   -0.21585E-03 17600   0.626E-01    0.112E+00
DAV:  32    -0.389823688937E+03    0.52589E-01   -0.71848E-02 17192   0.290E+00    0.898E-01
DAV:  33    -0.389811156676E+03    0.12532E-01   -0.74819E-02 17236   0.143E+00    0.869E-01
DAV:  34    -0.389810265923E+03    0.89075E-03   -0.17936E-02 17840   0.606E-01    0.762E-01
DAV:  35    -0.389808764665E+03    0.15013E-02   -0.13304E-03 17248   0.276E-01    0.749E-01
DAV:  36    -0.389806355451E+03    0.24092E-02   -0.16448E-03 17472   0.219E-01    0.681E-01
DAV:  37    -0.389797146274E+03    0.92092E-02   -0.20528E-02 16766   0.197E+00    0.584E-01
DAV:  38    -0.389797044369E+03    0.10190E-03   -0.35114E-02 18104   0.852E-01    0.462E-01
DAV:  39    -0.389795665177E+03    0.13792E-02   -0.55313E-03 17278   0.462E-01    0.437E-01
DAV:  40    -0.389792188756E+03    0.34764E-02   -0.34609E-03 17632   0.450E-01    0.320E-01
DAV:  41    -0.389792312993E+03   -0.12424E-03   -0.39492E-03 18112   0.748E-01    0.260E-01
DAV:  42    -0.389792000875E+03    0.31212E-03   -0.11396E-02 17920   0.539E-01    0.260E-01
DAV:  43    -0.389792145600E+03   -0.14472E-03   -0.17711E-03 17768   0.226E-01    0.269E-01
DAV:  44    -0.389792190914E+03   -0.45314E-04   -0.18648E-04 16312   0.780E-02    0.276E-01
DAV:  45    -0.389791903713E+03    0.28720E-03   -0.97286E-06  8680   0.566E-02    0.272E-01
DAV:  46    -0.389791477141E+03    0.42657E-03   -0.83046E-05 12904   0.615E-02    0.274E-01
DAV:  47    -0.389789592842E+03    0.18843E-02   -0.11588E-03 16560   0.347E-01    0.328E-01
DAV:  48    -0.389789884283E+03   -0.29144E-03   -0.25488E-03 16160   0.282E-01    0.399E-01
DAV:  49    -0.389790575826E+03   -0.69154E-03   -0.91394E-04 15928   0.167E-01    0.374E-01
DAV:  50    -0.389790588420E+03   -0.12594E-04   -0.13123E-04 15128   0.883E-02    0.350E-01
DAV:  51    -0.389790854042E+03   -0.26562E-03   -0.17420E-04 15128   0.129E-01    0.310E-01
DAV:  52    -0.389794369775E+03   -0.35157E-02   -0.46276E-03 16872   0.548E-01    0.192E-01
DAV:  53    -0.389795479264E+03   -0.11095E-02   -0.50848E-03 17848   0.311E-01    0.250E-01
DAV:  54    -0.389795958130E+03   -0.47887E-03   -0.48797E-04 16952   0.122E-01    0.266E-01
DAV:  55    -0.389796333454E+03   -0.37532E-03   -0.15118E-04 16200   0.696E-02    0.283E-01
DAV:  56    -0.389796420039E+03   -0.86585E-04   -0.64953E-05 13368   0.439E-02    0.288E-01
DAV:  57    -0.389798773928E+03   -0.23539E-02   -0.84676E-03 17920   0.610E-01    0.470E-01
DAV:  58    -0.389799202477E+03   -0.42855E-03   -0.39583E-03 16816   0.270E-01    0.509E-01
DAV:  59    -0.389799081205E+03    0.12127E-03   -0.19211E-04 15736   0.847E-02    0.513E-01
DAV:  60    -0.389797908241E+03    0.11730E-02   -0.31103E-04 15416   0.125E-01    0.476E-01
DAV:  61    -0.389796389250E+03    0.15190E-02   -0.23080E-03 17328   0.253E-01    0.409E-01
DAV:  62    -0.389800026234E+03   -0.36370E-02   -0.31377E-02 16232   0.111E+00    0.524E-01
DAV:  63    -0.389797887170E+03    0.21391E-02   -0.16387E-02 17632   0.543E-01    0.467E-01
DAV:  64    -0.389795490504E+03    0.23967E-02   -0.90271E-04 16768   0.200E-01    0.400E-01
DAV:  65    -0.389793252228E+03    0.22383E-02   -0.40511E-04 17056   0.126E-01    0.342E-01
DAV:  66    -0.389790169768E+03    0.30825E-02   -0.85736E-04 17512   0.190E-01    0.292E-01
DAV:  67    -0.389788864120E+03    0.13056E-02   -0.87277E-04 16200   0.138E-01    0.281E-01
DAV:  68    -0.389788171440E+03    0.69268E-03   -0.23426E-04 17448   0.809E-02    0.277E-01
DAV:  69    -0.389788482362E+03   -0.31092E-03   -0.57607E-05 13064   0.539E-02    0.280E-01
DAV:  70    -0.389787433173E+03    0.10492E-02   -0.61936E-05 12624   0.931E-02    0.271E-01
DAV:  71    -0.389786054259E+03    0.13789E-02   -0.38544E-04 17248   0.124E-01    0.251E-01
DAV:  72    -0.389786444008E+03   -0.38975E-03   -0.24941E-04 15552   0.775E-02    0.237E-01
DAV:  73    -0.389786269090E+03    0.17492E-03   -0.15662E-05  8616   0.415E-02    0.234E-01
DAV:  74    -0.389784482576E+03    0.17865E-02   -0.27533E-04 15480   0.190E-01    0.201E-01
DAV:  75    -0.389784001815E+03    0.48076E-03   -0.44611E-04 15984   0.982E-02    0.178E-01
DAV:  76    -0.389783991203E+03    0.10611E-04   -0.78091E-05 14080   0.429E-02
   1 F= -.38978399E+03 E0= -.38977750E+03  d E =-.129898E-01
```

This is critic2's table, with the atoms in order of atomic number. Volumes are in bohr³, each of 0.14818 Å³. The last column has the valence electrons in each basin, and the columns cp, ncp and mult, which label the sites, aren't used. Nor are Pop and Lap, the sums of the whole density and its Laplacian, which the cusps spoil.

```
* Integrated atomic properties
# Integrable properties 1 to 4
# Id   cp   ncp   Name  Z   mult     Volume            Pop             Lap          electrons
  1    1    1      N    7   --   1.28362610E+02  8.49419410E+00  1.63350487E-02  6.50613706E+00
  2    2    2      N    7   --   8.24401623E+01  8.70628097E+00 -3.08084392E-02  6.70947407E+00
  3    3    3      N    7   --   9.41400391E+01  8.78204185E+00 -1.10329788E-02  6.76907962E+00
  4    4    4      N    7   --   1.13822367E+02  9.44583976E+00 -1.46765310E-01  7.40193622E+00
  5    5    5      N    7   --   1.12957769E+02  9.44619576E+00 -1.83614776E-01  7.40935442E+00
  6    6    6      N    7   --   1.12246247E+02  9.47053958E+00 -3.76790312E-01  7.41828741E+00
  7    7    7      N    7   --   1.41274281E+02  9.02382883E+00  1.88627329E-01  7.00843272E+00
  8    8    8      N    7   --   1.15694657E+02  8.98481176E+00 -6.92575934E-02  6.97220002E+00
  9    9    9      N    7   --   1.10840577E+02  8.52323397E+00 -1.13991803E-02  6.53977248E+00
  10   10   10     N    7   --   8.24142937E+01  8.71510423E+00 -4.94811069E-02  6.71055496E+00
  11   11   11     N    7   --   9.40132390E+01  8.78224540E+00 -7.10713737E-02  6.76818297E+00
  12   12   12     N    7   --   1.13823918E+02  9.44535610E+00 -1.04389150E-01  7.40182828E+00
  13   13   13     N    7   --   1.13003193E+02  9.44560006E+00 -1.10280641E-01  7.40833309E+00
  14   14   14     N    7   --   1.07763277E+02  9.23839237E+00 -6.87195742E-02  7.20817758E+00
  15   15   15     N    7   --   1.27707757E+02  8.80319199E+00  1.14518605E-02  6.80277389E+00
  16   16   16     N    7   --   1.12842189E+02  8.82361191E+00  1.24509458E-03  6.80954317E+00
  17   17   17     Al   13  --   2.63193865E+01  1.03933311E+01  1.05949237E-01  5.88190721E-01
  18   18   18     Al   13  --   2.61356047E+01  1.03332907E+01  9.98960657E-02  5.88965701E-01
  19   19   19     Al   13  --   2.60461598E+01  1.03625898E+01  1.18708985E-01  5.88227235E-01
  20   20   20     Al   13  --   2.64687198E+01  1.03693636E+01  1.26434947E-01  5.97275001E-01
  21   21   21     Al   13  --   2.93961444E+01  1.05442685E+01 -6.09804779E-02  6.18144003E-01
  22   22   22     Al   13  --   2.62890457E+01  1.03951441E+01  1.99312164E-01  5.88222150E-01
  23   23   23     Al   13  --   2.61063348E+01  1.03297100E+01  8.59262909E-02  5.88741638E-01
  24   24   24     Al   13  --   2.61092381E+01  1.03939634E+01  2.58775201E-01  5.90010004E-01
  25   25   25     S    16  --   2.29569791E+02  1.71830120E+01 -1.32462826E-02  7.38079325E+00
  26   26   26     S    16  --   2.04559898E+02  1.73080769E+01 -1.40381349E-02  7.31293562E+00
  27   27   27     K    19  --   1.39227090E+02  1.76082180E+01  2.10717812E-02  8.23161109E+00
  28   28   28     K    19  --   1.53062137E+02  1.81366418E+01  2.97452067E-02  8.20127837E+00
  29   29   29     K    19  --   1.48338745E+02  1.77468238E+01 -4.29081532E-03  8.20724468E+00
  30   30   30     K    19  --   1.34897907E+02  1.77655048E+01  3.47138202E-02  8.22705178E+00
  31   31   31     Ti   22  --   5.32643910E+01  1.98323708E+01  3.91733640E-02  9.96123509E+00
  32   32   32     Ti   22  --   5.12991281E+01  1.92866170E+01  1.23720434E-02  9.92830280E+00
  33   33   33     Ti   22  --   5.23171353E+01  1.95244501E+01  1.48054635E-02  9.97046829E+00
  34   34   34     Ti   22  --   5.12441331E+01  1.90482030E+01  2.15218882E-02  9.92487444E+00
  35   35   35     Ti   22  --   5.88419418E+01  1.93291750E+01 -9.84772343E-02  1.00110254E+01
  36   36   36     Ti   22  --   5.81242742E+01  1.94808566E+01  3.85775881E-02  1.00513363E+01
------------------------------------------------------------------------------------------------
  Sum                            3.31096378E+03  4.49502080E+02 -5.58780799E-12  2.24000001E+02
```

critic2 took 11.3 s, reading the grids included, with 16 threads (AMD EPYC).

The basins hold 224.000 of the cell's 224 valence electrons, and fill 490.63 of its 490.63 Å³. An atom's charge is the valence count that the calculation gives it, less the electrons N in its basin. Its radius is that of a sphere of the basin's volume.

| Site | Atoms | Fractional position | Valence | N | Charge (e) | Volume (Å³) | Radius (Å) |
| --- | --- | --- | --- | --- | --- | --- | --- |
| K1 | 1 | 0.453 0.305 0.881 | 9 | 8.232 | +0.768 | 20.63 | 1.70 |
| K2 | 1 | 0.453 0.313 0.610 | 9 | 8.201 | +0.799 | 22.68 | 1.76 |
| K3 | 1 | 0.453 0.791 0.977 | 9 | 8.207 | +0.793 | 21.98 | 1.74 |
| K4 | 1 | 0.453 0.791 0.713 | 9 | 8.227 | +0.773 | 19.99 | 1.68 |
| Ti1 | 1 | 0.453 0.112 0.074 | 12 | 9.961 | +2.039 | 7.89 | 1.24 |
| Ti2 | 1 | 0.455 0.450 0.164 | 12 | 9.928 | +2.072 | 7.60 | 1.22 |
| Ti3 | 1 | 0.952 0.607 0.076 | 12 | 9.970 | +2.030 | 7.75 | 1.23 |
| Ti4 | 1 | 0.954 0.951 0.163 | 12 | 9.925 | +2.075 | 7.59 | 1.22 |
| Ti5 | 1 | 0.453 0.709 0.515 | 12 | 10.011 | +1.989 | 8.72 | 1.28 |
| Ti6 | 1 | 0.453 0.788 0.819 | 12 | 10.051 | +1.949 | 8.61 | 1.27 |
| Al1 | 1 | 0.453 0.087 0.259 | 3 | 0.588 | +2.412 | 3.90 | 0.98 |
| Al2 | 1 | 0.953 0.239 0.343 | 3 | 0.589 | +2.411 | 3.87 | 0.97 |
| Al3 | 1 | 0.453 0.061 0.427 | 3 | 0.588 | +2.412 | 3.86 | 0.97 |
| Al4 | 1 | 0.953 0.204 0.511 | 3 | 0.597 | +2.403 | 3.92 | 0.98 |
| Al5 | 1 | 0.953 0.280 0.774 | 3 | 0.618 | +2.382 | 4.36 | 1.01 |
| Al6 | 1 | 0.953 0.587 0.259 | 3 | 0.588 | +2.412 | 3.90 | 0.98 |
| Al7 | 1 | 0.453 0.740 0.343 | 3 | 0.589 | +2.411 | 3.87 | 0.97 |
| Al8 | 1 | 0.953 0.558 0.427 | 3 | 0.590 | +2.410 | 3.87 | 0.97 |
| S1 | 1 | 0.953 0.294 0.696 | 6 | 7.381 | -1.381 | 34.02 | 2.01 |
| S2 | 1 | 0.953 0.813 0.886 | 6 | 7.313 | -1.313 | 30.31 | 1.93 |
| N1 | 1 | 0.453 0.455 0.047 | 5 | 6.506 | -1.506 | 19.02 | 1.66 |
| N2 | 1 | 0.952 0.277 0.122 | 5 | 6.710 | -1.710 | 12.22 | 1.43 |
| N3 | 1 | 0.453 0.102 0.196 | 5 | 6.769 | -1.769 | 13.95 | 1.49 |
| N4 | 1 | 0.953 0.248 0.280 | 5 | 7.402 | -2.402 | 16.87 | 1.59 |
| N5 | 1 | 0.453 0.071 0.364 | 5 | 7.409 | -2.409 | 16.74 | 1.59 |
| N6 | 1 | 0.953 0.221 0.448 | 5 | 7.418 | -2.418 | 16.63 | 1.58 |
| N7 | 1 | 0.453 0.045 0.531 | 5 | 7.008 | -2.008 | 20.93 | 1.71 |
| N8 | 1 | 0.453 0.112 0.793 | 5 | 6.972 | -1.972 | 17.14 | 1.60 |
| N9 | 1 | 0.953 0.950 0.046 | 5 | 6.540 | -1.540 | 16.42 | 1.58 |
| N10 | 1 | 0.453 0.778 0.122 | 5 | 6.711 | -1.711 | 12.21 | 1.43 |
| N11 | 1 | 0.953 0.600 0.196 | 5 | 6.768 | -1.768 | 13.93 | 1.49 |
| N12 | 1 | 0.453 0.748 0.280 | 5 | 7.402 | -2.402 | 16.87 | 1.59 |
| N13 | 1 | 0.953 0.572 0.364 | 5 | 7.408 | -2.408 | 16.75 | 1.59 |
| N14 | 1 | 0.453 0.719 0.448 | 5 | 7.208 | -2.208 | 15.97 | 1.56 |
| N15 | 1 | 0.953 0.532 0.535 | 5 | 6.803 | -1.803 | 18.92 | 1.65 |
| N16 | 1 | 0.953 0.612 0.794 | 5 | 6.809 | -1.809 | 16.72 | 1.59 |

For an error bar the charges were found again in r²SCAN with lighter settings: 500 eV, a 7×5×1 mesh, a grid of 48×80×432 points and no rVV10.

```
* Integrated atomic properties
# Integrable properties 1 to 4
# Id   cp   ncp   Name  Z   mult     Volume            Pop             Lap          electrons
  1    1    1      N    7   --   1.28133437E+02  8.48145056E+00 -1.86426870E-01  6.49837909E+00
  2    2    2      N    7   --   8.24861591E+01  8.69903925E+00  2.22900772E-02  6.71047682E+00
  3    3    3      N    7   --   9.39327639E+01  8.79135320E+00 -3.29632689E-01  6.76382623E+00
  4    4    4      N    7   --   1.13682419E+02  9.47610444E+00 -4.46433590E-03  7.39899101E+00
  5    5    5      N    7   --   1.12846279E+02  9.43798981E+00  1.41611846E-01  7.40720731E+00
  6    6    6      N    7   --   1.12148899E+02  9.43684794E+00 -3.74723621E-01  7.41737668E+00
  7    7    7      N    7   --   1.41081892E+02  9.01077185E+00  8.12287293E-02  7.00525849E+00
  8    8    8      N    7   --   1.15745488E+02  8.98436182E+00 -1.17216664E-01  6.97204362E+00
  9    9    9      N    7   --   1.10680002E+02  8.58609156E+00 -3.79872766E-02  6.53421194E+00
  10   10   10     N    7   --   8.24676359E+01  8.70793517E+00 -7.47959268E-02  6.71189850E+00
  11   11   11     N    7   --   9.38091574E+01  8.80397945E+00 -4.72032089E-01  6.76301271E+00
  12   12   12     N    7   --   1.13683592E+02  9.47794434E+00 -2.42657850E-02  7.39887249E+00
  13   13   13     N    7   --   1.12898348E+02  9.44398782E+00  3.06204126E-01  7.40597924E+00
  14   14   14     N    7   --   1.07769395E+02  9.21425074E+00  1.79843239E-01  7.20809202E+00
  15   15   15     N    7   --   1.27643077E+02  8.80586193E+00  5.65926049E-02  6.79937464E+00
  16   16   16     N    7   --   1.12900900E+02  8.85955687E+00  3.14222178E-02  6.80751391E+00
  17   17   17     Al   13  --   2.64243749E+01  1.08910506E+01  3.44815721E-01  5.89695144E-01
  18   18   18     Al   13  --   2.62452537E+01  1.06271184E+01 -1.82210909E-01  5.91207024E-01
  19   19   19     Al   13  --   2.61535009E+01  1.04788536E+01  7.42322814E-03  5.90779879E-01
  20   20   20     Al   13  --   2.66249657E+01  1.05185024E+01  3.07765933E-01  6.00521979E-01
  21   21   21     Al   13  --   2.95579507E+01  1.03418680E+01  4.63727283E-02  6.21565593E-01
  22   22   22     Al   13  --   2.63942544E+01  1.09358789E+01  2.51651513E-01  5.89795826E-01
  23   23   23     Al   13  --   2.62167650E+01  1.06384036E+01 -1.08845466E-01  5.91066527E-01
  24   24   24     Al   13  --   2.62220128E+01  1.02853211E+01 -3.68263673E-03  5.92777862E-01
  25   25   25     S    16  --   2.28669703E+02  1.69306306E+01  3.11769892E-02  7.37585356E+00
  26   26   26     S    16  --   2.04850757E+02  1.73744052E+01 -8.78437452E-02  7.32785556E+00
  27   27   27     K    19  --   1.39528229E+02  1.76428548E+01 -8.63881515E-03  8.23026401E+00
  28   28   28     K    19  --   1.52975729E+02  1.78126874E+01  8.62629273E-02  8.19619437E+00
  29   29   29     K    19  --   1.47761767E+02  1.85914508E+01  2.08529564E-01  8.19854998E+00
  30   30   30     K    19  --   1.35501196E+02  1.86351631E+01 -2.74395358E-01  8.22911357E+00
  31   31   31     Ti   22  --   5.33785982E+01  2.11369325E+01  4.89286906E-02  9.96224887E+00
  32   32   32     Ti   22  --   5.14596945E+01  2.06935783E+01 -2.21860130E-02  9.93336856E+00
  33   33   33     Ti   22  --   5.24032923E+01  1.94851168E+01  3.10940782E-02  9.97174379E+00
  34   34   34     Ti   22  --   5.14252288E+01  1.98893612E+01  6.35980148E-03  9.93080539E+00
  35   35   35     Ti   22  --   5.91105511E+01  1.91819874E+01 -8.10778834E-02  1.00184625E+01
  36   36   36     Ti   22  --   5.81505142E+01  2.02305076E+01  2.00852071E-01  1.00556152E+01
------------------------------------------------------------------------------------------------
  Sum                            3.31096378E+03  4.56539199E+02 -8.94812002E-12  2.24000000E+02
```

critic2 took 5.1 s, reading the grids included, with 16 threads (AMD EPYC).

The error bar is the size of the change in each element's mean. It covers the settings, but neither the functional nor the choice of how to divide space.

| Element | First run (e) | Lighter settings (e) | ± |
| --- | --- | --- | --- |
| K | +0.783 | +0.786 | 0.003 |
| Ti | +2.025 | +2.021 | 0.004 |
| Al | +2.407 | +2.404 | 0.002 |
| S | -1.347 | -1.352 | 0.005 |
| N | -1.990 | -1.988 | 0.003 |

Hirshfeld's rule divides space otherwise. It shares the density at each point among the atoms in proportion to their free, neutral densities, and usually gives smaller charges. Here it was applied to the smooth valence density of the first run.

```
* Integrated atomic properties
# Integrable properties 1 to 4
# Id   cp   ncp   Name  Z   mult     Volume            Pop             Lap          electrons
  1    1    1      N    7   --   6.39007737E+01  7.38489276E+00 -1.74484203E+00  5.40042327E+00
  2    2    2      N    7   --   4.88839247E+01  7.32039271E+00 -2.20359578E+00  5.32850350E+00
  3    3    3      N    7   --   5.17007893E+01  7.37578794E+00 -2.14183326E+00  5.35829644E+00
  4    4    4      N    7   --   5.12733244E+01  7.40213278E+00 -2.72796646E+00  5.33633864E+00
  5    5    5      N    7   --   5.08882453E+01  7.39524954E+00 -2.74594437E+00  5.33561178E+00
  6    6    6      N    7   --   5.04870096E+01  7.40649263E+00 -2.75260839E+00  5.33048123E+00
  7    7    7      N    7   --   6.10299494E+01  7.42009416E+00 -2.19256701E+00  5.39273148E+00
  8    8    8      N    7   --   5.78443935E+01  7.40944865E+00 -2.22776793E+00  5.38574518E+00
  9    9    9      N    7   --   6.11975325E+01  7.40106586E+00 -1.77080690E+00  5.42124461E+00
  10   10   10     N    7   --   4.88642272E+01  7.32729171E+00 -2.20884917E+00  5.32769153E+00
  11   11   11     N    7   --   5.16512876E+01  7.37654852E+00 -2.14069186E+00  5.35796174E+00
  12   12   12     N    7   --   5.12645862E+01  7.40158239E+00 -2.72713400E+00  5.33614272E+00
  13   13   13     N    7   --   5.08915058E+01  7.39491995E+00 -2.74636396E+00  5.33463480E+00
  14   14   14     N    7   --   5.09743361E+01  7.38629925E+00 -2.56543014E+00  5.33931795E+00
  15   15   15     N    7   --   6.11416289E+01  7.41543070E+00 -1.98961438E+00  5.41269025E+00
  16   16   16     N    7   --   5.92215536E+01  7.42475327E+00 -2.09329336E+00  5.40523438E+00
  17   17   17     Al   13  --   9.02787678E+01  1.24454602E+01  2.80816103E+00  2.67175585E+00
  18   18   18     Al   13  --   8.83664719E+01  1.23870719E+01  2.75027762E+00  2.66531168E+00
  19   19   19     Al   13  --   8.79858137E+01  1.24145545E+01  2.74707588E+00  2.66843189E+00
  20   20   20     Al   13  --   9.88685675E+01  1.24428567E+01  2.78433791E+00  2.71997617E+00
  21   21   21     Al   13  --   1.09936885E+02  1.26144274E+01  2.63925535E+00  2.73337520E+00
  22   22   22     Al   13  --   9.01858152E+01  1.24477059E+01  2.80773837E+00  2.67231610E+00
  23   23   23     Al   13  --   8.84041745E+01  1.23846697E+01  2.74951261E+00  2.66648173E+00
  24   24   24     Al   13  --   8.82056776E+01  1.24430581E+01  2.73077461E+00  2.67070630E+00
  25   25   25     S    16  --   1.43836170E+02  1.61392656E+01 -1.28443413E+00  6.34714905E+00
  26   26   26     S    16  --   1.34703904E+02  1.63158378E+01 -1.27316912E+00  6.33613238E+00
  27   27   27     K    19  --   1.75525449E+02  1.80649974E+01  6.77377829E-01  8.67866517E+00
  28   28   28     K    19  --   2.11808813E+02  1.85834744E+01  7.41311294E-01  8.63710001E+00
  29   29   29     K    19  --   2.01479070E+02  1.81994129E+01  7.96001000E-01  8.65719464E+00
  30   30   30     K    19  --   1.76484480E+02  1.82635485E+01  7.67634124E-01  8.70936757E+00
  31   31   31     Ti   22  --   1.10877900E+02  2.14487279E+01  2.51083689E+00  1.15719120E+01
  32   32   32     Ti   22  --   9.44198933E+01  2.09106717E+01  2.53735689E+00  1.15387575E+01
  33   33   33     Ti   22  --   1.04786911E+02  2.11529323E+01  2.55266449E+00  1.15929783E+01
  34   34   34     Ti   22  --   9.44620209E+01  2.06767184E+01  2.55945826E+00  1.15400808E+01
  35   35   35     Ti   22  --   1.28106972E+02  2.08481458E+01  2.12640719E+00  1.14945743E+01
  36   36   36     Ti   22  --   1.21024957E+02  2.10761595E+01  2.25073092E+00  1.16246854E+01
------------------------------------------------------------------------------------------------
  Sum                            3.31096378E+03  4.49502080E+02 -1.33453248E-10  2.24000001E+02
```

critic2 took 33.7 s, reading the grids included, with 16 threads (AMD EPYC).

| Element | Valence | Mean N | Hirshfeld charge (e) | Bader charge (e) |
| --- | --- | --- | --- | --- |
| K | 9 | 8.671 | +0.329 | +0.783 |
| Ti | 12 | 11.561 | +0.439 | +2.025 |
| Al | 3 | 2.684 | +0.316 | +2.407 |
| S | 6 | 6.342 | -0.342 | -1.347 |
| N | 5 | 5.363 | -0.363 | -1.990 |

The nominal charges are oxidation states that were assumed with the composition, and not calculated, so they need not be this structure's. Against them the mean Bader charges are K +0.78 for +1 (78%), Ti +2.03 for +4 (51%), Al +2.41 for +3 (80%), S -1.35 for -2 (67%) and N -1.99 for -3 (66%).

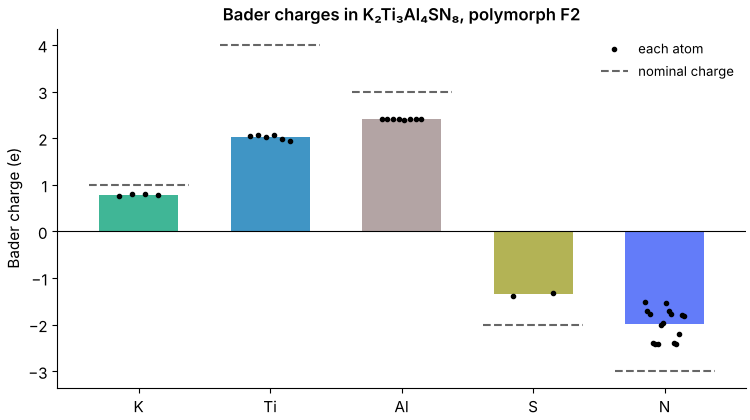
Ordering F2-2 (Pm). The Bader charge of each atom (dots) and each element's mean (bars), with the assumed nominal charges (dashed).

Neighbours are pairs with no third atom in the sphere that they span, and within 1.2 times either atom's nearest distance, with each distance scaled by the two covalent radii. A contact with under a fifth of the density of the densest one between the same elements is left out, as is one whose line dips twice. Along each pair's straight line the density of all electrons was interpolated, and its least value found. That lies close to the bond critical point of an unbent bond. It is low where closed shells touch, and higher where electrons are shared. Its place divides the distance into two radii.

| Pair | Distance (Å) | In the cell | Least density (e/Å³) | First radius (Å) | Second radius (Å) |
| --- | --- | --- | --- | --- | --- |
| Ti5–N7 | 1.847 | 1 | 1.052 | 0.94 | 0.91 |
| Ti6–N8 | 1.858 | 1 | 1.024 | 0.95 | 0.91 |
| Ti5–N15 | 1.903 | 2 | 0.897 | 0.97 | 0.93 |
| Ti1–N1 | 1.962 | 1 | 0.790 | 1.00 | 0.96 |
| Ti3–N1 | 1.965 | 1 | 0.785 | 0.98 | 0.98 |
| Ti3–N1 | 1.966 | 1 | 0.782 | 0.98 | 0.98 |
| Ti6–N16 | 1.966 | 2 | 0.791 | 0.98 | 0.98 |
| Ti1–N9 | 1.974 | 2 | 0.768 | 0.99 | 0.99 |
| Ti5–N14 | 1.986 | 1 | 0.756 | 0.99 | 0.99 |
| Ti3–N9 | 1.995 | 1 | 0.731 | 1.00 | 1.00 |
| Ti2–N11 | 2.008 | 1 | 0.714 | 1.00 | 1.00 |
| Ti2–N11 | 2.017 | 1 | 0.699 | 1.01 | 1.01 |
| Ti4–N3 | 2.022 | 1 | 0.691 | 1.01 | 1.01 |
| Ti4–N3 | 2.028 | 1 | 0.681 | 1.01 | 1.01 |
| Ti2–N3 | 2.053 | 1 | 0.641 | 1.03 | 1.03 |
| Ti4–N11 | 2.076 | 1 | 0.607 | 1.04 | 1.04 |
| Ti4–N2 | 2.089 | 1 | 0.580 | 1.04 | 1.04 |
| Ti2–N10 | 2.106 | 1 | 0.557 | 1.05 | 1.05 |
| Ti3–N2 | 2.176 | 1 | 0.472 | 1.07 | 1.11 |
| Ti4–N10 | 2.189 | 1 | 0.460 | 1.07 | 1.12 |
| Ti4–N10 | 2.195 | 1 | 0.454 | 1.08 | 1.12 |
| Ti2–N2 | 2.211 | 1 | 0.439 | 1.08 | 1.13 |
| Ti2–N2 | 2.221 | 1 | 0.428 | 1.09 | 1.13 |
| Ti1–N10 | 2.229 | 1 | 0.418 | 1.09 | 1.14 |
| Ti3–N10 | 2.276 | 1 | 0.375 | 1.12 | 1.16 |
| Ti3–N10 | 2.280 | 1 | 0.372 | 1.12 | 1.16 |
| Ti1–N2 | 2.289 | 2 | 0.364 | 1.12 | 1.17 |
| Al4–N7 | 1.859 | 2 | 0.588 | 0.78 | 1.08 |
| Al8–N6 | 1.867 | 1 | 0.590 | 0.77 | 1.10 |
| Al1–N3 | 1.870 | 1 | 0.567 | 0.79 | 1.08 |
| Al6–N11 | 1.870 | 1 | 0.567 | 0.79 | 1.08 |
| Al5–N16 | 1.871 | 1 | 0.568 | 0.79 | 1.09 |
| Al8–N13 | 1.872 | 1 | 0.589 | 0.77 | 1.10 |
| Al5–N8 | 1.873 | 2 | 0.576 | 0.77 | 1.11 |
| Al7–N12 | 1.874 | 1 | 0.586 | 0.77 | 1.11 |
| Al2–N4 | 1.875 | 1 | 0.585 | 0.77 | 1.11 |
| Al3–N5 | 1.879 | 1 | 0.579 | 0.77 | 1.11 |
| Al3–N6 | 1.882 | 2 | 0.571 | 0.77 | 1.11 |
| Al6–N4 | 1.882 | 1 | 0.572 | 0.77 | 1.11 |
| Al7–N5 | 1.882 | 1 | 0.571 | 0.77 | 1.11 |
| Al1–N12 | 1.883 | 1 | 0.571 | 0.77 | 1.11 |
| Al4–N15 | 1.884 | 1 | 0.549 | 0.77 | 1.11 |
| Al2–N13 | 1.887 | 1 | 0.565 | 0.77 | 1.11 |
| Al4–N6 | 1.890 | 1 | 0.562 | 0.77 | 1.12 |
| Al6–N12 | 1.890 | 1 | 0.561 | 0.77 | 1.12 |
| Al1–N4 | 1.891 | 2 | 0.560 | 0.78 | 1.12 |
| Al2–N5 | 1.891 | 2 | 0.560 | 0.78 | 1.12 |
| Al6–N12 | 1.891 | 1 | 0.561 | 0.78 | 1.12 |
| Al7–N13 | 1.892 | 2 | 0.558 | 0.78 | 1.12 |
| Al3–N14 | 1.894 | 1 | 0.550 | 0.78 | 1.12 |
| Al8–N14 | 1.896 | 2 | 0.547 | 0.78 | 1.12 |
| Al5–S1 | 2.322 | 1 | 0.367 | 0.86 | 1.46 |
| Ti6–S2 | 2.540 | 1 | 0.355 | 1.14 | 1.40 |
| Ti6–S2 | 2.541 | 1 | 0.354 | 1.14 | 1.40 |
| K3–N1 | 2.705 | 1 | 0.142 | 1.35 | 1.35 |
| K3–N9 | 2.744 | 2 | 0.137 | 1.37 | 1.37 |
| K2–S1 | 2.996 | 1 | 0.128 | 1.38 | 1.62 |
| K2–S1 | 2.997 | 1 | 0.128 | 1.38 | 1.62 |
| K1–S2 | 3.035 | 2 | 0.123 | 1.40 | 1.64 |
| K1–S2 | 3.109 | 1 | 0.112 | 1.43 | 1.68 |
| K4–S1 | 3.109 | 1 | 0.106 | 1.43 | 1.68 |
| K1–S2 | 3.110 | 1 | 0.112 | 1.43 | 1.68 |
| K4–S1 | 3.110 | 1 | 0.106 | 1.43 | 1.68 |
| K4–S1 | 3.111 | 1 | 0.106 | 1.43 | 1.68 |
| K4–S1 | 3.112 | 1 | 0.106 | 1.43 | 1.68 |
| K3–S2 | 3.125 | 1 | 0.100 | 1.44 | 1.69 |
| K3–S2 | 3.127 | 1 | 0.100 | 1.44 | 1.69 |
| K1–Ti6 | 3.110 | 1 | 0.059 | 1.59 | 1.52 |
| K4–Ti6 | 3.146 | 1 | 0.069 | 1.57 | 1.57 |
| K1–Ti6 | 3.352 | 1 | 0.069 | 1.58 | 1.78 |
| K2–Ti5 | 3.467 | 1 | 0.059 | 1.59 | 1.87 |
| K1–K1 | 3.120 | 1 | 0.049 | 1.56 | 1.56 |
| K2–K2 | 3.120 | 1 | 0.049 | 1.56 | 1.56 |
| K3–K3 | 3.120 | 1 | 0.050 | 1.56 | 1.56 |
| K4–K4 | 3.120 | 1 | 0.049 | 1.56 | 1.56 |

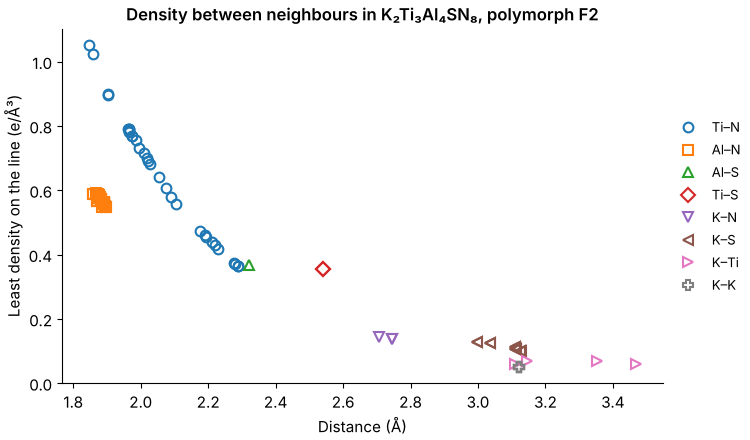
Ordering F2-2 (Pm). The least electron density on the straight line between each pair of neighbours, against their distance.

This is the density in e/Å³ along the densest contact of each pair of elements, against the share of the way from the first atom to the second.

| Share | Ti–N, 1.85 Å | Al–N, 1.87 Å | Al–S, 2.32 Å | Ti–S, 2.54 Å | K–N, 2.71 Å | K–S, 3.00 Å | K–Ti, 3.35 Å | K–K, 3.12 Å |
| --- | --- | --- | --- | --- | --- | --- | --- | --- |
| 0.15 | 15.7 | 23.2 | 11.8 | 9.8 | 4.84 | 4.29 | 3.81 | 4.12 |
| 0.20 | 9.5 | 9.17 | 3.55 | 5.92 | 3.42 | 2.83 | 2.14 | 2.6 |
| 0.25 | 6.92 | 3.51 | 1.14 | 2.87 | 2.08 | 1.5 | 0.971 | 1.32 |
| 0.30 | 4.42 | 1.45 | 0.505 | 1.31 | 1.1 | 0.718 | 0.408 | 0.606 |
| 0.35 | 2.67 | 0.767 | 0.372 | 0.645 | 0.557 | 0.339 | 0.178 | 0.269 |
| 0.40 | 1.69 | 0.596 | 0.382 | 0.407 | 0.288 | 0.179 | 0.0945 | 0.123 |
| 0.45 | 1.21 | 0.62 | 0.442 | 0.355 | 0.172 | 0.13 | 0.0706 | 0.065 |
| 0.50 | 1.06 | 0.735 | 0.533 | 0.389 | 0.142 | 0.14 | 0.0708 | 0.0496 |
| 0.55 | 1.11 | 0.923 | 0.659 | 0.481 | 0.169 | 0.194 | 0.0815 | 0.065 |
| 0.60 | 1.33 | 1.2 | 0.823 | 0.628 | 0.248 | 0.294 | 0.101 | 0.123 |
| 0.65 | 1.69 | 1.58 | 1.02 | 0.831 | 0.397 | 0.459 | 0.143 | 0.269 |
| 0.70 | 2.19 | 2.08 | 1.23 | 1.07 | 0.668 | 0.701 | 0.264 | 0.606 |
| 0.75 | 2.83 | 2.7 | 1.46 | 1.32 | 1.14 | 1 | 0.696 | 1.32 |
| 0.80 | 3.58 | 3.44 | 2.34 | 1.79 | 1.89 | 1.33 | 2.12 | 2.6 |
| 0.85 | 4.96 | 4.77 | 8.57 | 5.52 | 2.93 | 2.58 | 5.76 | 4.12 |

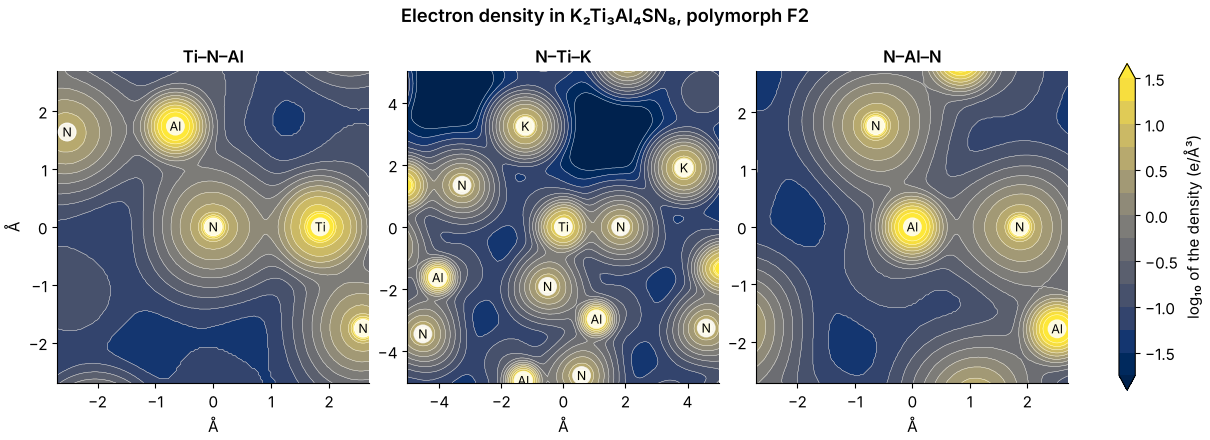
Ordering F2-2 (Pm). The density of all electrons in planes through Ti–N–Al, N–Ti–K and N–Al–N, with contours a quarter of a decade apart. Atoms within 0.35 Å of a plane are labelled.

The electron localisation function, ELF, is near 1 where electrons pair, 0.5 in a uniform gas, and near 0 between closed shells. It was found from the smooth valence orbitals on a grid of 20×32×180 points, so it is only qualitative near a nucleus, and means nothing inside the cores. These are its values along the same lines.

| Share | Ti–N | Al–N | Al–S | Ti–S | K–N | K–S | K–Ti | K–K |
| --- | --- | --- | --- | --- | --- | --- | --- | --- |
| 0.25 | 0.79 | 0.31 | 0.45 | 0.78 | 0.87 | 0.86 | 0.83 | 0.86 |
| 0.30 | 0.74 | 0.54 | 0.67 | 0.56 | 0.83 | 0.76 | 0.60 | 0.79 |
| 0.35 | 0.59 | 0.71 | 0.79 | 0.27 | 0.66 | 0.43 | 0.20 | 0.59 |
| 0.40 | 0.42 | 0.80 | 0.84 | 0.16 | 0.29 | 0.11 | 0.04 | 0.21 |
| 0.45 | 0.31 | 0.85 | 0.87 | 0.25 | 0.08 | 0.05 | 0.03 | 0.03 |
| 0.50 | 0.35 | 0.87 | 0.88 | 0.52 | 0.05 | 0.14 | 0.05 | 0.01 |
| 0.55 | 0.53 | 0.88 | 0.89 | 0.76 | 0.16 | 0.45 | 0.06 | 0.03 |
| 0.60 | 0.72 | 0.88 | 0.88 | 0.85 | 0.47 | 0.73 | 0.05 | 0.21 |
| 0.65 | 0.81 | 0.88 | 0.87 | 0.87 | 0.72 | 0.83 | 0.04 | 0.59 |
| 0.70 | 0.83 | 0.85 | 0.84 | 0.86 | 0.81 | 0.86 | 0.07 | 0.79 |
| 0.75 | 0.79 | 0.78 | 0.76 | 0.81 | 0.84 | 0.85 | 0.30 | 0.86 |

| Pair | Mean ELF where the density is least |
| --- | --- |
| Ti–N | 0.27 |
| Al–N | 0.81 |
| Al–S | 0.82 |
| Ti–S | 0.25 |
| K–N | 0.05 |
| K–S | 0.05 |
| K–Ti | 0.03 |
| K–K | 0.01 |

Only the outer shell of Al counts in this ELF, which raises it beside that element even where a bond is ionic. A high value there doesn't show covalent bonding.

Its maxima above 0.6 that lie over 0.45 Å from every nucleus mark bonding pairs, lone pairs, or the closed outer shell of an anion or a cation. One this close to a heavy atom can lie inside its core. In a void with almost no density the function is unreliable. Those over 0.5 Å beyond the nearest atom's covalent radius aren't listed. This is the highest beside each site.

| Nearest site | ELF | Fractional position | Distance (Å) | Next nearest | Its distance (Å) |
| --- | --- | --- | --- | --- | --- |
| S2 | 0.90 | 0.950 0.938 0.906 | 0.90 | K1 | 2.57 |
| S1 | 0.89 | 0.900 0.438 0.683 | 0.86 | K4 | 2.51 |
| N13 | 0.89 | 0.950 0.438 0.356 | 0.76 | Al2 | 1.12 |
| N12 | 0.89 | 0.250 0.688 0.272 | 0.75 | Al6 | 1.14 |
| N5 | 0.89 | 0.450 0.938 0.356 | 0.76 | Al7 | 1.12 |
| N4 | 0.89 | 0.750 0.188 0.272 | 0.75 | Al1 | 1.14 |
| N6 | 0.88 | 0.750 0.156 0.439 | 0.77 | Al3 | 1.11 |
| N11 | 0.88 | 0.950 0.594 0.222 | 0.77 | Al6 | 1.10 |
| N3 | 0.88 | 0.450 0.094 0.222 | 0.78 | Al1 | 1.09 |
| N8 | 0.88 | 0.650 0.188 0.783 | 0.78 | Al5 | 1.10 |
| N14 | 0.88 | 0.450 0.844 0.439 | 0.71 | Al3 | 1.19 |
| K2 | 0.88 | 0.450 0.438 0.617 | 0.69 | S1 | 2.91 |
| K3 | 0.88 | 0.450 0.906 0.967 | 0.67 | N9 | 2.85 |
| K4 | 0.88 | 0.450 0.688 0.728 | 0.69 | N16 | 2.54 |
| K1 | 0.88 | 0.650 0.281 0.872 | 0.68 | N8 | 2.62 |
| N7 | 0.87 | 0.650 0.125 0.528 | 0.75 | Al4 | 1.14 |
| N16 | 0.87 | 0.950 0.500 0.783 | 0.68 | Al5 | 1.20 |
| Ti5 | 0.87 | 0.450 0.719 0.533 | 0.55 | N7 | 1.72 |
| N15 | 0.87 | 0.950 0.406 0.528 | 0.70 | Al4 | 1.19 |
| Ti6 | 0.86 | 0.350 0.844 0.828 | 0.52 | N8 | 1.76 |
| Ti1 | 0.85 | 0.450 0.031 0.083 | 0.50 | N10 | 1.74 |
| N1 | 0.85 | 0.300 0.531 0.039 | 0.67 | Ti3 | 1.61 |
| Ti2 | 0.85 | 0.350 0.406 0.156 | 0.47 | N2 | 1.75 |
| Ti3 | 0.85 | 0.850 0.656 0.083 | 0.47 | N10 | 1.82 |
| N9 | 0.85 | 0.150 0.000 0.039 | 0.70 | Ti1 | 1.55 |
| Ti4 | 0.85 | 0.850 0.906 0.156 | 0.46 | N10 | 1.74 |
| N2 | 0.84 | 0.950 0.312 0.100 | 0.66 | Ti3 | 1.69 |
| N10 | 0.84 | 0.450 0.812 0.100 | 0.67 | Ti1 | 1.74 |

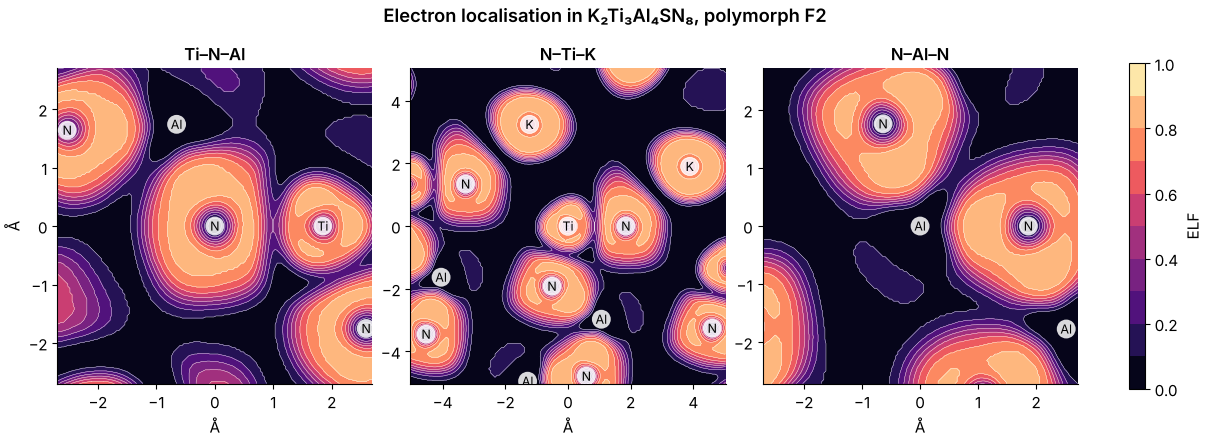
Ordering F2-2 (Pm). The electron localisation function of the valence electrons in planes through Ti–N–Al, N–Ti–K and N–Al–N. Atoms within 0.35 Å of a plane are labelled, and values inside their cores mean nothing. Any specks or ragged edges where the density is low are numerical noise.

VASP averages an electron's electrostatic energy in the smooth density over a small sphere round each nucleus. Between atoms of one element, a lower energy tends to bind the core electrons more tightly. It isn't a core level, which also feels exchange and correlation, and the true shape of the atom's own shells inside its sphere. So calculated core levels can split by more or less. These are VASP's values in eV, with the atoms in order of atomic number.

```
 average (electrostatic) potential at core
       1-118.5375       2-119.2140       3-118.7053       4-118.3131       5-118.6648
       6-118.9509       7-119.0182       8-118.2398       9-118.5140      10-119.2020
      11-118.7182      12-118.3202      13-118.7062      14-119.3052      15-119.3734
      16-118.2886      17 -75.1855      18 -75.4469      19 -75.7839      20 -75.8509
      21 -75.2805      22 -75.1864      23 -75.4498      24 -75.8662      25-136.4186
      26-136.7138      27 -80.3652      28 -80.6899      29 -80.0901      30 -79.6833
      31-102.9750      32-103.3785      33-102.9188      34-103.3781      35-103.0749
      36-102.5160
```

| Site | Energy at the core (eV) | Below the element's mean (eV) | Madelung potential of the Bader charges (V) | Of the nominal charges (V) |
| --- | --- | --- | --- | --- |
| K1 | -80.365 | +0.16 | -7.39 | -13.22 |
| K2 | -80.690 | +0.48 | -8.83 | -21.34 |
| K3 | -80.090 | -0.12 | -8.61 | -12.39 |
| K4 | -79.683 | -0.52 | -8.64 | -22.88 |
| Ti1 | -102.975 | -0.07 | -23.91 | -34.64 |
| Ti2 | -103.379 | +0.34 | -23.32 | -28.26 |
| Ti3 | -102.919 | -0.12 | -23.70 | -34.33 |
| Ti4 | -103.378 | +0.34 | -23.43 | -28.36 |
| Ti5 | -103.075 | +0.03 | -24.15 | -46.79 |
| Ti6 | -102.516 | -0.52 | -24.59 | -50.25 |
| Al1 | -75.186 | -0.32 | -27.42 | -28.58 |
| Al2 | -75.447 | -0.06 | -27.19 | -31.19 |
| Al3 | -75.784 | +0.28 | -27.24 | -33.91 |
| Al4 | -75.851 | +0.34 | -28.14 | -40.53 |
| Al5 | -75.281 | -0.23 | -28.49 | -48.16 |
| Al6 | -75.186 | -0.32 | -27.42 | -28.59 |
| Al7 | -75.450 | -0.06 | -27.17 | -31.22 |
| Al8 | -75.866 | +0.36 | -26.96 | -33.63 |
| S1 | -136.419 | -0.15 | +9.03 | +0.77 |
| S2 | -136.714 | +0.15 | +9.26 | +12.60 |
| N1 | -118.537 | -0.22 | +16.55 | +40.96 |
| N2 | -119.214 | +0.46 | +20.64 | +53.51 |
| N3 | -118.705 | -0.05 | +22.93 | +51.19 |
| N4 | -118.313 | -0.44 | +32.77 | +45.91 |
| N5 | -118.665 | -0.09 | +33.25 | +43.30 |
| N6 | -118.951 | +0.20 | +33.17 | +40.53 |
| N7 | -119.018 | +0.26 | +24.51 | +32.21 |
| N8 | -118.240 | -0.51 | +23.02 | +27.21 |
| N9 | -118.514 | -0.24 | +16.95 | +40.87 |
| N10 | -119.202 | +0.45 | +20.65 | +53.51 |
| N11 | -118.718 | -0.04 | +22.97 | +51.27 |
| N12 | -118.320 | -0.43 | +32.78 | +45.92 |
| N13 | -118.706 | -0.05 | +33.31 | +43.34 |
| N14 | -119.305 | +0.55 | +30.13 | +41.44 |
| N15 | -119.373 | +0.62 | +21.67 | +32.77 |
| N16 | -118.289 | -0.47 | +20.08 | +27.25 |

The Madelung potentials are Ewald sums over point charges at the other nuclei. A higher one binds electrons more tightly, but it leaves out the atom's own charge and the shapes of its neighbours, so it need not follow small shifts. Their energy, E = ½ Σ qV, is -23.71 eV per atom with the Bader charges and -53.17 with the nominal ones.

### Means over the orderings

The weights are scaled to add to one: 0.561 and 0.439. The spread is the weighted standard deviation.

| Element | Bader charge (e) | Spread between orderings (e) | Volume (Å³) |
| --- | --- | --- | --- |
| K | +0.785 | 0.002 | 21.38 |
| Ti | +2.023 | 0.002 | 8.08 |
| Al | +2.406 | 0.000 | 3.95 |
| S | -1.348 | 0.001 | 32.72 |
| N | -1.990 | 0.001 | 16.38 |

| Pair | Distance (Å) | Least density (e/Å³) | Orderings that have it |
| --- | --- | --- | --- |
| Ti–N | 2.065 | 0.652 | F2-1 (P1) and F2-2 (Pm) |
| Al–N | 1.883 | 0.566 | F2-1 (P1) and F2-2 (Pm) |
| Ti–S | 2.423 | 0.452 | F2-1 (P1) and F2-2 (Pm) |
| Al–S | 2.293 | 0.391 | F2-1 (P1) and F2-2 (Pm) |
| K–N | 2.752 | 0.133 | F2-1 (P1) and F2-2 (Pm) |
| K–S | 3.078 | 0.113 | F2-1 (P1) and F2-2 (Pm) |
| K–Ti | 3.295 | 0.062 | F2-1 (P1) and F2-2 (Pm) |
| K–Al | 3.513 | 0.053 | F2-1 (P1) |
| K–K | 3.132 | 0.048 | F2-1 (P1) and F2-2 (Pm) |

## Thermal expansion and heat capacity of polymorph F2

The phonons here are calculated in the learned interatomic potential that was used for the structure search.

A harmonic crystal doesn't expand. A real one does because its frequencies change with strain, so that straining it can lower the phonons' free energy at the cost of some elastic energy. Two routes are taken. The first expands to first order about the static structure, which gives every direction. The second finds the least of the free energy over several volumes, which also gives the bulk modulus against temperature, but it keeps the static shape of the cell at each volume. Neither includes the change of frequency that the phonons' own amplitudes bring.

Polymorph F2 is an ensemble of orderings. The values are for ordering F2-1 (P1, 36 atoms), ordering F2-2 (Pm, 36 atoms), ordering F2-3 (P1, 36 atoms) and ordering F2-4 (Pm, 36 atoms), which stand for 50%, 39%, 5% and 5% of its weight at 300 K, each for itself and for any uncalculated orderings that are assigned to it. Its values are their averages with those weights, scaled to add up to one, at every temperature, and a spread is their weighted standard deviation. Each is a periodic ordering, so disorder within a crystal isn't included.

### Ordering F2-1

The ordering (P1, 36 atoms) was taken from DFT and relaxed again in the learned potential, since phonons need a structure at rest in the forces that are used. Its volume went from 13.753 to 13.735 Å³ per atom, a change of −0.1%, and the furthest that an atom moved within the cell was 0.069 Å. The conventional cell is then a = 3.142, b = 5.264 and c = 29.940 Å, with α = 91.2°, β = 93.0° and γ = 90.0°.

The force constants come from moving each of the 36 atoms of the primitive cell by ±0.02 Å along three axes, in a supercell of 2952 atoms whose shortest repeat is 36.7 Å. On a mesh of 20×12×2 wave vectors, which avoids Γ, the frequencies reach 27.28 THz and average 12.56 THz. As interpolated, the lowest is imaginary, at 3.47i THz, and the 0.16% of the modes that are imaginary or under 0.1 THz are left out of every sum.

The softest interpolated modes were calculated again in supercells that hold their wave vectors, which are given in the conventional cell's reciprocal axes.

| q | Atoms in the supercell | Lowest mode as interpolated (THz) | Calculated directly (THz) |
| --- | --- | --- | --- |
| (−1/6, 7/18, 2/9) | 648 | 3.55i | 3.37i |
| (1/6, 1/3, 0) | 216 | 3.54i | 3.24i |

The mesh's modes are spread as follows, per atom of the crystal. Each mode is divided among the elements by their shares of its kinetic energy.

| Frequency (THz) | All | N | Al | S | K | Ti |
| --- | --- | --- | --- | --- | --- | --- |
| 0.00 to 0.91 | 0.0022 | 0.0003 | 0.0003 | 0.0005 | 0.0006 | 0.0005 |
| 0.91 to 1.82 | 0.0360 | 0.0019 | 0.0016 | 0.0022 | 0.0250 | 0.0053 |
| 1.82 to 2.73 | 0.0803 | 0.0043 | 0.0029 | 0.0085 | 0.0468 | 0.0178 |
| 2.73 to 3.64 | 0.1091 | 0.0067 | 0.0051 | 0.0134 | 0.0566 | 0.0273 |
| 3.64 to 4.55 | 0.1365 | 0.0105 | 0.0082 | 0.0144 | 0.0639 | 0.0394 |
| 4.55 to 5.46 | 0.1889 | 0.0142 | 0.0116 | 0.0171 | 0.0718 | 0.0741 |
| 5.46 to 6.37 | 0.1369 | 0.0202 | 0.0207 | 0.0199 | 0.0401 | 0.0361 |
| 6.37 to 7.28 | 0.1501 | 0.0285 | 0.0340 | 0.0248 | 0.0184 | 0.0444 |
| 7.28 to 8.19 | 0.1669 | 0.0420 | 0.0548 | 0.0123 | 0.0052 | 0.0526 |
| 8.19 to 9.10 | 0.1284 | 0.0371 | 0.0450 | 0.0163 | 0.0019 | 0.0280 |
| 9.10 to 10.00 | 0.1363 | 0.0429 | 0.0512 | 0.0130 | 0.0008 | 0.0284 |
| 10.00 to 10.91 | 0.1060 | 0.0340 | 0.0461 | 0.0061 | 0.0002 | 0.0196 |
| 10.91 to 11.82 | 0.0995 | 0.0395 | 0.0340 | 0.0069 | 0.0002 | 0.0188 |
| 11.82 to 12.73 | 0.1272 | 0.0594 | 0.0465 | 0.0026 | 0.0002 | 0.0186 |
| 12.73 to 13.64 | 0.1175 | 0.0696 | 0.0305 | 0.0024 | 0.0001 | 0.0148 |
| 13.64 to 14.55 | 0.1213 | 0.0705 | 0.0364 | 0.0017 | 0.0001 | 0.0125 |
| 14.55 to 15.46 | 0.0843 | 0.0423 | 0.0345 | 0.0004 | 0.0000 | 0.0070 |
| 15.46 to 16.37 | 0.1030 | 0.0444 | 0.0472 | 0.0000 | 0.0000 | 0.0114 |
| 16.37 to 17.28 | 0.0727 | 0.0385 | 0.0269 | 0.0000 | 0.0000 | 0.0073 |
| 17.28 to 18.19 | 0.0493 | 0.0400 | 0.0037 | 0.0000 | 0.0000 | 0.0055 |
| 18.19 to 19.10 | 0.0627 | 0.0513 | 0.0055 | 0.0001 | 0.0000 | 0.0058 |
| 19.10 to 20.01 | 0.1589 | 0.1205 | 0.0339 | 0.0001 | 0.0000 | 0.0045 |
| 20.01 to 20.92 | 0.2110 | 0.1696 | 0.0338 | 0.0000 | 0.0000 | 0.0075 |
| 20.92 to 21.83 | 0.1537 | 0.1293 | 0.0214 | 0.0000 | 0.0000 | 0.0030 |
| 21.83 to 22.74 | 0.0752 | 0.0675 | 0.0059 | 0.0001 | 0.0000 | 0.0018 |
| 22.74 to 23.65 | 0.0616 | 0.0530 | 0.0065 | 0.0001 | 0.0000 | 0.0019 |
| 23.65 to 24.56 | 0.0488 | 0.0405 | 0.0061 | 0.0001 | 0.0000 | 0.0022 |
| 24.56 to 25.47 | 0.0366 | 0.0292 | 0.0055 | 0.0000 | 0.0000 | 0.0019 |
| 25.47 to 26.38 | 0.0206 | 0.0154 | 0.0043 | 0.0000 | 0.0000 | 0.0009 |
| 26.38 to 27.29 | 0.0137 | 0.0102 | 0.0023 | 0.0000 | 0.0000 | 0.0012 |

#### Heat capacity and entropy

With x = hν/kT, a mode adds k·x²eˣ/(eˣ − 1)² to the heat capacity, k[x/(eˣ − 1) − ln(1 − e⁻ˣ)] to the entropy, and hν/2 + kT ln(1 − e⁻ˣ) to the free energy. These are averaged over the mesh, and given per atom. The mean square frequency is 202.99 THz², which corresponds to a Debye temperature of (h/k)·√(5⟨ν²⟩/3) = 883 K.

| T (K) | Free energy (meV) | Energy (meV) | Entropy (k) | Cv (k) | Cv (J/(g K)) |
| --- | --- | --- | --- | --- | --- |
| 0 | 77.92 | 77.92 | 0.0000 | 0.0000 | 0.0000 |
| 30 | 77.90 | 77.98 | 0.0314 | 0.0852 | 0.0269 |
| 40 | 77.86 | 78.09 | 0.0660 | 0.1622 | 0.0512 |
| 50 | 77.78 | 78.26 | 0.1118 | 0.2531 | 0.0799 |
| 75 | 77.39 | 79.08 | 0.2612 | 0.5033 | 0.1590 |
| 100 | 76.64 | 80.43 | 0.4404 | 0.7524 | 0.2376 |
| 125 | 75.48 | 82.31 | 0.6338 | 0.9874 | 0.3119 |
| 150 | 73.90 | 84.67 | 0.8333 | 1.2054 | 0.3807 |
| 200 | 69.45 | 90.71 | 1.2340 | 1.5847 | 0.5005 |
| 250 | 63.29 | 98.21 | 1.6212 | 1.8848 | 0.5953 |
| 300 | 55.51 | 106.85 | 1.9861 | 2.1141 | 0.6677 |
| 350 | 46.21 | 116.35 | 2.3256 | 2.2871 | 0.7224 |
| 400 | 35.50 | 126.50 | 2.6400 | 2.4180 | 0.7637 |
| 450 | 23.49 | 137.14 | 2.9308 | 2.5180 | 0.7953 |
| 500 | 10.28 | 148.17 | 3.2003 | 2.5955 | 0.8198 |
| 600 | −19.43 | 171.04 | 3.6839 | 2.7047 | 0.8543 |
| 700 | −53.04 | 194.67 | 4.1065 | 2.7757 | 0.8767 |
| 800 | −90.07 | 218.81 | 4.4805 | 2.8239 | 0.8919 |
| 900 | −130.15 | 243.30 | 4.8152 | 2.8581 | 0.9027 |
| 1000 | −172.96 | 268.05 | 5.1177 | 2.8831 | 0.9106 |

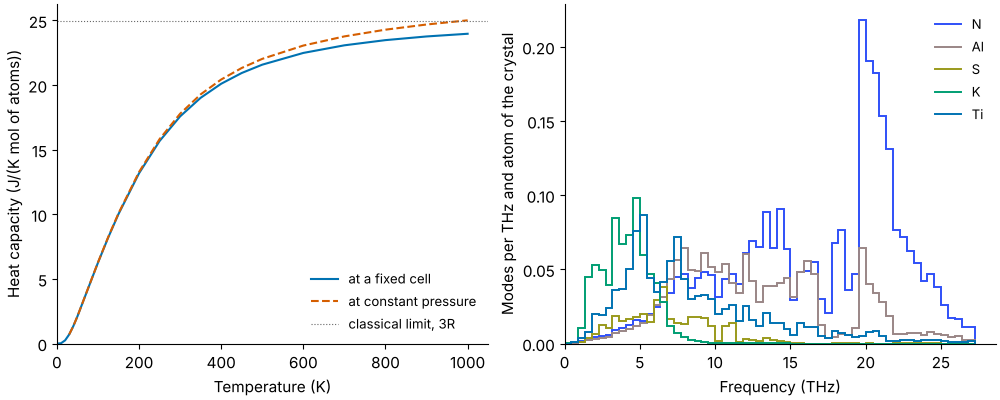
The lattice's heat capacity in ordering F2-1 (left), and the density of the phonons from which it comes, divided among the elements by their shares of each mode's kinetic energy (right).

#### Stiffness

The cell was strained by ±0.6% in each of the six Voigt directions, with shears as engineering strains, and its atoms were relaxed each time. x, y and z are the Cartesian axes in which the conventional cell's unit vectors are a = (1.000, 0.001, 0.000), b = (−0.001, 1.000, 0.000), c = (−0.052, −0.021, 0.998). Stresses are in GPa, and positive in tension.

| Strain | xx | yy | zz | yz | xz | xy | Energy (meV/atom) | Largest shift (Å) |
| --- | --- | --- | --- | --- | --- | --- | --- | --- |
| +xx | 1.567 | 0.570 | 0.170 | 0.003 | 0.000 | 0.000 | 0.409 | 0.018 |
| −xx | −1.625 | −0.587 | −0.178 | −0.003 | 0.000 | 0.000 | 0.420 | 0.018 |
| +yy | 0.566 | 1.637 | 0.195 | 0.011 | 0.000 | 0.000 | 0.427 | 0.012 |
| −yy | −0.592 | −1.671 | −0.201 | −0.012 | 0.000 | 0.000 | 0.432 | 0.012 |
| +zz | 0.165 | 0.190 | 0.929 | 0.006 | 0.000 | 0.000 | 0.241 | 0.030 |
| −zz | −0.182 | −0.206 | −0.984 | −0.006 | 0.000 | 0.000 | 0.251 | 0.029 |
| +yz | 0.003 | 0.013 | 0.007 | 0.134 | 0.000 | 0.000 | 0.038 | 0.035 |
| −yz | −0.003 | −0.009 | −0.005 | −0.134 | 0.000 | 0.000 | 0.038 | 0.036 |
| +xz | −0.001 | −0.002 | −0.007 | −0.001 | 0.170 | 0.026 | 0.044 | 0.036 |
| −xz | −0.001 | −0.002 | −0.007 | −0.001 | −0.170 | −0.026 | 0.044 | 0.036 |
| +xy | −0.014 | −0.016 | −0.005 | 0.000 | 0.020 | 0.426 | 0.105 | 0.047 |
| −xy | −0.014 | −0.016 | −0.005 | 0.000 | −0.020 | −0.426 | 0.105 | 0.047 |

Each column of the stiffness is the difference between two such stresses over 0.012. So C₁₁ = (1.567 − (−1.625))/0.012 = 266.0 GPa. Making the matrix symmetric and giving it the relaxed structure's symmetry changes no entry by more than 0.6 GPa.

| C (GPa) | xx | yy | zz | yz | xz | xy |
| --- | --- | --- | --- | --- | --- | --- |
| xx | 266.0 | 96.5 | 28.9 | 0.5 | 0.0 | 0.0 |
| yy | 96.5 | 275.6 | 33.0 | 1.9 | 0.0 | 0.0 |
| zz | 28.9 | 33.0 | 159.4 | 1.0 | 0.0 | 0.0 |
| yz | 0.5 | 1.9 | 1.0 | 22.3 | 0.0 | 0.0 |
| xz | 0.0 | 0.0 | 0.0 | 0.0 | 28.4 | 3.8 |
| xy | 0.0 | 0.0 | 0.0 | 0.0 | 3.8 | 71.0 |

Its least eigenvalue is 22.3 GPa, so it resists every strain. Its inverse is the compliance S, and one over the sum of S's upper left nine entries is the static bulk modulus under even pressure, 100.6 GPa.

#### Grüneisen parameters

The force constants were calculated again in each of the twelve strained cells. A mode with eigenvector e and angular frequency ω then has γᵢ = −⟨e|∂D/∂εᵢ|e⟩/(2ω²) = −∂ln ω/∂εᵢ, where D is the dynamical matrix, and its volume parameter is the mean of γ along x, y and z. The optical modes at Γ are these. Each tensor is given the relaxed structure's symmetry, since a supercell can have less. Modes within 0.005 THz share their mean. No separate long-range electric term is added to the phonons, so the splitting of longitudinal from transverse optical modes is missing at Γ and rough near it.

| Mode | THz | Mostly | γ xx | γ yy | γ zz | γ volume |
| --- | --- | --- | --- | --- | --- | --- |
| 4 | 0.69 | Ti 25% | −0.60 | −1.68 | −3.16 | −1.81 |
| 5 | 0.83 | Ti 30% | 5.35 | 2.50 | 7.40 | 5.08 |
| 6 | 1.40 | Ti 40% | 12.48 | 12.36 | 3.44 | 9.43 |
| 7 | 1.43 | Ti 40% | 0.54 | −0.46 | −0.46 | −0.13 |
| 8 | 1.47 | Ti 68% | 30.90 | 24.86 | 5.46 | 20.41 |
| 9 | 1.73 | Ti 79% | 43.24 | 42.07 | 9.81 | 31.71 |
| 10 | 1.88 | K 35% | 5.16 | 6.15 | 5.13 | 5.48 |
| 11 | 1.95 | K 31% | 1.66 | 1.61 | 6.42 | 3.23 |
| 12 | 2.39 | K 69% | 0.12 | 1.03 | 1.09 | 0.74 |
| 13 | 2.45 | K 68% | 1.69 | 0.48 | 2.36 | 1.51 |
| 14 | 2.58 | K 48% | −0.32 | 1.24 | 2.36 | 1.09 |
| 15 | 2.84 | K 52% | −0.83 | 0.67 | −0.81 | −0.33 |
| 16 | 3.01 | K 78% | 0.72 | 2.66 | 3.43 | 2.27 |
| 17 | 3.08 | Ti 53% | −0.91 | 2.98 | 1.16 | 1.08 |
| 18 | 3.12 | K 85% | 2.07 | 2.19 | 6.20 | 3.49 |
| 19 | 3.20 | Ti 31% | −0.96 | 0.91 | −0.80 | −0.28 |
| 20 | 3.32 | Al 34% | 2.10 | 1.04 | 2.12 | 1.75 |
| 21 | 3.44 | N 27% | −0.26 | −0.30 | −0.22 | −0.26 |
| 22 | 3.47 | Ti 37% | −1.12 | 0.85 | 0.58 | 0.10 |
| 23 | 3.96 | K 93% | 0.09 | 0.13 | 1.97 | 0.73 |
| 24 | 4.83 | Ti 95% | 1.57 | 3.73 | 1.32 | 2.21 |
| 25 | 4.87 | N 55% | 7.16 | 1.62 | 1.57 | 3.45 |
| 26 | 4.98 | K 67% | −0.04 | 0.24 | 1.51 | 0.57 |
| 27 | 5.03 | S 67% | 0.13 | 3.29 | 2.81 | 2.08 |
| 28 | 5.09 | S 65% | 0.42 | 3.27 | 2.51 | 2.06 |
| 29 | 5.13 | Ti 83% | 4.12 | 5.05 | 0.96 | 3.37 |
| 30 | 5.28 | Al 59% | −0.54 | −1.11 | 0.41 | −0.41 |
| 31 | 5.67 | K 60% | 1.53 | 1.31 | 3.98 | 2.28 |
| 32 | 5.74 | N 48% | 2.16 | 0.60 | 0.84 | 1.20 |
| 33 | 5.80 | K 66% | 1.41 | 1.60 | 5.87 | 2.96 |
| 34 | 6.67 | Al 65% | −0.43 | −1.01 | 0.27 | −0.39 |
| 35 | 6.77 | K 54% | 1.40 | 3.45 | 1.05 | 1.97 |
| 36 | 6.87 | Al 45% | −1.67 | 0.88 | −0.07 | −0.29 |
| 37 | 6.89 | Al 64% | −1.17 | 0.06 | 0.28 | −0.28 |
| 38 | 7.07 | S 34% | 1.34 | 2.72 | 1.10 | 1.72 |
| 39 | 7.12 | Ti 26% | 1.25 | 2.22 | 1.61 | 1.70 |
| 40 | 7.39 | Al 61% | −1.15 | 1.51 | −0.17 | 0.06 |
| 41 | 7.40 | Ti 77% | 0.96 | 0.43 | 1.33 | 0.91 |
| 42 | 7.52 | S 43% | 0.81 | 1.24 | 2.18 | 1.41 |
| 43 | 7.72 | N 70% | −2.14 | 4.38 | 0.46 | 0.90 |
| 44 | 7.93 | N 40% | 0.35 | 0.40 | 1.08 | 0.61 |
| 45 | 8.17 | Al 66% | −0.96 | 1.23 | −0.07 | 0.07 |
| 46 | 8.38 | Al 64% | 0.36 | −0.03 | 0.11 | 0.15 |
| 47 | 8.69 | Al 42% | 0.34 | 2.31 | 0.19 | 0.94 |
| 48 | 9.35 | Al 73% | −0.81 | 0.92 | 0.06 | 0.06 |
| 49 | 9.53 | N 52% | 0.15 | −0.28 | 1.32 | 0.40 |
| 50 | 9.66 | Ti 43% | 0.86 | 0.87 | 0.95 | 0.89 |
| 51 | 9.89 | Ti 40% | 0.65 | 1.99 | 0.46 | 1.03 |
| 52 | 10.35 | Al 80% | −0.65 | 0.74 | 0.15 | 0.08 |
| 53 | 10.79 | Al 42% | 0.43 | 0.88 | 0.40 | 0.57 |
| 54 | 11.11 | S 59% | 0.62 | 0.41 | 2.84 | 1.29 |
| 55 | 11.99 | Al 55% | 0.34 | 0.34 | 0.40 | 0.36 |
| 56 | 12.09 | N 58% | 1.24 | 1.62 | 0.76 | 1.20 |
| 57 | 12.17 | N 94% | −0.24 | 0.71 | 0.88 | 0.45 |
| 58 | 12.26 | N 88% | 0.06 | 1.12 | 0.42 | 0.53 |
| 59 | 12.49 | N 64% | 0.53 | 1.22 | 0.59 | 0.78 |
| 60 | 12.86 | N 77% | 1.54 | 2.20 | 0.26 | 1.33 |
| 61 | 13.38 | Ti 52% | 1.32 | 1.29 | 0.36 | 0.99 |
| 62 | 13.41 | Al 43% | 0.82 | 0.51 | 0.30 | 0.54 |
| 63 | 13.55 | N 99% | 0.73 | 1.87 | 0.41 | 1.00 |
| 64 | 13.61 | N 97% | 1.36 | 1.73 | 0.35 | 1.14 |
| 65 | 14.21 | Ti 39% | 1.01 | 0.83 | 1.61 | 1.15 |
| 66 | 14.34 | N 96% | 1.80 | 0.80 | 0.66 | 1.09 |
| 67 | 14.53 | N 92% | 1.49 | 1.40 | 0.70 | 1.20 |
| 68 | 15.33 | Al 61% | 0.94 | 0.71 | 0.46 | 0.70 |
| 69 | 15.77 | Al 62% | 0.70 | 0.67 | 1.16 | 0.84 |
| 70 | 15.83 | Al 68% | 0.86 | 0.63 | 0.61 | 0.70 |
| 71 | 16.05 | N 61% | 1.40 | 1.37 | 0.58 | 1.12 |
| 72 | 16.50 | Al 62% | 1.18 | 0.90 | 0.33 | 0.80 |
| 73 | 16.71 | Al 82% | 0.91 | 0.81 | 0.32 | 0.68 |
| 74 | 17.03 | Al 60% | 1.15 | 1.28 | 0.24 | 0.89 |
| 75 | 17.37 | N 71% | 0.00 | 1.39 | 0.29 | 0.56 |
| 76 | 17.59 | N 77% | 1.51 | 1.85 | 1.18 | 1.52 |
| 77 | 17.89 | N 52% | 0.89 | 0.84 | 0.28 | 0.67 |
| 78 | 17.98 | N 64% | 0.81 | 1.12 | 0.37 | 0.76 |
| 79 | 18.16 | N 81% | 0.63 | 1.59 | 0.35 | 0.86 |
| 80 | 18.93 | N 73% | 1.50 | 1.78 | 0.51 | 1.26 |
| 81 | 19.23 | N 76% | 1.06 | 1.03 | 0.64 | 0.91 |
| 82 | 19.58 | N 70% | 1.44 | 1.35 | 0.43 | 1.08 |
| 83 | 19.59 | N 70% | 1.62 | 1.71 | 0.45 | 1.26 |
| 84 | 19.72 | N 70% | 2.49 | 1.82 | 0.60 | 1.64 |
| 85 | 19.74 | N 73% | 1.40 | 1.85 | 0.41 | 1.22 |
| 86 | 19.79 | N 72% | 1.31 | 1.10 | 0.50 | 0.97 |
| 87 | 19.81 | N 69% | 1.63 | 1.63 | 0.40 | 1.22 |
| 88 | 19.87 | N 68% | 1.39 | 1.36 | 0.38 | 1.04 |
| 89 | 19.90 | N 74% | 1.53 | 1.92 | 0.41 | 1.29 |
| 90 | 20.09 | N 96% | 0.92 | 1.16 | 0.43 | 0.84 |
| 91 | 20.14 | N 80% | 1.50 | 1.94 | 0.45 | 1.30 |
| 92 | 20.21 | N 92% | 0.06 | 1.49 | 0.34 | 0.63 |
| 93 | 20.49 | N 74% | 1.35 | 1.65 | 0.49 | 1.16 |
| 94 | 20.52 | N 72% | 1.27 | 0.73 | 0.43 | 0.81 |
| 95 | 20.85 | N 76% | 0.93 | 0.53 | 0.78 | 0.75 |
| 96 | 21.01 | N 77% | 1.69 | 1.39 | 0.65 | 1.24 |
| 97 | 21.07 | N 82% | 1.01 | 0.68 | 0.65 | 0.78 |
| 98 | 21.24 | N 68% | 1.41 | 1.48 | 0.39 | 1.09 |
| 99 | 21.74 | N 89% | 0.54 | 0.47 | 0.76 | 0.59 |
| 100 | 22.08 | N 92% | 1.12 | 1.16 | 0.32 | 0.87 |
| 101 | 22.30 | N 93% | 1.02 | 1.07 | 0.34 | 0.81 |
| 102 | 22.63 | N 93% | 0.99 | 1.11 | 0.37 | 0.82 |
| 103 | 23.29 | N 88% | 0.70 | 0.68 | 0.57 | 0.65 |
| 104 | 23.75 | N 84% | 0.79 | 0.86 | 0.65 | 0.77 |
| 105 | 24.35 | N 91% | 0.95 | 1.07 | 0.46 | 0.82 |
| 106 | 24.92 | N 85% | 0.98 | 1.09 | 0.54 | 0.87 |
| 107 | 25.79 | N 73% | 0.74 | 0.89 | 0.84 | 0.82 |
| 108 | 26.48 | N 70% | 0.82 | 0.60 | 0.62 | 0.68 |

Over the whole mesh, with the branches numbered by frequency at each wave vector:

| Branch | Range (THz) | Mean γ | Its standard deviation | Heat capacity at 300 K (k) | Mostly |
| --- | --- | --- | --- | --- | --- |
| 1 | 3.47i to 2.20 | 21.76 | 234.75 | 0.825 | K 64% |
| 2 | 0.60 to 2.35 | 2.00 | 3.31 | 0.993 | K 77% |
| 3 | 0.84 to 3.06 | 1.29 | 1.51 | 0.988 | K 59% |
| 4 | 0.97 to 3.30 | 2.27 | 3.59 | 0.984 | K 49% |
| 5 | 1.11 to 3.60 | 1.90 | 1.77 | 0.981 | K 51% |
| 6 | 1.47 to 4.43 | 2.35 | 3.69 | 0.977 | K 48% |
| 7 | 1.57 to 4.53 | 1.80 | 2.68 | 0.975 | K 47% |
| 8 | 1.67 to 4.60 | 2.10 | 2.25 | 0.971 | K 50% |
| 9 | 1.83 to 4.69 | 2.19 | 1.60 | 0.968 | K 55% |
| 10 | 1.96 to 4.71 | 2.43 | 2.72 | 0.966 | K 55% |
| 11 | 2.05 to 5.04 | 2.15 | 1.10 | 0.963 | K 58% |
| 12 | 2.35 to 5.12 | 2.02 | 1.15 | 0.961 | K 52% |
| 13 | 2.56 to 5.16 | 2.26 | 0.80 | 0.959 | K 51% |
| 14 | 2.67 to 5.35 | 1.90 | 0.71 | 0.957 | K 50% |
| 15 | 2.87 to 5.46 | 1.99 | 1.57 | 0.955 | K 53% |
| 16 | 3.05 to 5.49 | 2.14 | 0.98 | 0.952 | Ti 42% |
| 17 | 3.12 to 5.96 | 1.70 | 0.58 | 0.948 | K 45% |
| 18 | 3.17 to 6.22 | 1.79 | 0.87 | 0.945 | Ti 39% |
| 19 | 3.29 to 6.27 | 1.53 | 0.76 | 0.942 | Ti 34% |
| 20 | 3.40 to 6.55 | 1.51 | 0.97 | 0.938 | Ti 33% |
| 21 | 3.49 to 6.69 | 1.11 | 0.67 | 0.935 | Ti 35% |
| 22 | 3.67 to 6.92 | 1.33 | 0.70 | 0.932 | Ti 33% |
| 23 | 3.95 to 7.24 | 1.16 | 0.69 | 0.927 | Ti 36% |
| 24 | 4.72 to 7.52 | 1.24 | 0.71 | 0.922 | Ti 36% |
| 25 | 4.90 to 7.60 | 1.21 | 0.74 | 0.919 | Ti 36% |
| 26 | 4.98 to 7.72 | 1.18 | 0.71 | 0.915 | Ti 36% |
| 27 | 5.02 to 7.82 | 1.40 | 0.86 | 0.911 | Ti 39% |
| 28 | 5.08 to 8.27 | 1.23 | 0.68 | 0.906 | Ti 40% |
| 29 | 5.13 to 8.37 | 1.04 | 0.61 | 0.902 | Ti 30% |
| 30 | 5.35 to 8.48 | 0.91 | 0.53 | 0.898 | Al 30% |
| 31 | 5.46 to 8.54 | 0.99 | 0.56 | 0.894 | Al 28% |
| 32 | 5.81 to 8.85 | 0.94 | 0.61 | 0.890 | Al 30% |
| 33 | 5.98 to 8.90 | 0.94 | 0.51 | 0.886 | Al 28% |
| 34 | 6.58 to 9.06 | 0.88 | 0.51 | 0.881 | Al 28% |
| 35 | 6.60 to 9.20 | 0.70 | 0.52 | 0.877 | Al 32% |
| 36 | 6.92 to 9.27 | 0.73 | 0.53 | 0.872 | Ti 25% |
| 37 | 6.96 to 9.34 | 0.68 | 0.38 | 0.867 | Al 35% |
| 38 | 7.04 to 9.46 | 0.64 | 0.44 | 0.862 | Al 35% |
| 39 | 7.12 to 9.60 | 0.47 | 0.36 | 0.858 | Al 42% |
| 40 | 7.37 to 9.81 | 0.63 | 0.39 | 0.852 | Al 35% |
| 41 | 7.41 to 10.06 | 0.63 | 0.28 | 0.847 | Al 41% |
| 42 | 7.51 to 10.19 | 0.67 | 0.28 | 0.841 | Al 37% |
| 43 | 7.76 to 10.33 | 0.65 | 0.29 | 0.836 | Al 40% |
| 44 | 7.94 to 10.65 | 0.56 | 0.28 | 0.829 | Al 46% |
| 45 | 8.04 to 11.04 | 0.51 | 0.32 | 0.822 | Al 47% |
| 46 | 8.27 to 11.20 | 0.55 | 0.33 | 0.814 | Al 44% |
| 47 | 8.65 to 11.21 | 0.66 | 0.23 | 0.805 | Al 40% |
| 48 | 9.14 to 11.34 | 0.60 | 0.21 | 0.799 | Al 44% |
| 49 | 9.54 to 11.71 | 0.69 | 0.20 | 0.792 | Al 37% |
| 50 | 9.62 to 11.95 | 0.76 | 0.22 | 0.785 | N 37% |
| 51 | 9.84 to 12.11 | 0.77 | 0.30 | 0.775 | Al 40% |
| 52 | 10.14 to 12.22 | 0.71 | 0.31 | 0.765 | Al 43% |
| 53 | 10.48 to 12.34 | 0.87 | 0.25 | 0.759 | Al 37% |
| 54 | 10.76 to 12.50 | 0.94 | 0.28 | 0.752 | Al 39% |
| 55 | 10.94 to 12.98 | 0.99 | 0.28 | 0.743 | N 50% |
| 56 | 11.05 to 13.03 | 0.92 | 0.25 | 0.736 | N 48% |
| 57 | 11.33 to 13.29 | 0.88 | 0.18 | 0.728 | N 56% |
| 58 | 11.70 to 13.35 | 0.92 | 0.19 | 0.719 | N 59% |
| 59 | 11.84 to 13.50 | 0.92 | 0.21 | 0.712 | N 54% |
| 60 | 12.32 to 13.63 | 1.03 | 0.22 | 0.704 | N 62% |
| 61 | 12.54 to 14.12 | 1.03 | 0.24 | 0.696 | N 47% |
| 62 | 12.72 to 14.34 | 0.98 | 0.19 | 0.687 | N 66% |
| 63 | 12.95 to 14.57 | 1.08 | 0.24 | 0.679 | N 53% |
| 64 | 13.28 to 14.96 | 1.00 | 0.22 | 0.670 | N 55% |
| 65 | 13.69 to 15.62 | 0.94 | 0.16 | 0.661 | N 58% |
| 66 | 13.93 to 15.72 | 0.91 | 0.13 | 0.654 | N 68% |
| 67 | 14.08 to 15.79 | 0.89 | 0.14 | 0.646 | N 56% |
| 68 | 14.17 to 15.94 | 0.87 | 0.12 | 0.637 | N 60% |
| 69 | 14.41 to 16.29 | 0.83 | 0.11 | 0.630 | N 47% |
| 70 | 14.51 to 16.32 | 0.78 | 0.15 | 0.618 | Al 50% |
| 71 | 14.61 to 16.53 | 0.89 | 0.12 | 0.610 | N 52% |
| 72 | 14.75 to 16.67 | 0.81 | 0.08 | 0.604 | Al 55% |
| 73 | 15.49 to 16.75 | 0.84 | 0.12 | 0.590 | Al 50% |
| 74 | 15.93 to 17.00 | 0.89 | 0.09 | 0.581 | Al 50% |
| 75 | 16.29 to 17.31 | 0.88 | 0.16 | 0.572 | N 57% |
| 76 | 16.38 to 17.74 | 0.82 | 0.12 | 0.561 | N 62% |
| 77 | 17.52 to 18.13 | 0.84 | 0.29 | 0.527 | N 84% |
| 78 | 17.70 to 18.30 | 0.81 | 0.22 | 0.517 | N 86% |
| 79 | 17.88 to 18.67 | 0.86 | 0.28 | 0.512 | N 85% |
| 80 | 18.42 to 19.55 | 1.18 | 0.23 | 0.488 | N 78% |
| 81 | 18.87 to 19.76 | 1.10 | 0.10 | 0.477 | N 75% |
| 82 | 19.50 to 19.83 | 1.12 | 0.09 | 0.466 | N 74% |
| 83 | 19.57 to 19.94 | 1.12 | 0.13 | 0.462 | N 76% |
| 84 | 19.70 to 20.06 | 1.13 | 0.13 | 0.459 | N 76% |
| 85 | 19.76 to 20.12 | 1.17 | 0.19 | 0.457 | N 77% |
| 86 | 19.80 to 20.16 | 1.15 | 0.20 | 0.454 | N 78% |
| 87 | 19.83 to 20.48 | 1.17 | 0.23 | 0.450 | N 78% |
| 88 | 19.86 to 20.62 | 1.15 | 0.24 | 0.447 | N 79% |
| 89 | 19.95 to 20.71 | 1.02 | 0.18 | 0.443 | N 79% |
| 90 | 20.10 to 20.80 | 0.94 | 0.11 | 0.439 | N 81% |
| 91 | 20.13 to 20.85 | 0.90 | 0.15 | 0.436 | N 82% |
| 92 | 20.27 to 20.92 | 0.90 | 0.12 | 0.432 | N 81% |
| 93 | 20.51 to 21.06 | 0.92 | 0.12 | 0.427 | N 80% |
| 94 | 20.60 to 21.27 | 0.88 | 0.09 | 0.422 | N 80% |
| 95 | 20.84 to 21.33 | 0.77 | 0.10 | 0.416 | N 83% |
| 96 | 21.05 to 21.35 | 0.78 | 0.12 | 0.413 | N 83% |
| 97 | 21.16 to 21.68 | 0.99 | 0.16 | 0.407 | N 83% |
| 98 | 21.25 to 21.81 | 0.91 | 0.16 | 0.400 | N 86% |
| 99 | 21.56 to 22.56 | 0.83 | 0.18 | 0.394 | N 89% |
| 100 | 21.68 to 23.06 | 0.82 | 0.19 | 0.382 | N 90% |
| 101 | 21.89 to 23.76 | 0.97 | 0.20 | 0.374 | N 87% |
| 102 | 22.11 to 23.83 | 0.84 | 0.17 | 0.366 | N 87% |
| 103 | 22.22 to 24.37 | 0.74 | 0.09 | 0.354 | N 86% |
| 104 | 22.48 to 25.03 | 0.79 | 0.08 | 0.339 | N 83% |
| 105 | 22.68 to 25.20 | 0.87 | 0.08 | 0.331 | N 85% |
| 106 | 22.83 to 25.42 | 0.77 | 0.11 | 0.322 | N 81% |
| 107 | 23.41 to 26.37 | 0.77 | 0.10 | 0.300 | N 76% |
| 108 | 24.48 to 27.28 | 0.74 | 0.02 | 0.276 | N 80% |

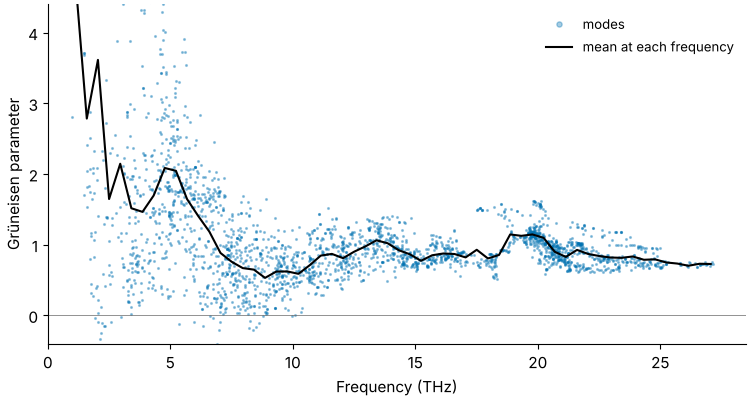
The volume Grüneisen parameters of 2,500 modes of ordering F2-1 picked at random from the mesh, of which 22 lie outside the plot. A positive one softens as the crystal swells. Modes with a negative one hold 1.4% of the heat capacity at 300 K.

#### Expansion to first order

Warming at a fixed cell builds up a thermal pressure, positive in compression, whose slope with temperature is Σ c·γᵢ/V over the modes, where c is a mode's heat capacity. Letting the cell yield turns that into α = S·Σ c·γ/V. At 300 K, Cv = 2.1141 k per atom and V = 13.735 Å³ per atom, so Cv/V = 2.1252 MPa/K.

| Direction | γ, weighted by heat capacity | Thermal pressure's slope (MPa/K) | α (10⁻⁶/K) |
| --- | --- | --- | --- |
| xx | 1.627 | 3.457 | 9.03 |
| yy | 1.557 | 3.309 | 7.46 |
| zz | 1.107 | 2.352 | 11.58 |
| yz | 0.014 | 0.030 | −0.02 |
| xz | 0.000 | 0.000 | 0.00 |
| xy | 0.000 | 0.000 | 0.00 |

The first three add up to a volume coefficient of 28.1×10⁻⁶/K, and the shears are engineering strains. The tensor's principal values are 7.5, 9.0, 11.6×10⁻⁶/K. Zero-point motion alone swells the static cell by 0.77% in volume. The heat capacity at constant pressure adds T·V·α·C·α, which is 0.0248 k per atom at 300 K.

| T (K) | γ = αBV/Cv | α along a (10⁻⁶/K) | along b | along c | α volume | Volume over the static one (%) | Cp (J/(K mol of atoms)) |
| --- | --- | --- | --- | --- | --- | --- | --- |
| 30 | 7.604 | 4.35 | −0.01 | 2.15 | 6.48 | 0.785 | 0.710 |
| 40 | 4.919 | 4.50 | 0.55 | 2.93 | 7.97 | 0.793 | 1.351 |
| 50 | 3.765 | 4.69 | 1.12 | 3.71 | 9.52 | 0.801 | 2.109 |
| 75 | 2.600 | 5.25 | 2.35 | 5.48 | 13.08 | 0.830 | 4.196 |
| 100 | 2.122 | 5.79 | 3.29 | 6.87 | 15.95 | 0.866 | 6.278 |
| 125 | 1.857 | 6.30 | 4.07 | 7.94 | 18.32 | 0.909 | 8.246 |
| 150 | 1.689 | 6.80 | 4.74 | 8.79 | 20.34 | 0.957 | 10.076 |
| 200 | 1.494 | 7.70 | 5.89 | 10.06 | 23.66 | 1.068 | 13.273 |
| 250 | 1.390 | 8.45 | 6.78 | 10.94 | 26.18 | 1.193 | 15.820 |
| 300 | 1.329 | 9.03 | 7.46 | 11.57 | 28.07 | 1.329 | 17.784 |
| 350 | 1.290 | 9.48 | 7.97 | 12.02 | 29.48 | 1.473 | 19.282 |
| 400 | 1.264 | 9.82 | 8.36 | 12.35 | 30.54 | 1.623 | 20.432 |
| 450 | 1.246 | 10.08 | 8.66 | 12.60 | 31.35 | 1.778 | 21.325 |
| 500 | 1.233 | 10.29 | 8.89 | 12.80 | 31.98 | 1.936 | 22.030 |
| 600 | 1.216 | 10.58 | 9.21 | 13.06 | 32.86 | 2.260 | 23.059 |
| 700 | 1.205 | 10.76 | 9.42 | 13.24 | 33.43 | 2.592 | 23.769 |
| 800 | 1.198 | 10.89 | 9.56 | 13.35 | 33.81 | 2.928 | 24.288 |
| 900 | 1.193 | 10.98 | 9.66 | 13.43 | 34.09 | 3.268 | 24.688 |
| 1000 | 1.190 | 11.05 | 9.74 | 13.49 | 34.29 | 3.610 | 25.011 |

Under 30 K the mesh is too coarse for the few modes that count.

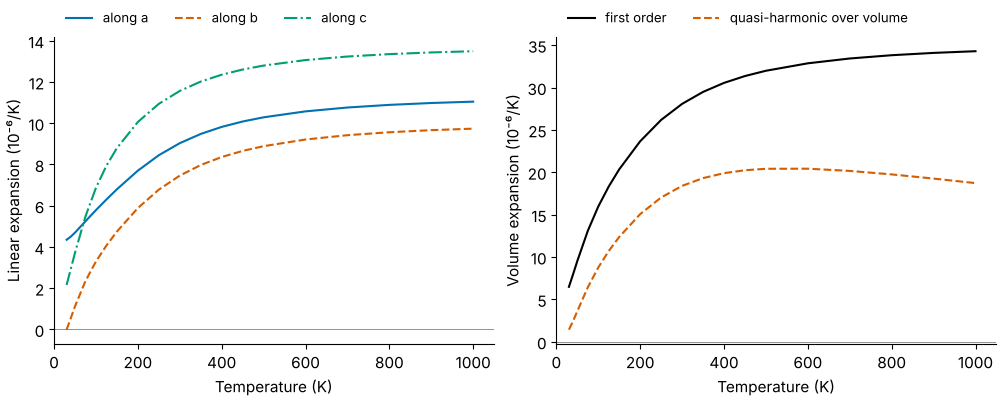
The coefficients of thermal expansion of ordering F2-1, along the conventional cell's axes to first order (left) and of its volume (right). The quasi-harmonic curve ends where its least free energy leaves the volumes in the fit, or at 1,000 K.

#### The quasi-harmonic approximation over volume

At each of these volumes the cell's shape and the atoms were relaxed in the static potential, and the phonons were calculated again. Energies are in meV per atom, the static one being measured from the static minimum.

| Change (%) | Volume (Å³/atom) | Static energy | Static pressure (GPa) | Lowest mode (THz) | Mean (THz) | Phonons' free energy at 0 K | 300 K | 600 K | 900 K | In the fit |
| --- | --- | --- | --- | --- | --- | --- | --- | --- | --- | --- |
| −3.5 | 13.254 | 5.69 | 3.926 | 2.98i | 12.951 | 80.35 | 59.07 | −13.66 | −121.94 | no |
| −2.0 | 13.460 | 1.80 | 2.147 | 3.23i | 12.779 | 79.29 | 57.55 | −16.10 | −125.40 | yes |
| −1.0 | 13.597 | 0.44 | 1.040 | 3.37i | 12.667 | 78.60 | 56.51 | −17.81 | −127.84 | yes |
| 0.0 | 13.735 | 0.00 | 0.000 | 3.48i | 12.557 | 77.92 | 55.51 | −19.43 | −130.14 | yes |
| 1.0 | 13.872 | 0.43 | −0.972 | 3.56i | 12.451 | 77.26 | 54.50 | −21.09 | −132.50 | yes |
| 2.0 | 14.009 | 1.64 | −1.846 | 3.66i | 12.360 | 76.70 | 53.71 | −22.37 | −134.33 | yes |
| 3.5 | 14.215 | 4.78 | −3.015 | 3.76i | 12.238 | 75.95 | 52.63 | −24.12 | −136.81 | yes |
| 5.0 | 14.421 | 9.33 | −4.038 | 3.81i | 12.124 | 75.25 | 51.58 | −25.82 | −139.23 | no |
| 7.0 | 14.696 | 17.26 | −5.166 | 3.80i | 11.988 | 74.40 | 50.23 | −28.07 | −142.44 | no |
| 9.5 | 15.039 | 25.58 | −2.012 | 4.18i | 12.294 | 76.32 | 52.59 | −24.28 | −136.94 | no |

Modes that are imaginary or under 0.1 THz are left out of the sums, and take their entropy with them. So the fit uses the longest run of volumes round the static one in which a real lowest mode keeps a third of its frequency, the share that is left out changes by under 0.05%, the cell relaxed, and the results lie on smooth curves.

The static energy is fitted by a third-order Birch–Murnaghan curve, which gives the calculated pressures within 0.03 GPa, and the phonons' free energy by a parabola, which misses it at 300 K by at most 0.047 meV per atom. Their sum F is least at the equilibrium volume. There B = V·∂²F/∂V², α = (∂s/∂V)/B with s the entropy, and Cp = Cv + T·V·B·α².

| T (K) | Volume (Å³/atom) | B (GPa) | α volume (10⁻⁶/K) | The same to first order | Cp (J/(K mol of atoms)) |
| --- | --- | --- | --- | --- | --- |
| 0 | 13.8346 | 100.3 | 0.0 | 0.0 | 0.000 |
| 50 | 13.8355 | 100.4 | 3.6 | 9.5 | 2.147 |
| 75 | 13.8372 | 100.5 | 6.4 | 13.1 | 4.242 |
| 100 | 13.8399 | 100.7 | 8.8 | 16.0 | 6.323 |
| 125 | 13.8433 | 100.8 | 10.7 | 18.3 | 8.288 |
| 150 | 13.8472 | 101.0 | 12.4 | 20.3 | 10.114 |
| 200 | 13.8567 | 101.4 | 15.1 | 23.7 | 13.293 |
| 250 | 13.8680 | 101.7 | 17.0 | 26.2 | 15.814 |
| 300 | 13.8803 | 102.1 | 18.4 | 28.1 | 17.743 |
| 350 | 13.8933 | 102.5 | 19.3 | 29.5 | 19.202 |
| 400 | 13.9069 | 103.0 | 19.9 | 30.5 | 20.309 |
| 450 | 13.9209 | 103.4 | 20.2 | 31.4 | 21.159 |
| 500 | 13.9351 | 103.9 | 20.4 | 32.0 | 21.819 |
| 600 | 13.9636 | 104.9 | 20.4 | 32.9 | 22.757 |
| 700 | 13.9921 | 105.9 | 20.2 | 33.4 | 23.372 |
| 800 | 14.0200 | 107.1 | 19.7 | 33.8 | 23.795 |
| 900 | 14.0474 | 108.3 | 19.3 | 34.1 | 24.097 |
| 1000 | 14.0740 | 109.5 | 18.7 | 34.3 | 24.320 |

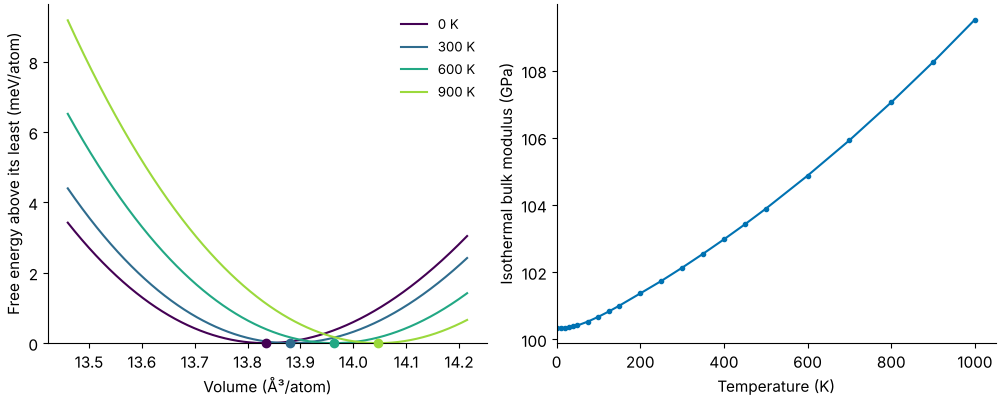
The fitted quasi-harmonic free energy of ordering F2-1 against volume, each curve measured from its own lowest value, with a dot on each minimum that lies inside the range (left). The bulk modulus is the curvature at the minimum (right).

#### Error bars

The first-order calculation was repeated with a supercell of 1512 atoms, a mesh of 14×8×2 and strains of ±1.0%. Its lowest mode is 3.27i THz. At 300 K the two runs give the following.

| Run | α along a (10⁻⁶/K) | along b | along c | α volume | γ = αBV/Cv | Static B (GPa) | Cp (J/(K mol of atoms)) | Entropy (J/(K mol of atoms)) |
| --- | --- | --- | --- | --- | --- | --- | --- | --- |
| Main | 9.03 | 7.46 | 11.57 | 28.07 | 1.33 | 100.60 | 17.78 | 16.51 |
| Repeated | 3.39 | 7.41 | 11.56 | 22.44 | 1.06 | 99.99 | 17.71 | 16.51 |

The fit over volume was repeated without an outer volume.

| Fit | B (GPa) | α volume (10⁻⁶/K) |
| --- | --- | --- |
| All volumes | 102.13 | 18.39 |
| Without the smallest | 104.18 | 18.23 |
| Without the largest | 101.07 | 19.07 |

| Value | Source | Arithmetic | Change |
| --- | --- | --- | --- |
| Volume expansion, first order (10⁻⁶/K) | supercell, mesh and strain | 22.44 − 28.07 | −5.63 |
| Volume expansion, first order (10⁻⁶/K) | the two theories | 18.39 − 28.07 | −9.68 |
| Volume expansion, quasi-harmonic over volume (10⁻⁶/K) | the two theories | 28.07 − 18.39 | 9.68 |
| Volume expansion, quasi-harmonic over volume (10⁻⁶/K) | the fit's range | 19.07 − 18.39 | 0.68 |
| Grüneisen parameter, αBV/Cv | supercell, mesh and strain | 1.06 − 1.33 | −0.27 |
| Grüneisen parameter, αBV/Cv | the two theories | −9.68 × 0.0473, which is BV/Cv in 10⁶ K | −0.46 |
| Cp (J/(K mol of atoms)) | supercell, mesh and strain | 17.71 − 17.78 | −0.07 |
| Cp (J/(K mol of atoms)) | the expansion's bar | 2 × 11.20/28.07 × 0.21, which is Cp − Cv | 0.17 |
| Vibrational entropy (J/(K mol of atoms)) | supercell, mesh and strain | 16.51 − 16.51 | 0.00 |
| Static bulk modulus (GPa) | supercell, mesh and strain | 99.99 − 100.60 | −0.61 |
| Bulk modulus, quasi-harmonic over volume (GPa) | the fit's range | 104.18 − 102.13 | 2.05 |

A value's bar is the root of the sum of the squares of its changes, and at least one in the last place that is printed.

### Ordering F2-2

The ordering (Pm, 36 atoms) was taken from DFT and relaxed again in the learned potential, since phonons need a structure at rest in the forces that are used. Its volume went from 13.629 to 13.615 Å³ per atom, a change of −0.1%, and the furthest that an atom moved within the cell was 0.022 Å. The conventional cell is then a = 5.282, b = 3.124 and c = 29.719 Å, with α = 90.0°, β = 91.7° and γ = 90.0°.

The force constants come from moving each of the 36 atoms of the primitive cell by ±0.02 Å along three axes, in a supercell of 3024 atoms whose shortest repeat is 37.5 Å. On a mesh of 20×12×2 wave vectors, which avoids Γ, the frequencies reach 27.24 THz and average 12.56 THz. As interpolated, the lowest is imaginary, at 2.84i THz, and the 0.05% of the modes that are imaginary or under 0.1 THz are left out of every sum.

The softest interpolated modes were calculated again in supercells that hold their wave vectors, which are given in the conventional cell's reciprocal axes.

| q | Atoms in the supercell | Lowest mode as interpolated (THz) | Calculated directly (THz) |
| --- | --- | --- | --- |
| (−1/22, −1/11, −3/11) | 792 | 3.03i | 3.00i |
| (0, 1/8, 0) | 288 | 1.82i | 2.79i |

The mesh's modes are spread as follows, per atom of the crystal. Each mode is divided among the elements by their shares of its kinetic energy.

| Frequency (THz) | All | N | Al | S | K | Ti |
| --- | --- | --- | --- | --- | --- | --- |
| 0.00 to 0.91 | 0.0030 | 0.0004 | 0.0003 | 0.0001 | 0.0012 | 0.0010 |
| 0.91 to 1.82 | 0.0363 | 0.0018 | 0.0017 | 0.0035 | 0.0253 | 0.0041 |
| 1.82 to 2.72 | 0.0838 | 0.0042 | 0.0027 | 0.0061 | 0.0543 | 0.0165 |
| 2.72 to 3.63 | 0.1056 | 0.0072 | 0.0046 | 0.0097 | 0.0545 | 0.0295 |
| 3.63 to 4.54 | 0.1223 | 0.0092 | 0.0075 | 0.0155 | 0.0539 | 0.0363 |
| 4.54 to 5.45 | 0.1932 | 0.0149 | 0.0118 | 0.0180 | 0.0758 | 0.0726 |
| 5.45 to 6.36 | 0.1297 | 0.0187 | 0.0201 | 0.0182 | 0.0349 | 0.0378 |
| 6.36 to 7.27 | 0.1574 | 0.0284 | 0.0348 | 0.0287 | 0.0215 | 0.0440 |
| 7.27 to 8.17 | 0.1720 | 0.0407 | 0.0554 | 0.0128 | 0.0071 | 0.0559 |
| 8.17 to 9.08 | 0.1277 | 0.0320 | 0.0457 | 0.0166 | 0.0022 | 0.0312 |
| 9.08 to 9.99 | 0.1384 | 0.0393 | 0.0503 | 0.0160 | 0.0011 | 0.0317 |
| 9.99 to 10.90 | 0.1299 | 0.0417 | 0.0478 | 0.0165 | 0.0009 | 0.0230 |
| 10.90 to 11.81 | 0.0933 | 0.0387 | 0.0382 | 0.0022 | 0.0002 | 0.0140 |
| 11.81 to 12.71 | 0.1222 | 0.0592 | 0.0440 | 0.0010 | 0.0001 | 0.0178 |
| 12.71 to 13.62 | 0.1181 | 0.0743 | 0.0286 | 0.0005 | 0.0001 | 0.0145 |
| 13.62 to 14.53 | 0.1192 | 0.0775 | 0.0303 | 0.0002 | 0.0001 | 0.0111 |
| 14.53 to 15.44 | 0.0854 | 0.0415 | 0.0366 | 0.0002 | 0.0000 | 0.0070 |
| 15.44 to 16.35 | 0.1019 | 0.0464 | 0.0437 | 0.0001 | 0.0000 | 0.0116 |
| 16.35 to 17.26 | 0.0843 | 0.0443 | 0.0312 | 0.0001 | 0.0000 | 0.0086 |
| 17.26 to 18.16 | 0.0579 | 0.0487 | 0.0046 | 0.0001 | 0.0000 | 0.0045 |
| 18.16 to 19.07 | 0.0426 | 0.0338 | 0.0049 | 0.0000 | 0.0000 | 0.0038 |
| 19.07 to 19.98 | 0.1082 | 0.0821 | 0.0221 | 0.0000 | 0.0000 | 0.0040 |
| 19.98 to 20.89 | 0.2462 | 0.1953 | 0.0445 | 0.0000 | 0.0000 | 0.0063 |
| 20.89 to 21.80 | 0.1440 | 0.1200 | 0.0214 | 0.0000 | 0.0000 | 0.0025 |
| 21.80 to 22.70 | 0.0900 | 0.0801 | 0.0086 | 0.0001 | 0.0000 | 0.0013 |
| 22.70 to 23.61 | 0.0595 | 0.0516 | 0.0060 | 0.0001 | 0.0000 | 0.0018 |
| 23.61 to 24.52 | 0.0491 | 0.0405 | 0.0063 | 0.0000 | 0.0000 | 0.0022 |
| 24.52 to 25.43 | 0.0391 | 0.0316 | 0.0056 | 0.0000 | 0.0000 | 0.0019 |
| 25.43 to 26.34 | 0.0236 | 0.0178 | 0.0047 | 0.0000 | 0.0000 | 0.0011 |
| 26.34 to 27.25 | 0.0148 | 0.0110 | 0.0026 | 0.0000 | 0.0000 | 0.0012 |

#### Heat capacity and entropy

With x = hν/kT, a mode adds k·x²eˣ/(eˣ − 1)² to the heat capacity, k[x/(eˣ − 1) − ln(1 − e⁻ˣ)] to the entropy, and hν/2 + kT ln(1 − e⁻ˣ) to the free energy. These are averaged over the mesh, and given per atom. The mean square frequency is 202.79 THz², which corresponds to a Debye temperature of (h/k)·√(5⟨ν²⟩/3) = 882 K.

| T (K) | Free energy (meV) | Energy (meV) | Entropy (k) | Cv (k) | Cv (J/(g K)) |
| --- | --- | --- | --- | --- | --- |
| 0 | 77.92 | 77.92 | 0.0000 | 0.0000 | 0.0000 |
| 30 | 77.90 | 77.98 | 0.0326 | 0.0869 | 0.0275 |
| 40 | 77.86 | 78.09 | 0.0676 | 0.1626 | 0.0514 |
| 50 | 77.78 | 78.27 | 0.1133 | 0.2520 | 0.0796 |
| 75 | 77.38 | 79.07 | 0.2619 | 0.5008 | 0.1582 |
| 100 | 76.63 | 80.43 | 0.4405 | 0.7514 | 0.2373 |
| 125 | 75.47 | 82.30 | 0.6339 | 0.9885 | 0.3122 |
| 150 | 73.89 | 84.67 | 0.8339 | 1.2082 | 0.3816 |
| 200 | 69.43 | 90.73 | 1.2355 | 1.5890 | 0.5019 |
| 250 | 63.27 | 98.25 | 1.6238 | 1.8894 | 0.5968 |
| 300 | 55.47 | 106.91 | 1.9895 | 2.1186 | 0.6691 |
| 350 | 46.16 | 116.42 | 2.3297 | 2.2914 | 0.7237 |
| 400 | 35.43 | 126.59 | 2.6446 | 2.4221 | 0.7650 |
| 450 | 23.40 | 137.25 | 2.9359 | 2.5220 | 0.7966 |
| 500 | 10.16 | 148.29 | 3.2058 | 2.5993 | 0.8210 |
| 600 | −19.60 | 171.20 | 3.6901 | 2.7084 | 0.8554 |
| 700 | −53.26 | 194.86 | 4.1133 | 2.7793 | 0.8778 |
| 800 | −90.35 | 219.03 | 4.4878 | 2.8275 | 0.8930 |
| 900 | −130.49 | 243.55 | 4.8229 | 2.8616 | 0.9038 |
| 1000 | −173.38 | 268.32 | 5.1257 | 2.8866 | 0.9117 |

#### Stiffness

The cell was strained by ±0.6% in each of the six Voigt directions, with shears as engineering strains, and its atoms were relaxed each time. x, y and z are the Cartesian axes in which the conventional cell's unit vectors are a = (0.000, 1.000, 0.000), b = (1.000, 0.000, 0.000), c = (0.000, −0.029, −1.000). Stresses are in GPa, and positive in tension.

| Strain | xx | yy | zz | yz | xz | xy | Energy (meV/atom) | Largest shift (Å) |
| --- | --- | --- | --- | --- | --- | --- | --- | --- |
| +xx | 1.616 | 0.567 | 0.181 | −0.008 | 0.000 | 0.000 | 0.418 | 0.019 |
| −xx | −1.674 | −0.587 | −0.190 | 0.008 | 0.000 | 0.000 | 0.428 | 0.020 |
| +yy | 0.565 | 1.659 | 0.196 | −0.008 | 0.000 | 0.000 | 0.429 | 0.013 |
| −yy | −0.589 | −1.700 | −0.202 | 0.010 | 0.000 | 0.000 | 0.436 | 0.013 |
| +zz | 0.176 | 0.191 | 0.880 | −0.008 | 0.000 | 0.000 | 0.231 | 0.032 |
| −zz | −0.194 | −0.207 | −0.936 | 0.009 | 0.000 | 0.000 | 0.236 | 0.031 |
| +yz | −0.007 | −0.007 | −0.007 | 0.138 | 0.000 | 0.000 | 0.039 | 0.038 |
| −yz | 0.008 | 0.011 | 0.009 | −0.140 | 0.000 | 0.000 | 0.040 | 0.037 |
| +xz | −0.002 | −0.002 | −0.009 | 0.001 | 0.177 | −0.037 | 0.049 | 0.036 |
| −xz | −0.002 | −0.002 | −0.009 | 0.001 | −0.177 | 0.037 | 0.049 | 0.036 |
| +xy | −0.014 | −0.016 | −0.006 | 0.000 | −0.027 | 0.418 | 0.101 | 0.046 |
| −xy | −0.014 | −0.016 | −0.006 | 0.000 | 0.027 | −0.418 | 0.101 | 0.046 |

Each column of the stiffness is the difference between two such stresses over 0.012. So C₁₁ = (1.616 − (−1.674))/0.012 = 274.1 GPa. Making the matrix symmetric and giving it the relaxed structure's symmetry changes no entry by more than 0.9 GPa.

| C (GPa) | xx | yy | zz | yz | xz | xy |
| --- | --- | --- | --- | --- | --- | --- |
| xx | 274.1 | 96.2 | 30.9 | −1.3 | 0.0 | 0.0 |
| yy | 96.2 | 279.9 | 33.1 | −1.5 | 0.0 | 0.0 |
| zz | 30.9 | 33.1 | 151.3 | −1.4 | 0.0 | 0.0 |
| yz | −1.3 | −1.5 | −1.4 | 23.2 | 0.0 | 0.0 |
| xz | 0.0 | 0.0 | 0.0 | 0.0 | 29.5 | −5.3 |
| xy | 0.0 | 0.0 | 0.0 | 0.0 | −5.3 | 69.6 |

Its least eigenvalue is 23.2 GPa, so it resists every strain. Its inverse is the compliance S, and one over the sum of S's upper left nine entries is the static bulk modulus under even pressure, 99.2 GPa.

#### Grüneisen parameters

The force constants were calculated again in each of the twelve strained cells. A mode with eigenvector e and angular frequency ω then has γᵢ = −⟨e|∂D/∂εᵢ|e⟩/(2ω²) = −∂ln ω/∂εᵢ, where D is the dynamical matrix, and its volume parameter is the mean of γ along x, y and z. The optical modes at Γ are these. Each tensor is given the relaxed structure's symmetry, since a supercell can have less. Modes within 0.005 THz share their mean. No separate long-range electric term is added to the phonons, so the splitting of longitudinal from transverse optical modes is missing at Γ and rough near it.

| Mode | THz | Mostly | γ xx | γ yy | γ zz | γ volume |
| --- | --- | --- | --- | --- | --- | --- |
| 4 | 0.72 | Ti 25% | −0.69 | −1.27 | −2.33 | −1.43 |
| 5 | 0.83 | Ti 30% | 6.02 | 4.80 | 8.03 | 6.28 |
| 6 | 1.39 | Ti 64% | 12.86 | 13.65 | 7.15 | 11.22 |
| 7 | 1.44 | Ti 41% | −0.12 | −1.12 | −0.54 | −0.59 |
| 8 | 1.50 | Ti 50% | 4.45 | 4.71 | 2.21 | 3.79 |
| 9 | 1.86 | K 36% | 1.37 | 1.86 | 4.22 | 2.49 |
| 10 | 1.86 | K 51% | 1.37 | 1.86 | 4.22 | 2.49 |
| 11 | 2.12 | Ti 90% | 45.24 | 41.87 | 9.26 | 32.12 |
| 12 | 2.39 | K 69% | 0.15 | 0.88 | 1.51 | 0.85 |
| 13 | 2.45 | K 57% | −0.53 | 0.50 | −0.08 | −0.04 |
| 14 | 2.55 | K 51% | 1.03 | 2.63 | 2.14 | 1.93 |
| 15 | 2.72 | K 40% | −2.46 | 1.13 | −2.25 | −1.20 |
| 16 | 2.85 | K 94% | 0.82 | 2.84 | 5.20 | 2.95 |
| 17 | 2.98 | K 38% | −0.53 | 1.18 | −1.62 | −0.32 |
| 18 | 3.14 | K 74% | 2.08 | 1.79 | 5.91 | 3.26 |
| 19 | 3.15 | K 46% | −0.26 | 2.86 | 1.18 | 1.26 |
| 20 | 3.28 | Ti 38% | 0.42 | 1.03 | 1.58 | 1.01 |
| 21 | 3.35 | Al 34% | 1.18 | 0.68 | 1.99 | 1.29 |
| 22 | 3.44 | Al 42% | −0.78 | 0.40 | 0.67 | 0.10 |
| 23 | 4.23 | K 66% | 0.16 | 0.22 | 1.72 | 0.70 |
| 24 | 4.89 | Ti 94% | 1.71 | 4.14 | 1.22 | 2.35 |
| 25 | 5.02 | S 44% | 1.72 | 2.34 | 2.00 | 2.02 |
| 26 | 5.04 | S 28% | 2.72 | 1.99 | 1.82 | 2.17 |
| 27 | 5.11 | K 72% | 0.84 | 0.67 | 1.49 | 1.00 |
| 28 | 5.13 | Ti 95% | 5.01 | 5.13 | 0.73 | 3.62 |
| 29 | 5.29 | Al 58% | −0.54 | −0.95 | 0.35 | −0.38 |
| 30 | 5.56 | K 56% | 1.65 | 1.39 | 4.62 | 2.55 |
| 31 | 5.84 | N 58% | 4.23 | 1.18 | 0.62 | 2.01 |
| 32 | 5.93 | K 60% | 1.49 | 1.41 | 4.24 | 2.38 |
| 33 | 6.23 | S 63% | 0.48 | 1.68 | 2.63 | 1.60 |
| 34 | 6.69 | Al 65% | −0.52 | −0.87 | 0.26 | −0.38 |
| 35 | 6.79 | K 49% | 1.30 | 3.74 | 0.90 | 1.98 |
| 36 | 6.85 | Al 63% | −1.13 | 0.05 | 0.24 | −0.28 |
| 37 | 7.14 | Ti 33% | 1.23 | 1.88 | 1.82 | 1.65 |
| 38 | 7.30 | Al 61% | −1.23 | 1.48 | −0.14 | 0.04 |
| 39 | 7.31 | S 32% | 0.77 | 1.33 | 1.79 | 1.30 |
| 40 | 7.45 | Ti 70% | 0.33 | 1.45 | 1.14 | 0.97 |
| 41 | 7.48 | Ti 32% | −0.11 | 0.71 | 1.36 | 0.65 |
| 42 | 7.55 | N 60% | −1.79 | 4.72 | 0.46 | 1.13 |
| 43 | 7.70 | S 53% | 1.25 | 3.01 | 1.17 | 1.81 |
| 44 | 7.93 | Al 40% | 0.65 | 0.16 | 1.17 | 0.66 |
| 45 | 8.10 | Al 66% | −1.00 | 1.25 | −0.03 | 0.07 |
| 46 | 8.38 | Al 63% | 0.39 | 0.04 | 0.07 | 0.16 |
| 47 | 8.63 | Al 41% | 0.32 | 2.55 | 0.16 | 1.01 |
| 48 | 9.28 | Al 73% | −0.86 | 0.88 | 0.10 | 0.04 |
| 49 | 9.68 | Ti 43% | 0.77 | 0.94 | 0.75 | 0.82 |
| 50 | 9.85 | S 42% | 0.43 | −0.16 | 1.79 | 0.69 |
| 51 | 9.88 | Ti 39% | 0.62 | 1.87 | 0.48 | 0.99 |
| 52 | 10.30 | Al 79% | −0.72 | 0.72 | 0.14 | 0.05 |
| 53 | 10.39 | S 55% | 0.71 | 0.18 | 2.97 | 1.29 |
| 54 | 10.78 | Al 42% | 0.47 | 0.97 | 0.37 | 0.60 |
| 55 | 11.80 | N 95% | −0.54 | 0.57 | 0.82 | 0.28 |
| 56 | 11.98 | Al 49% | 0.40 | 0.56 | 0.40 | 0.45 |
| 57 | 12.02 | N 65% | 0.79 | 1.68 | 0.76 | 1.08 |
| 58 | 12.20 | N 89% | −0.07 | 1.23 | 0.45 | 0.54 |
| 59 | 12.40 | N 48% | 0.39 | 1.01 | 0.48 | 0.63 |
| 60 | 12.88 | N 77% | 1.63 | 2.22 | 0.26 | 1.37 |
| 61 | 13.00 | N 81% | 2.16 | 2.99 | 0.97 | 2.04 |
| 62 | 13.08 | Ti 38% | 0.90 | 0.64 | 1.05 | 0.86 |
| 63 | 13.40 | Ti 55% | 1.49 | 1.48 | 0.35 | 1.10 |
| 64 | 13.50 | N 99% | 0.51 | 1.85 | 0.41 | 0.92 |
| 65 | 13.64 | N 97% | 1.54 | 1.72 | 0.32 | 1.19 |
| 66 | 13.84 | Al 59% | 0.52 | 0.32 | 0.45 | 0.43 |
| 67 | 14.39 | N 96% | 1.69 | 0.83 | 0.70 | 1.07 |
| 68 | 14.51 | N 91% | 1.29 | 1.41 | 0.62 | 1.11 |
| 69 | 14.87 | Al 49% | 0.74 | 0.82 | 1.10 | 0.89 |
| 70 | 15.37 | Al 62% | 0.91 | 0.75 | 0.31 | 0.65 |
| 71 | 15.87 | Al 73% | 1.02 | 0.66 | 0.26 | 0.65 |
| 72 | 16.05 | N 62% | 1.32 | 1.40 | 0.51 | 1.08 |
| 73 | 16.56 | Al 59% | 1.06 | 0.94 | 0.35 | 0.78 |
| 74 | 16.75 | Al 79% | 0.90 | 0.89 | 0.34 | 0.71 |
| 75 | 17.08 | Al 58% | 1.04 | 1.33 | 0.24 | 0.87 |
| 76 | 17.24 | N 70% | −0.16 | 1.67 | 0.27 | 0.59 |
| 77 | 17.86 | N 51% | 0.98 | 0.81 | 0.28 | 0.69 |
| 78 | 17.96 | N 64% | 0.87 | 1.25 | 0.29 | 0.80 |
| 79 | 18.41 | N 75% | 0.90 | 1.23 | 0.34 | 0.82 |
| 80 | 19.04 | N 73% | 1.38 | 1.76 | 0.49 | 1.21 |
| 81 | 19.25 | N 76% | 1.03 | 1.03 | 0.65 | 0.90 |
| 82 | 19.71 | N 70% | 1.40 | 1.37 | 0.42 | 1.06 |
| 83 | 19.73 | N 70% | 1.50 | 1.70 | 0.44 | 1.21 |
| 84 | 19.83 | N 73% | 1.31 | 1.81 | 0.40 | 1.17 |
| 85 | 19.89 | N 72% | 1.30 | 1.17 | 0.46 | 0.98 |
| 86 | 19.94 | N 70% | 1.52 | 1.66 | 0.39 | 1.19 |
| 87 | 19.99 | N 68% | 1.31 | 1.39 | 0.31 | 1.00 |
| 88 | 20.01 | N 73% | 1.46 | 1.83 | 0.38 | 1.23 |
| 89 | 20.08 | N 92% | 0.55 | 1.33 | 0.39 | 0.76 |
| 90 | 20.12 | N 95% | 0.79 | 1.19 | 0.47 | 0.82 |
| 91 | 20.23 | N 79% | 1.41 | 1.89 | 0.43 | 1.24 |
| 92 | 20.58 | N 71% | 2.32 | 1.97 | 0.63 | 1.64 |
| 93 | 20.59 | N 74% | 1.28 | 1.61 | 0.46 | 1.12 |
| 94 | 20.67 | N 73% | 1.18 | 0.74 | 0.49 | 0.81 |
| 95 | 20.83 | N 79% | 1.71 | 1.66 | 0.66 | 1.34 |
| 96 | 20.87 | N 76% | 0.97 | 0.56 | 0.72 | 0.75 |
| 97 | 21.11 | N 81% | 1.02 | 0.71 | 0.60 | 0.78 |
| 98 | 21.38 | N 68% | 1.32 | 1.42 | 0.39 | 1.04 |
| 99 | 21.69 | N 89% | 0.54 | 0.53 | 0.74 | 0.60 |
| 100 | 22.17 | N 92% | 1.09 | 1.16 | 0.31 | 0.85 |
| 101 | 22.36 | N 93% | 1.01 | 1.09 | 0.34 | 0.81 |
| 102 | 22.68 | N 93% | 0.96 | 1.11 | 0.32 | 0.80 |
| 103 | 23.18 | N 83% | 0.36 | 0.70 | 0.41 | 0.49 |
| 104 | 23.67 | N 84% | 0.41 | 0.70 | 0.48 | 0.53 |
| 105 | 24.43 | N 91% | 0.93 | 1.08 | 0.40 | 0.80 |
| 106 | 25.03 | N 91% | 1.15 | 1.42 | 0.43 | 1.00 |
| 107 | 25.44 | N 73% | 0.50 | 0.64 | 0.47 | 0.53 |
| 108 | 26.49 | N 70% | 0.74 | 0.68 | 0.48 | 0.63 |

Over the whole mesh, with the branches numbered by frequency at each wave vector:

| Branch | Range (THz) | Mean γ | Its standard deviation | Heat capacity at 300 K (k) | Mostly |
| --- | --- | --- | --- | --- | --- |
| 1 | 2.84i to 2.16 | 6.56 | 22.53 | 0.945 | K 68% |
| 2 | 0.63 to 2.36 | 1.42 | 2.44 | 0.993 | K 79% |
| 3 | 0.74 to 2.81 | 1.27 | 3.64 | 0.989 | K 75% |
| 4 | 0.90 to 3.48 | 1.76 | 2.79 | 0.983 | K 57% |
| 5 | 1.06 to 4.41 | 2.79 | 2.12 | 0.980 | Ti 40% |
| 6 | 1.31 to 4.50 | 2.75 | 3.74 | 0.978 | K 43% |
| 7 | 1.55 to 4.62 | 1.71 | 1.34 | 0.974 | K 52% |
| 8 | 1.63 to 4.66 | 2.51 | 1.54 | 0.970 | K 53% |
| 9 | 1.88 to 4.77 | 2.04 | 1.01 | 0.968 | K 61% |
| 10 | 1.99 to 4.91 | 2.24 | 2.53 | 0.965 | K 59% |
| 11 | 2.31 to 5.15 | 2.32 | 3.04 | 0.962 | K 49% |
| 12 | 2.35 to 5.22 | 2.15 | 1.06 | 0.960 | K 47% |
| 13 | 2.53 to 5.32 | 2.05 | 0.74 | 0.958 | K 43% |
| 14 | 2.64 to 5.39 | 1.85 | 0.62 | 0.956 | K 51% |
| 15 | 2.73 to 5.53 | 2.01 | 1.10 | 0.954 | K 49% |
| 16 | 2.88 to 5.60 | 2.13 | 1.24 | 0.951 | K 42% |
| 17 | 3.03 to 5.99 | 1.86 | 0.91 | 0.948 | Ti 37% |
| 18 | 3.14 to 6.29 | 2.02 | 0.77 | 0.944 | Ti 39% |
| 19 | 3.19 to 6.42 | 1.73 | 1.39 | 0.941 | Ti 34% |
| 20 | 3.31 to 6.64 | 1.49 | 0.79 | 0.937 | Ti 38% |
| 21 | 3.46 to 6.91 | 1.42 | 0.84 | 0.933 | Ti 36% |
| 22 | 3.63 to 7.12 | 1.36 | 0.62 | 0.929 | Ti 31% |
| 23 | 4.24 to 7.24 | 1.06 | 0.61 | 0.925 | Ti 36% |
| 24 | 4.64 to 7.30 | 1.30 | 0.74 | 0.921 | Ti 37% |
| 25 | 4.90 to 7.52 | 1.14 | 0.61 | 0.916 | Ti 34% |
| 26 | 4.93 to 7.58 | 1.30 | 0.64 | 0.913 | Ti 36% |
| 27 | 5.09 to 7.72 | 1.17 | 0.70 | 0.909 | Ti 33% |
| 28 | 5.12 to 7.95 | 1.25 | 0.74 | 0.905 | Ti 38% |
| 29 | 5.35 to 8.32 | 0.98 | 0.67 | 0.900 | Al 29% |
| 30 | 5.45 to 8.36 | 0.96 | 0.60 | 0.897 | Ti 31% |
| 31 | 5.76 to 8.57 | 0.88 | 0.51 | 0.892 | Al 30% |
| 32 | 6.03 to 8.75 | 0.86 | 0.47 | 0.888 | Al 31% |
| 33 | 6.25 to 8.86 | 0.97 | 0.42 | 0.884 | Al 27% |
| 34 | 6.53 to 9.08 | 0.94 | 0.48 | 0.879 | Al 29% |
| 35 | 6.69 to 9.20 | 0.85 | 0.45 | 0.875 | Ti 29% |
| 36 | 6.94 to 9.30 | 0.83 | 0.39 | 0.870 | Al 31% |
| 37 | 7.12 to 9.47 | 0.76 | 0.43 | 0.864 | Al 35% |
| 38 | 7.19 to 9.64 | 0.77 | 0.47 | 0.860 | Al 33% |
| 39 | 7.24 to 9.82 | 0.66 | 0.45 | 0.855 | Al 37% |
| 40 | 7.36 to 10.08 | 0.71 | 0.38 | 0.850 | Al 35% |
| 41 | 7.44 to 10.21 | 0.72 | 0.28 | 0.845 | Al 36% |
| 42 | 7.49 to 10.27 | 0.76 | 0.34 | 0.840 | Al 36% |
| 43 | 7.70 to 10.35 | 0.72 | 0.39 | 0.835 | Al 37% |
| 44 | 7.88 to 10.65 | 0.68 | 0.36 | 0.829 | Al 41% |
| 45 | 7.95 to 10.67 | 0.63 | 0.38 | 0.823 | Al 41% |
| 46 | 8.18 to 11.05 | 0.61 | 0.33 | 0.815 | Al 40% |
| 47 | 8.55 to 11.10 | 0.74 | 0.28 | 0.809 | Al 40% |
| 48 | 9.04 to 11.28 | 0.67 | 0.30 | 0.802 | Al 43% |
| 49 | 9.58 to 11.41 | 0.69 | 0.22 | 0.795 | Al 42% |
| 50 | 9.64 to 11.72 | 0.72 | 0.27 | 0.788 | Al 43% |
| 51 | 9.84 to 11.98 | 0.73 | 0.27 | 0.780 | Al 40% |
| 52 | 9.92 to 12.19 | 0.72 | 0.33 | 0.771 | Al 38% |
| 53 | 10.30 to 12.30 | 0.75 | 0.28 | 0.763 | Al 40% |
| 54 | 10.46 to 12.58 | 0.86 | 0.33 | 0.756 | N 40% |
| 55 | 10.73 to 12.74 | 1.00 | 0.29 | 0.746 | N 54% |
| 56 | 10.98 to 13.01 | 0.92 | 0.33 | 0.737 | N 48% |
| 57 | 11.33 to 13.09 | 0.92 | 0.20 | 0.730 | N 52% |
| 58 | 11.74 to 13.42 | 0.91 | 0.22 | 0.722 | N 59% |
| 59 | 11.87 to 13.45 | 0.89 | 0.20 | 0.716 | N 56% |
| 60 | 12.17 to 13.59 | 0.94 | 0.25 | 0.708 | N 62% |
| 61 | 12.35 to 13.98 | 1.03 | 0.20 | 0.699 | N 62% |
| 62 | 12.51 to 14.21 | 0.93 | 0.23 | 0.690 | N 64% |
| 63 | 12.89 to 14.46 | 0.99 | 0.21 | 0.682 | N 67% |
| 64 | 13.03 to 15.27 | 1.01 | 0.21 | 0.674 | N 48% |
| 65 | 13.15 to 15.64 | 0.97 | 0.21 | 0.666 | N 64% |
| 66 | 13.32 to 15.76 | 0.91 | 0.16 | 0.658 | N 66% |
| 67 | 13.95 to 15.81 | 0.88 | 0.13 | 0.649 | N 59% |
| 68 | 14.07 to 15.94 | 0.86 | 0.10 | 0.641 | N 68% |
| 69 | 14.33 to 16.30 | 0.82 | 0.12 | 0.632 | N 50% |
| 70 | 14.47 to 16.33 | 0.80 | 0.15 | 0.620 | Al 47% |
| 71 | 14.54 to 16.58 | 0.85 | 0.14 | 0.612 | N 51% |
| 72 | 14.72 to 16.71 | 0.80 | 0.14 | 0.605 | Al 51% |
| 73 | 14.79 to 16.78 | 0.86 | 0.18 | 0.595 | Al 45% |
| 74 | 15.01 to 16.82 | 0.87 | 0.19 | 0.586 | Al 47% |
| 75 | 15.96 to 17.04 | 0.95 | 0.15 | 0.576 | Al 46% |
| 76 | 16.35 to 17.32 | 0.87 | 0.23 | 0.568 | N 63% |
| 77 | 16.43 to 18.06 | 0.89 | 0.29 | 0.550 | N 72% |
| 78 | 17.46 to 18.13 | 0.78 | 0.18 | 0.527 | N 87% |
| 79 | 17.68 to 18.47 | 0.73 | 0.10 | 0.518 | N 88% |
| 80 | 18.21 to 19.24 | 0.94 | 0.13 | 0.502 | N 78% |
| 81 | 18.98 to 19.65 | 1.05 | 0.06 | 0.475 | N 75% |
| 82 | 19.43 to 19.84 | 1.05 | 0.12 | 0.463 | N 76% |
| 83 | 19.71 to 19.99 | 1.08 | 0.11 | 0.459 | N 76% |
| 84 | 19.78 to 20.04 | 1.06 | 0.11 | 0.456 | N 77% |
| 85 | 19.87 to 20.10 | 1.08 | 0.08 | 0.453 | N 77% |
| 86 | 19.92 to 20.21 | 1.06 | 0.09 | 0.451 | N 77% |
| 87 | 19.97 to 20.44 | 0.98 | 0.13 | 0.447 | N 79% |
| 88 | 20.05 to 20.66 | 0.92 | 0.14 | 0.442 | N 81% |
| 89 | 20.10 to 20.76 | 0.93 | 0.11 | 0.439 | N 81% |
| 90 | 20.19 to 20.82 | 0.97 | 0.16 | 0.435 | N 81% |
| 91 | 20.25 to 20.84 | 1.04 | 0.25 | 0.432 | N 80% |
| 92 | 20.58 to 20.94 | 1.26 | 0.32 | 0.429 | N 79% |
| 93 | 20.60 to 21.04 | 1.01 | 0.26 | 0.426 | N 79% |
| 94 | 20.66 to 21.15 | 0.88 | 0.15 | 0.422 | N 81% |
| 95 | 20.86 to 21.26 | 0.80 | 0.08 | 0.418 | N 82% |
| 96 | 21.07 to 21.47 | 0.86 | 0.10 | 0.414 | N 83% |
| 97 | 21.10 to 21.76 | 0.90 | 0.13 | 0.405 | N 83% |
| 98 | 21.35 to 21.88 | 0.94 | 0.20 | 0.398 | N 87% |
| 99 | 21.59 to 22.55 | 0.88 | 0.20 | 0.393 | N 89% |
| 100 | 21.69 to 23.09 | 0.86 | 0.21 | 0.381 | N 89% |
| 101 | 21.92 to 23.89 | 1.01 | 0.23 | 0.373 | N 86% |
| 102 | 22.14 to 23.98 | 0.82 | 0.14 | 0.365 | N 89% |
| 103 | 22.27 to 24.42 | 0.74 | 0.08 | 0.353 | N 86% |
| 104 | 22.56 to 25.13 | 0.78 | 0.10 | 0.337 | N 83% |
| 105 | 22.76 to 25.53 | 0.89 | 0.14 | 0.328 | N 85% |
| 106 | 22.94 to 25.62 | 0.82 | 0.14 | 0.321 | N 82% |
| 107 | 23.42 to 26.37 | 0.76 | 0.12 | 0.300 | N 75% |
| 108 | 24.59 to 27.24 | 0.71 | 0.02 | 0.274 | N 80% |

#### Expansion to first order

Warming at a fixed cell builds up a thermal pressure, positive in compression, whose slope with temperature is Σ c·γᵢ/V over the modes, where c is a mode's heat capacity. Letting the cell yield turns that into α = S·Σ c·γ/V. At 300 K, Cv = 2.1186 k per atom and V = 13.615 Å³ per atom, so Cv/V = 2.1483 MPa/K.

| Direction | γ, weighted by heat capacity | Thermal pressure's slope (MPa/K) | α (10⁻⁶/K) |
| --- | --- | --- | --- |
| xx | 1.181 | 2.538 | 4.82 |
| yy | 1.567 | 3.366 | 9.03 |
| zz | 0.995 | 2.138 | 11.14 |
| yz | −0.054 | −0.116 | −3.49 |
| xz | 0.000 | 0.000 | 0.00 |
| xy | 0.000 | 0.000 | 0.00 |

The first three add up to a volume coefficient of 25.0×10⁻⁶/K, and the shears are engineering strains. The tensor's principal values are 4.8, 8.0, 12.1×10⁻⁶/K. Zero-point motion alone swells the static cell by 0.77% in volume. The heat capacity at constant pressure adds T·V·α·C·α, which is 0.0198 k per atom at 300 K.

| T (K) | γ = αBV/Cv | α along a (10⁻⁶/K) | along b | along c | α volume | Volume over the static one (%) | Cp (J/(K mol of atoms)) |
| --- | --- | --- | --- | --- | --- | --- | --- |
| 30 | 3.225 | 1.26 | −0.06 | 1.62 | 2.86 | 0.777 | 0.723 |
| 40 | 2.604 | 1.86 | 0.07 | 2.33 | 4.33 | 0.780 | 1.353 |
| 50 | 2.286 | 2.47 | 0.28 | 3.06 | 5.89 | 0.785 | 2.097 |
| 75 | 1.869 | 3.76 | 0.89 | 4.83 | 9.57 | 0.805 | 4.170 |
| 100 | 1.640 | 4.75 | 1.48 | 6.27 | 12.59 | 0.833 | 6.262 |
| 125 | 1.493 | 5.55 | 2.03 | 7.40 | 15.08 | 0.867 | 8.244 |
| 150 | 1.391 | 6.25 | 2.55 | 8.28 | 17.18 | 0.908 | 10.084 |
| 200 | 1.266 | 7.42 | 3.48 | 9.56 | 20.56 | 1.002 | 13.285 |
| 250 | 1.196 | 8.34 | 4.23 | 10.43 | 23.10 | 1.112 | 15.826 |
| 300 | 1.154 | 9.03 | 4.82 | 11.03 | 24.99 | 1.232 | 17.779 |
| 350 | 1.127 | 9.56 | 5.27 | 11.47 | 26.40 | 1.361 | 19.266 |
| 400 | 1.109 | 9.95 | 5.61 | 11.79 | 27.45 | 1.496 | 20.404 |
| 450 | 1.096 | 10.26 | 5.87 | 12.03 | 28.26 | 1.635 | 21.286 |
| 500 | 1.087 | 10.49 | 6.07 | 12.21 | 28.88 | 1.778 | 21.980 |
| 600 | 1.075 | 10.82 | 6.35 | 12.47 | 29.75 | 2.072 | 22.989 |
| 700 | 1.067 | 11.03 | 6.54 | 12.63 | 30.31 | 2.372 | 23.678 |
| 800 | 1.062 | 11.18 | 6.67 | 12.74 | 30.70 | 2.677 | 24.177 |
| 900 | 1.059 | 11.28 | 6.76 | 12.82 | 30.97 | 2.986 | 24.558 |
| 1000 | 1.056 | 11.36 | 6.82 | 12.88 | 31.17 | 3.296 | 24.862 |

Under 30 K the mesh is too coarse for the few modes that count.

#### The quasi-harmonic approximation over volume

At each of these volumes the cell's shape and the atoms were relaxed in the static potential, and the phonons were calculated again. Energies are in meV per atom, the static one being measured from the static minimum.

| Change (%) | Volume (Å³/atom) | Static energy | Static pressure (GPa) | Lowest mode (THz) | Mean (THz) | Phonons' free energy at 0 K | 300 K | 600 K | 900 K | In the fit |
| --- | --- | --- | --- | --- | --- | --- | --- | --- | --- | --- |
| −3.5 | 13.138 | 5.59 | 3.891 | 1.71i | 12.944 | 80.30 | 59.00 | −13.80 | −122.20 | yes |
| −2.0 | 13.343 | 1.77 | 2.125 | 2.21i | 12.776 | 79.26 | 57.51 | −16.22 | −125.64 | yes |
| −1.0 | 13.479 | 0.43 | 1.028 | 2.48i | 12.667 | 78.58 | 56.51 | −17.87 | −128.00 | yes |
| 0.0 | 13.615 | 0.00 | 0.000 | 2.83i | 12.560 | 77.92 | 55.47 | −19.60 | −130.49 | yes |
| 1.0 | 13.751 | 0.41 | −0.957 | 3.27i | 12.456 | 77.28 | 54.48 | −21.23 | −132.82 | yes |
| 2.0 | 13.887 | 1.60 | −1.838 | 3.66i | 12.356 | 76.66 | 53.44 | −22.99 | −135.36 | yes |
| 3.5 | 14.092 | 4.69 | −2.978 | 4.04i | 12.232 | 75.90 | 52.37 | −24.68 | −137.70 | no |
| 5.0 | 14.296 | 9.12 | −3.946 | 4.29i | 12.119 | 75.21 | 51.53 | −25.82 | −139.15 | no |
| 7.0 | 14.568 | 16.70 | −4.851 | 5.74i | 11.997 | 74.47 | 50.35 | −27.79 | −141.96 | no |
| 9.5 | 14.908 | 23.70 | −1.833 | 4.04i | 12.331 | 76.55 | 52.86 | −23.92 | −136.49 | no |

Modes that are imaginary or under 0.1 THz are left out of the sums, and take their entropy with them. So the fit uses the longest run of volumes round the static one in which a real lowest mode keeps a third of its frequency, the share that is left out changes by under 0.05%, the cell relaxed, and the results lie on smooth curves.

The static energy is fitted by a third-order Birch–Murnaghan curve, which gives the calculated pressures within 0.02 GPa, and the phonons' free energy by a parabola, which misses it at 300 K by at most 0.018 meV per atom. Their sum F is least at the equilibrium volume. There B = V·∂²F/∂V², α = (∂s/∂V)/B with s the entropy, and Cp = Cv + T·V·B·α².

| T (K) | Volume (Å³/atom) | B (GPa) | α volume (10⁻⁶/K) | The same to first order | Cp (J/(K mol of atoms)) |
| --- | --- | --- | --- | --- | --- |
| 0 | 13.7215 | 96.6 | 0.0 | 0.0 | 0.000 |
| 50 | 13.7231 | 96.3 | 6.2 | 5.9 | 2.145 |
| 75 | 13.7259 | 95.9 | 10.1 | 9.6 | 4.233 |
| 100 | 13.7299 | 95.5 | 13.2 | 12.6 | 6.332 |
| 125 | 13.7349 | 95.0 | 15.8 | 15.1 | 8.320 |
| 150 | 13.7407 | 94.5 | 18.1 | 17.2 | 10.166 |
| 200 | 13.7544 | 93.5 | 21.8 | 20.6 | 13.376 |
| 250 | 13.7705 | 92.4 | 24.7 | 23.1 | 15.921 |
| 300 | 13.7885 | 91.2 | 27.1 | 25.0 | 17.874 |
| 350 | 13.8078 | 90.1 | 28.9 | 26.4 | 19.360 |
| 400 | 13.8283 | 88.9 | 30.5 | 27.5 | 20.498 |
| 450 | 13.8499 | 87.7 | 31.9 | 28.3 | 21.381 |
| 500 | 13.8723 | 86.5 | 33.0 | 28.9 | 22.079 |

By 600 K the least free energy has left the volumes in the fit, and no value is given.

#### Error bars

The first-order calculation was repeated with a supercell of 1512 atoms, a mesh of 14×8×2 and strains of ±1.0%. Its lowest mode is 2.94i THz. At 300 K the two runs give the following.

| Run | α along a (10⁻⁶/K) | along b | along c | α volume | γ = αBV/Cv | Static B (GPa) | Cp (J/(K mol of atoms)) | Entropy (J/(K mol of atoms)) |
| --- | --- | --- | --- | --- | --- | --- | --- | --- |
| Main | 9.03 | 4.82 | 11.03 | 24.99 | 1.15 | 99.22 | 17.78 | 16.54 |
| Repeated | 8.64 | 4.70 | 11.06 | 24.51 | 1.13 | 99.16 | 17.75 | 16.49 |

The fit over volume was repeated without an outer volume.

| Fit | B (GPa) | α volume (10⁻⁶/K) |
| --- | --- | --- |
| All volumes | 91.21 | 27.06 |
| Without the smallest | 91.06 | 26.98 |

| Value | Source | Arithmetic | Change |
| --- | --- | --- | --- |
| Volume expansion, first order (10⁻⁶/K) | supercell, mesh and strain | 24.51 − 24.99 | −0.48 |
| Volume expansion, first order (10⁻⁶/K) | the two theories | 27.06 − 24.99 | 2.07 |
| Volume expansion, quasi-harmonic over volume (10⁻⁶/K) | the two theories | 24.99 − 27.06 | −2.07 |
| Volume expansion, quasi-harmonic over volume (10⁻⁶/K) | the fit's range | 26.98 − 27.06 | −0.08 |
| Grüneisen parameter, αBV/Cv | supercell, mesh and strain | 1.13 − 1.15 | −0.02 |
| Grüneisen parameter, αBV/Cv | the two theories | 2.07 × 0.0462, which is BV/Cv in 10⁶ K | 0.10 |
| Cp (J/(K mol of atoms)) | supercell, mesh and strain | 17.75 − 17.78 | −0.03 |
| Cp (J/(K mol of atoms)) | the expansion's bar | 2 × 2.12/24.99 × 0.16, which is Cp − Cv | 0.03 |
| Vibrational entropy (J/(K mol of atoms)) | supercell, mesh and strain | 16.49 − 16.54 | −0.05 |
| Static bulk modulus (GPa) | supercell, mesh and strain | 99.16 − 99.22 | −0.06 |
| Bulk modulus, quasi-harmonic over volume (GPa) | the fit's range | 91.06 − 91.21 | −0.15 |

A value's bar is the root of the sum of the squares of its changes, and at least one in the last place that is printed.

### Ordering F2-3

The ordering (P1, 36 atoms) was taken from DFT and relaxed again in the learned potential, since phonons need a structure at rest in the forces that are used. Its volume went from 13.753 to 13.745 Å³ per atom, a change of −0.1%, and the furthest that an atom moved within the cell was 0.055 Å. The conventional cell is then a = 3.143, b = 5.262 and c = 29.981 Å, with α = 92.1°, β = 93.0° and γ = 90.0°.

The force constants come from moving each of the 36 atoms of the primitive cell by ±0.02 Å along three axes, in a supercell of 2952 atoms whose shortest repeat is 37.5 Å. On a mesh of 20×12×2 wave vectors, which avoids Γ, the frequencies reach 27.17 THz and average 12.55 THz. As interpolated, the lowest is imaginary, at 3.43i THz, and the 0.33% of the modes that are imaginary or under 0.1 THz are left out of every sum.

The softest interpolated modes were calculated again in supercells that hold their wave vectors, which are given in the conventional cell's reciprocal axes.

| q | Atoms in the supercell | Lowest mode as interpolated (THz) | Calculated directly (THz) |
| --- | --- | --- | --- |
| (1/6, 7/18, 1/18) | 648 | 3.54i | 3.38i |
| (−1/2, 0, 1/2) | 72 | 1.25i | 1.25i |
| (−1/6, 1/3, 1/6) | 216 | 3.53i | 3.24i |

The mesh's modes are spread as follows, per atom of the crystal. Each mode is divided among the elements by their shares of its kinetic energy.

| Frequency (THz) | All | N | Al | S | K | Ti |
| --- | --- | --- | --- | --- | --- | --- |
| 0.00 to 0.91 | 0.0065 | 0.0003 | 0.0003 | 0.0005 | 0.0049 | 0.0005 |
| 0.91 to 1.81 | 0.0348 | 0.0018 | 0.0015 | 0.0020 | 0.0247 | 0.0049 |
| 1.81 to 2.72 | 0.0707 | 0.0040 | 0.0027 | 0.0081 | 0.0388 | 0.0172 |
| 2.72 to 3.62 | 0.1084 | 0.0070 | 0.0055 | 0.0135 | 0.0547 | 0.0277 |
| 3.62 to 4.53 | 0.1362 | 0.0104 | 0.0077 | 0.0144 | 0.0638 | 0.0398 |
| 4.53 to 5.43 | 0.1878 | 0.0144 | 0.0119 | 0.0171 | 0.0719 | 0.0725 |
| 5.43 to 6.34 | 0.1372 | 0.0205 | 0.0204 | 0.0189 | 0.0398 | 0.0376 |
| 6.34 to 7.25 | 0.1449 | 0.0284 | 0.0331 | 0.0251 | 0.0199 | 0.0383 |
| 7.25 to 8.15 | 0.1725 | 0.0416 | 0.0550 | 0.0126 | 0.0056 | 0.0576 |
| 8.15 to 9.06 | 0.1265 | 0.0364 | 0.0440 | 0.0164 | 0.0019 | 0.0277 |
| 9.06 to 9.96 | 0.1362 | 0.0424 | 0.0520 | 0.0127 | 0.0008 | 0.0283 |
| 9.96 to 10.87 | 0.1046 | 0.0338 | 0.0453 | 0.0059 | 0.0002 | 0.0194 |
| 10.87 to 11.77 | 0.1006 | 0.0389 | 0.0350 | 0.0082 | 0.0003 | 0.0182 |
| 11.77 to 12.68 | 0.1241 | 0.0558 | 0.0466 | 0.0026 | 0.0002 | 0.0189 |
| 12.68 to 13.59 | 0.1184 | 0.0707 | 0.0307 | 0.0023 | 0.0001 | 0.0146 |
| 13.59 to 14.49 | 0.1192 | 0.0695 | 0.0352 | 0.0018 | 0.0001 | 0.0126 |
| 14.49 to 15.40 | 0.0914 | 0.0464 | 0.0370 | 0.0005 | 0.0000 | 0.0074 |
| 15.40 to 16.30 | 0.0973 | 0.0415 | 0.0459 | 0.0000 | 0.0000 | 0.0099 |
| 16.30 to 17.21 | 0.0800 | 0.0417 | 0.0285 | 0.0000 | 0.0000 | 0.0097 |
| 17.21 to 18.11 | 0.0329 | 0.0254 | 0.0030 | 0.0000 | 0.0000 | 0.0045 |
| 18.11 to 19.02 | 0.0685 | 0.0577 | 0.0048 | 0.0001 | 0.0000 | 0.0059 |
| 19.02 to 19.93 | 0.1388 | 0.1046 | 0.0300 | 0.0001 | 0.0000 | 0.0041 |
| 19.93 to 20.83 | 0.2376 | 0.1893 | 0.0396 | 0.0000 | 0.0000 | 0.0086 |
| 20.83 to 21.74 | 0.1528 | 0.1290 | 0.0202 | 0.0000 | 0.0000 | 0.0036 |
| 21.74 to 22.64 | 0.0766 | 0.0688 | 0.0058 | 0.0001 | 0.0000 | 0.0020 |
| 22.64 to 23.55 | 0.0627 | 0.0544 | 0.0062 | 0.0001 | 0.0000 | 0.0021 |
| 23.55 to 24.45 | 0.0479 | 0.0399 | 0.0059 | 0.0001 | 0.0000 | 0.0021 |
| 24.45 to 25.36 | 0.0377 | 0.0304 | 0.0053 | 0.0000 | 0.0000 | 0.0020 |
| 25.36 to 26.27 | 0.0225 | 0.0169 | 0.0045 | 0.0000 | 0.0000 | 0.0010 |
| 26.27 to 27.17 | 0.0155 | 0.0113 | 0.0030 | 0.0000 | 0.0000 | 0.0012 |

#### Heat capacity and entropy

With x = hν/kT, a mode adds k·x²eˣ/(eˣ − 1)² to the heat capacity, k[x/(eˣ − 1) − ln(1 − e⁻ˣ)] to the entropy, and hν/2 + kT ln(1 − e⁻ˣ) to the free energy. These are averaged over the mesh, and given per atom. The mean square frequency is 202.78 THz², which corresponds to a Debye temperature of (h/k)·√(5⟨ν²⟩/3) = 882 K.

| T (K) | Free energy (meV) | Energy (meV) | Entropy (k) | Cv (k) | Cv (J/(g K)) |
| --- | --- | --- | --- | --- | --- |
| 0 | 77.86 | 77.86 | 0.0000 | 0.0000 | 0.0000 |
| 30 | 77.84 | 77.92 | 0.0347 | 0.0854 | 0.0270 |
| 40 | 77.79 | 78.03 | 0.0691 | 0.1607 | 0.0508 |
| 50 | 77.71 | 78.21 | 0.1144 | 0.2505 | 0.0791 |
| 75 | 77.31 | 79.01 | 0.2626 | 0.4995 | 0.1578 |
| 100 | 76.56 | 80.36 | 0.4406 | 0.7482 | 0.2363 |
| 125 | 75.41 | 82.22 | 0.6330 | 0.9828 | 0.3104 |
| 150 | 73.83 | 84.58 | 0.8318 | 1.2007 | 0.3792 |
| 200 | 69.38 | 90.60 | 1.2310 | 1.5799 | 0.4990 |
| 250 | 63.24 | 98.08 | 1.6172 | 1.8801 | 0.5938 |
| 300 | 55.48 | 106.70 | 1.9812 | 2.1094 | 0.6662 |
| 350 | 46.20 | 116.18 | 2.3200 | 2.2824 | 0.7209 |
| 400 | 35.52 | 126.31 | 2.6337 | 2.4132 | 0.7622 |
| 450 | 23.54 | 136.93 | 2.9240 | 2.5132 | 0.7938 |
| 500 | 10.36 | 147.93 | 3.1930 | 2.5907 | 0.8183 |
| 600 | −19.29 | 170.76 | 3.6757 | 2.6999 | 0.8527 |
| 700 | −52.82 | 194.35 | 4.0976 | 2.7708 | 0.8751 |
| 800 | −89.77 | 218.45 | 4.4709 | 2.8190 | 0.8904 |
| 900 | −129.76 | 242.90 | 4.8050 | 2.8531 | 0.9012 |
| 1000 | −172.49 | 267.60 | 5.1070 | 2.8781 | 0.9090 |

#### Stiffness

The cell was strained by ±0.6% in each of the six Voigt directions, with shears as engineering strains, and its atoms were relaxed each time. x, y and z are the Cartesian axes in which the conventional cell's unit vectors are a = (−1.000, 0.000, 0.000), b = (0.000, 1.000, 0.000), c = (0.053, −0.037, −0.998). Stresses are in GPa, and positive in tension.

| Strain | xx | yy | zz | yz | xz | xy | Energy (meV/atom) | Largest shift (Å) |
| --- | --- | --- | --- | --- | --- | --- | --- | --- |
| +xx | 1.564 | 0.563 | 0.171 | −0.005 | 0.000 | −0.001 | 0.409 | 0.018 |
| −xx | −1.622 | −0.579 | −0.178 | 0.005 | 0.000 | 0.000 | 0.419 | 0.019 |
| +yy | 0.558 | 1.620 | 0.173 | −0.005 | 0.000 | 0.000 | 0.418 | 0.015 |
| −yy | −0.584 | −1.653 | −0.177 | 0.005 | 0.000 | 0.000 | 0.424 | 0.015 |
| +zz | 0.167 | 0.168 | 0.923 | −0.003 | 0.000 | 0.000 | 0.240 | 0.031 |
| −zz | −0.182 | −0.182 | −0.977 | 0.004 | 0.000 | 0.000 | 0.249 | 0.031 |
| +yz | −0.005 | −0.004 | −0.005 | 0.110 | 0.000 | 0.000 | 0.033 | 0.042 |
| −yz | 0.005 | 0.007 | 0.003 | −0.114 | 0.000 | 0.000 | 0.033 | 0.041 |
| +xz | 0.000 | −0.001 | −0.007 | 0.000 | 0.197 | −0.026 | 0.055 | 0.031 |
| −xz | −0.001 | −0.002 | −0.007 | 0.000 | −0.197 | 0.026 | 0.055 | 0.031 |
| +xy | −0.014 | −0.016 | −0.005 | 0.000 | −0.019 | 0.432 | 0.107 | 0.047 |
| −xy | −0.014 | −0.016 | −0.005 | 0.000 | 0.019 | −0.432 | 0.107 | 0.047 |

Each column of the stiffness is the difference between two such stresses over 0.012. So C₁₁ = (1.564 − (−1.622))/0.012 = 265.5 GPa. Making the matrix symmetric and giving it the relaxed structure's symmetry changes no entry by more than 0.6 GPa.

| C (GPa) | xx | yy | zz | yz | xz | xy |
| --- | --- | --- | --- | --- | --- | --- |
| xx | 265.5 | 95.2 | 29.0 | −0.8 | 0.1 | 0.0 |
| yy | 95.2 | 272.7 | 29.2 | −0.9 | 0.0 | 0.0 |
| zz | 29.0 | 29.2 | 158.3 | −0.6 | 0.0 | 0.0 |
| yz | −0.8 | −0.9 | −0.6 | 18.6 | 0.0 | 0.0 |
| xz | 0.1 | 0.0 | 0.0 | 0.0 | 32.8 | −3.8 |
| xy | 0.0 | 0.0 | 0.0 | 0.0 | −3.8 | 72.0 |

Its least eigenvalue is 18.6 GPa, so it resists every strain. Its inverse is the compliance S, and one over the sum of S's upper left nine entries is the static bulk modulus under even pressure, 99.1 GPa.

#### Grüneisen parameters

The force constants were calculated again in each of the twelve strained cells. A mode with eigenvector e and angular frequency ω then has γᵢ = −⟨e|∂D/∂εᵢ|e⟩/(2ω²) = −∂ln ω/∂εᵢ, where D is the dynamical matrix, and its volume parameter is the mean of γ along x, y and z. The optical modes at Γ are these. Each tensor is given the relaxed structure's symmetry, since a supercell can have less. Modes within 0.005 THz share their mean. No separate long-range electric term is added to the phonons, so the splitting of longitudinal from transverse optical modes is missing at Γ and rough near it.

| Mode | THz | Mostly | γ xx | γ yy | γ zz | γ volume |
| --- | --- | --- | --- | --- | --- | --- |
| 4 | 0.65 | Ti 25% | 0.90 | 0.27 | −1.16 | 0.00 |
| 5 | 0.91 | Ti 34% | 5.84 | 4.12 | 7.70 | 5.88 |
| 6 | 1.40 | Ti 45% | 15.79 | 11.86 | 4.17 | 10.61 |
| 7 | 1.42 | Ti 34% | 0.55 | −0.70 | −0.65 | −0.27 |
| 8 | 1.47 | Ti 63% | 27.50 | 23.16 | 5.95 | 18.87 |
| 9 | 1.74 | Ti 82% | 47.06 | 45.02 | 11.06 | 34.38 |
| 10 | 1.80 | K 70% | 1.28 | −0.38 | 0.80 | 0.57 |
| 11 | 1.92 | K 40% | 2.43 | 3.44 | 3.74 | 3.20 |
| 12 | 1.94 | K 31% | 1.75 | 1.02 | 6.27 | 3.02 |
| 13 | 2.41 | K 63% | 0.19 | 1.17 | 1.13 | 0.83 |
| 14 | 2.67 | K 40% | −0.44 | 0.90 | 1.55 | 0.67 |
| 15 | 2.81 | K 49% | −0.70 | 0.83 | −0.98 | −0.28 |
| 16 | 3.04 | K 69% | 1.25 | 2.29 | 3.48 | 2.34 |
| 17 | 3.07 | Ti 50% | −0.31 | 2.53 | 1.02 | 1.08 |
| 18 | 3.15 | K 88% | 1.85 | 1.91 | 6.22 | 3.33 |
| 19 | 3.20 | Ti 28% | −0.64 | 0.44 | −0.75 | −0.32 |
| 20 | 3.37 | Ti 34% | −1.68 | 0.70 | −0.06 | −0.35 |
| 21 | 3.39 | Al 29% | 2.34 | 1.14 | 2.61 | 2.03 |
| 22 | 3.46 | Ti 35% | −1.04 | 0.66 | 0.06 | −0.10 |
| 23 | 3.95 | K 94% | 0.15 | 0.16 | 1.55 | 0.62 |
| 24 | 4.83 | Ti 81% | 2.62 | 3.25 | 1.33 | 2.40 |
| 25 | 4.83 | N 46% | 6.26 | 2.04 | 1.35 | 3.22 |
| 26 | 4.99 | K 67% | 0.18 | −0.21 | 1.24 | 0.40 |
| 27 | 5.04 | S 66% | 0.28 | 3.35 | 2.72 | 2.11 |
| 28 | 5.10 | S 63% | 0.51 | 3.14 | 2.71 | 2.12 |
| 29 | 5.13 | Ti 80% | 4.05 | 4.86 | 1.03 | 3.31 |
| 30 | 5.24 | Al 58% | −0.70 | −1.14 | 0.37 | −0.49 |
| 31 | 5.65 | K 61% | 1.62 | 1.30 | 4.02 | 2.32 |
| 32 | 5.71 | N 47% | 1.80 | 0.51 | 0.61 | 0.97 |
| 33 | 5.79 | K 66% | 1.57 | 1.18 | 5.94 | 2.90 |
| 34 | 6.66 | Al 65% | −0.46 | −1.09 | 0.27 | −0.42 |
| 35 | 6.77 | K 55% | 1.45 | 3.27 | 0.97 | 1.90 |
| 36 | 6.88 | Al 45% | −1.68 | 0.88 | −0.09 | −0.29 |
| 37 | 6.89 | Al 64% | −1.22 | 0.02 | 0.24 | −0.32 |
| 38 | 7.08 | S 34% | 1.33 | 2.63 | 0.98 | 1.65 |
| 39 | 7.12 | Ti 26% | 1.31 | 1.95 | 1.54 | 1.60 |
| 40 | 7.42 | Ti 74% | 1.06 | 0.57 | 1.38 | 1.00 |
| 41 | 7.45 | Al 63% | −0.94 | 1.51 | −0.06 | 0.17 |
| 42 | 7.53 | S 42% | 0.91 | 1.19 | 2.22 | 1.44 |
| 43 | 7.68 | N 57% | −1.05 | 2.85 | 0.67 | 0.82 |
| 44 | 7.89 | N 54% | −0.74 | 2.26 | 0.95 | 0.82 |
| 45 | 8.20 | Al 66% | −0.87 | 1.26 | 0.01 | 0.13 |
| 46 | 8.34 | Al 61% | 0.34 | −0.01 | 0.04 | 0.12 |
| 47 | 8.71 | Al 47% | 0.40 | 2.01 | 0.27 | 0.89 |
| 48 | 9.36 | Al 73% | −0.77 | 0.89 | 0.11 | 0.08 |
| 49 | 9.53 | N 51% | 0.14 | −0.26 | 1.22 | 0.37 |
| 50 | 9.59 | Ti 43% | 0.84 | 1.07 | 0.83 | 0.91 |
| 51 | 9.89 | Ti 39% | 0.65 | 1.73 | 0.62 | 1.00 |
| 52 | 10.36 | Al 80% | −0.62 | 0.72 | 0.15 | 0.08 |
| 53 | 10.74 | Al 41% | 0.47 | 0.98 | 0.36 | 0.61 |
| 54 | 11.12 | S 58% | 0.63 | 0.29 | 2.75 | 1.23 |
| 55 | 11.94 | Al 57% | 0.35 | 0.32 | 0.37 | 0.34 |
| 56 | 12.09 | N 57% | 1.18 | 1.59 | 0.78 | 1.18 |
| 57 | 12.18 | N 94% | −0.25 | 0.69 | 0.77 | 0.40 |
| 58 | 12.27 | N 88% | 0.07 | 1.09 | 0.46 | 0.54 |
| 59 | 12.49 | N 65% | 0.50 | 1.28 | 0.61 | 0.80 |
| 60 | 12.87 | N 78% | 1.61 | 2.18 | 0.26 | 1.35 |
| 61 | 13.39 | Ti 56% | 1.44 | 1.48 | 0.37 | 1.10 |
| 62 | 13.41 | Al 49% | 0.70 | 0.29 | 0.26 | 0.42 |
| 63 | 13.56 | N 99% | 0.74 | 1.88 | 0.41 | 1.01 |
| 64 | 13.62 | N 97% | 1.35 | 1.69 | 0.34 | 1.13 |
| 65 | 14.21 | Ti 39% | 1.04 | 0.84 | 1.63 | 1.17 |
| 66 | 14.33 | N 96% | 1.76 | 0.78 | 0.69 | 1.08 |
| 67 | 14.53 | N 93% | 1.47 | 1.38 | 0.70 | 1.19 |
| 68 | 15.37 | Al 62% | 0.88 | 0.65 | 0.57 | 0.70 |
| 69 | 15.80 | Al 60% | 0.66 | 0.69 | 1.26 | 0.87 |
| 70 | 15.86 | Al 69% | 0.94 | 0.62 | 0.51 | 0.69 |
| 71 | 16.05 | N 61% | 1.40 | 1.34 | 0.55 | 1.10 |
| 72 | 16.55 | Al 65% | 1.14 | 0.90 | 0.36 | 0.80 |
| 73 | 16.73 | Al 82% | 0.91 | 0.76 | 0.34 | 0.67 |
| 74 | 17.10 | Al 54% | 1.21 | 1.36 | 0.33 | 0.97 |
| 75 | 17.38 | N 71% | 0.10 | 1.34 | 0.29 | 0.58 |
| 76 | 17.60 | N 77% | 1.53 | 1.86 | 1.17 | 1.52 |
| 77 | 17.79 | Al 56% | 1.04 | 0.63 | 0.54 | 0.74 |
| 78 | 17.96 | N 76% | 0.77 | 1.26 | 0.19 | 0.74 |
| 79 | 18.16 | N 81% | 0.65 | 1.57 | 0.37 | 0.86 |
| 80 | 19.08 | N 72% | 1.42 | 1.71 | 0.35 | 1.16 |
| 81 | 19.26 | N 76% | 1.04 | 0.87 | 0.57 | 0.83 |
| 82 | 19.58 | N 70% | 1.46 | 1.32 | 0.39 | 1.06 |
| 83 | 19.63 | N 70% | 1.63 | 1.66 | 0.45 | 1.25 |
| 84 | 19.70 | N 70% | 2.48 | 1.84 | 0.61 | 1.64 |
| 85 | 19.79 | N 72% | 1.61 | 1.97 | 0.36 | 1.31 |
| 86 | 19.81 | N 70% | 1.34 | 1.22 | 0.47 | 1.01 |
| 87 | 19.83 | N 69% | 1.64 | 1.61 | 0.39 | 1.21 |
| 88 | 19.89 | N 68% | 1.36 | 1.34 | 0.35 | 1.02 |
| 89 | 19.94 | N 73% | 1.59 | 1.85 | 0.38 | 1.27 |
| 90 | 20.09 | N 96% | 0.92 | 1.14 | 0.42 | 0.83 |
| 91 | 20.14 | N 78% | 1.51 | 1.88 | 0.43 | 1.27 |
| 92 | 20.23 | N 92% | 0.02 | 1.53 | 0.36 | 0.64 |
| 93 | 20.31 | N 77% | 1.38 | 1.67 | 0.50 | 1.18 |
| 94 | 20.69 | N 74% | 1.10 | 0.65 | 0.40 | 0.72 |
| 95 | 20.72 | N 71% | 1.28 | 1.29 | 0.40 | 0.99 |
| 96 | 20.88 | N 75% | 0.98 | 0.48 | 0.64 | 0.70 |
| 97 | 21.01 | N 77% | 1.68 | 1.36 | 0.64 | 1.23 |
| 98 | 21.06 | N 82% | 1.00 | 0.66 | 0.67 | 0.78 |
| 99 | 21.73 | N 89% | 0.54 | 0.47 | 0.76 | 0.59 |
| 100 | 22.03 | N 92% | 1.10 | 1.16 | 0.28 | 0.84 |
| 101 | 22.32 | N 93% | 1.02 | 1.07 | 0.34 | 0.81 |
| 102 | 22.65 | N 94% | 0.99 | 1.11 | 0.34 | 0.81 |
| 103 | 23.21 | N 88% | 0.73 | 0.60 | 0.67 | 0.67 |
| 104 | 23.71 | N 87% | 0.84 | 0.81 | 0.55 | 0.74 |
| 105 | 23.91 | N 90% | 0.83 | 0.97 | 0.22 | 0.67 |
| 106 | 24.91 | N 85% | 0.98 | 1.08 | 0.54 | 0.87 |
| 107 | 25.79 | N 73% | 0.73 | 0.87 | 0.67 | 0.76 |
| 108 | 26.47 | N 70% | 0.66 | 0.68 | 0.59 | 0.65 |

Over the whole mesh, with the branches numbered by frequency at each wave vector:

| Branch | Range (THz) | Mean γ | Its standard deviation | Heat capacity at 300 K (k) | Mostly |
| --- | --- | --- | --- | --- | --- |
| 1 | 3.43i to 2.15 | 4.46 | 83.25 | 0.644 | K 72% |
| 2 | 0.61 to 2.20 | 1.62 | 2.82 | 0.993 | K 80% |
| 3 | 0.84 to 3.08 | 1.81 | 3.99 | 0.989 | K 56% |
| 4 | 0.97 to 3.30 | 2.03 | 2.65 | 0.984 | K 48% |
| 5 | 1.13 to 3.63 | 2.04 | 2.40 | 0.981 | K 49% |
| 6 | 1.47 to 4.44 | 2.10 | 2.43 | 0.977 | K 48% |
| 7 | 1.56 to 4.55 | 1.91 | 3.49 | 0.975 | K 45% |
| 8 | 1.70 to 4.60 | 1.98 | 1.84 | 0.971 | K 48% |
| 9 | 1.81 to 4.70 | 2.13 | 1.31 | 0.968 | K 50% |
| 10 | 1.87 to 4.78 | 2.28 | 1.69 | 0.966 | K 57% |
| 11 | 1.95 to 5.04 | 2.28 | 2.65 | 0.963 | K 59% |
| 12 | 2.08 to 5.13 | 2.08 | 1.27 | 0.961 | K 51% |
| 13 | 2.46 to 5.17 | 2.25 | 0.82 | 0.959 | K 51% |
| 14 | 2.76 to 5.36 | 1.88 | 0.70 | 0.957 | K 49% |
| 15 | 2.86 to 5.46 | 1.96 | 1.54 | 0.955 | K 53% |
| 16 | 3.06 to 5.49 | 2.10 | 1.02 | 0.952 | Ti 43% |
| 17 | 3.15 to 5.95 | 1.70 | 0.59 | 0.948 | K 44% |
| 18 | 3.18 to 6.21 | 1.72 | 0.81 | 0.945 | Ti 36% |
| 19 | 3.30 to 6.27 | 1.49 | 0.79 | 0.942 | Ti 36% |
| 20 | 3.42 to 6.55 | 1.44 | 1.02 | 0.938 | Ti 34% |
| 21 | 3.47 to 6.87 | 1.09 | 0.63 | 0.935 | Ti 33% |
| 22 | 3.66 to 6.98 | 1.32 | 0.67 | 0.931 | Ti 30% |
| 23 | 3.94 to 7.23 | 1.16 | 0.66 | 0.927 | Ti 30% |
| 24 | 4.72 to 7.28 | 1.15 | 0.70 | 0.923 | Ti 36% |
| 25 | 4.91 to 7.50 | 1.13 | 0.79 | 0.919 | Ti 33% |
| 26 | 4.97 to 7.61 | 1.22 | 0.62 | 0.915 | Ti 38% |
| 27 | 5.02 to 7.91 | 1.34 | 0.90 | 0.911 | Ti 40% |
| 28 | 5.10 to 8.26 | 1.22 | 0.66 | 0.906 | Ti 40% |
| 29 | 5.14 to 8.28 | 0.99 | 0.55 | 0.903 | Ti 32% |
| 30 | 5.32 to 8.49 | 0.94 | 0.54 | 0.899 | Al 30% |
| 31 | 5.44 to 8.54 | 0.96 | 0.57 | 0.894 | Al 28% |
| 32 | 5.80 to 8.78 | 0.92 | 0.61 | 0.890 | Al 30% |
| 33 | 5.97 to 8.86 | 0.94 | 0.52 | 0.886 | Al 27% |
| 34 | 6.58 to 9.06 | 0.93 | 0.49 | 0.881 | Al 29% |
| 35 | 6.61 to 9.21 | 0.72 | 0.52 | 0.877 | Al 31% |
| 36 | 6.91 to 9.28 | 0.70 | 0.51 | 0.872 | Al 26% |
| 37 | 6.96 to 9.35 | 0.65 | 0.37 | 0.868 | Al 37% |
| 38 | 7.05 to 9.47 | 0.61 | 0.46 | 0.863 | Al 37% |
| 39 | 7.13 to 9.59 | 0.50 | 0.40 | 0.858 | Al 40% |
| 40 | 7.39 to 9.83 | 0.63 | 0.40 | 0.852 | Al 34% |
| 41 | 7.44 to 10.05 | 0.65 | 0.32 | 0.847 | Al 41% |
| 42 | 7.53 to 10.14 | 0.69 | 0.27 | 0.842 | Al 36% |
| 43 | 7.64 to 10.32 | 0.62 | 0.29 | 0.836 | Al 42% |
| 44 | 7.90 to 10.67 | 0.57 | 0.27 | 0.829 | Al 46% |
| 45 | 8.03 to 11.04 | 0.53 | 0.31 | 0.822 | Al 46% |
| 46 | 8.27 to 11.20 | 0.57 | 0.30 | 0.814 | Al 44% |
| 47 | 8.66 to 11.21 | 0.65 | 0.22 | 0.806 | Al 43% |
| 48 | 9.19 to 11.36 | 0.62 | 0.20 | 0.799 | Al 43% |
| 49 | 9.49 to 11.75 | 0.67 | 0.19 | 0.792 | Al 38% |
| 50 | 9.58 to 11.99 | 0.77 | 0.22 | 0.785 | N 37% |
| 51 | 9.82 to 12.12 | 0.75 | 0.33 | 0.775 | Al 40% |
| 52 | 10.14 to 12.22 | 0.71 | 0.31 | 0.765 | Al 43% |
| 53 | 10.46 to 12.35 | 0.87 | 0.25 | 0.759 | Al 37% |
| 54 | 10.75 to 12.51 | 0.93 | 0.27 | 0.752 | Al 39% |
| 55 | 10.96 to 12.97 | 0.96 | 0.26 | 0.743 | N 50% |
| 56 | 11.06 to 13.04 | 0.93 | 0.25 | 0.736 | N 48% |
| 57 | 11.34 to 13.28 | 0.87 | 0.17 | 0.728 | N 56% |
| 58 | 11.71 to 13.37 | 0.91 | 0.19 | 0.719 | N 58% |
| 59 | 11.80 to 13.51 | 0.93 | 0.21 | 0.712 | N 54% |
| 60 | 12.30 to 13.64 | 1.03 | 0.21 | 0.704 | N 62% |
| 61 | 12.56 to 14.12 | 1.02 | 0.24 | 0.695 | N 48% |
| 62 | 12.73 to 14.36 | 0.99 | 0.20 | 0.686 | N 65% |
| 63 | 12.96 to 14.57 | 1.07 | 0.25 | 0.679 | N 53% |
| 64 | 13.27 to 14.95 | 0.99 | 0.22 | 0.670 | N 55% |
| 65 | 13.69 to 15.63 | 0.92 | 0.16 | 0.661 | N 58% |
| 66 | 13.95 to 15.77 | 0.90 | 0.12 | 0.654 | N 67% |
| 67 | 14.06 to 15.83 | 0.88 | 0.14 | 0.646 | N 57% |
| 68 | 14.17 to 15.94 | 0.87 | 0.12 | 0.637 | N 58% |
| 69 | 14.42 to 16.28 | 0.83 | 0.11 | 0.629 | N 47% |
| 70 | 14.49 to 16.35 | 0.78 | 0.18 | 0.618 | Al 48% |
| 71 | 14.66 to 16.53 | 0.89 | 0.12 | 0.610 | N 50% |
| 72 | 14.73 to 16.59 | 0.82 | 0.11 | 0.604 | Al 55% |
| 73 | 15.49 to 16.70 | 0.82 | 0.12 | 0.591 | Al 60% |
| 74 | 16.02 to 17.07 | 0.88 | 0.11 | 0.581 | Al 45% |
| 75 | 16.26 to 17.32 | 0.86 | 0.13 | 0.572 | N 57% |
| 76 | 16.43 to 17.68 | 0.82 | 0.12 | 0.561 | N 62% |
| 77 | 17.54 to 18.29 | 0.77 | 0.33 | 0.526 | N 85% |
| 78 | 17.72 to 18.36 | 0.75 | 0.24 | 0.516 | N 89% |
| 79 | 17.91 to 18.82 | 0.98 | 0.26 | 0.507 | N 81% |
| 80 | 18.63 to 19.43 | 1.09 | 0.22 | 0.486 | N 77% |
| 81 | 19.13 to 19.78 | 1.02 | 0.14 | 0.474 | N 76% |
| 82 | 19.47 to 19.93 | 1.06 | 0.13 | 0.465 | N 76% |
| 83 | 19.65 to 20.08 | 1.08 | 0.14 | 0.461 | N 76% |
| 84 | 19.75 to 20.10 | 1.14 | 0.16 | 0.458 | N 76% |
| 85 | 19.79 to 20.13 | 1.18 | 0.18 | 0.456 | N 76% |
| 86 | 19.81 to 20.18 | 1.08 | 0.18 | 0.453 | N 78% |
| 87 | 19.85 to 20.48 | 1.18 | 0.24 | 0.450 | N 78% |
| 88 | 19.89 to 20.63 | 1.17 | 0.23 | 0.448 | N 79% |
| 89 | 19.96 to 20.73 | 1.06 | 0.15 | 0.444 | N 78% |
| 90 | 20.10 to 20.75 | 0.99 | 0.14 | 0.440 | N 80% |
| 91 | 20.14 to 20.85 | 0.89 | 0.16 | 0.437 | N 82% |
| 92 | 20.22 to 20.92 | 0.89 | 0.13 | 0.434 | N 81% |
| 93 | 20.37 to 21.06 | 0.88 | 0.11 | 0.429 | N 80% |
| 94 | 20.68 to 21.11 | 0.87 | 0.08 | 0.424 | N 81% |
| 95 | 20.75 to 21.30 | 0.80 | 0.10 | 0.417 | N 82% |
| 96 | 20.82 to 21.36 | 0.74 | 0.11 | 0.414 | N 83% |
| 97 | 21.04 to 21.62 | 0.91 | 0.16 | 0.409 | N 85% |
| 98 | 21.20 to 21.79 | 0.93 | 0.15 | 0.403 | N 87% |
| 99 | 21.47 to 22.57 | 0.81 | 0.18 | 0.396 | N 89% |
| 100 | 21.65 to 23.13 | 0.81 | 0.18 | 0.383 | N 90% |
| 101 | 21.79 to 23.75 | 0.97 | 0.19 | 0.374 | N 87% |
| 102 | 22.07 to 23.94 | 0.83 | 0.17 | 0.367 | N 88% |
| 103 | 22.19 to 24.44 | 0.73 | 0.09 | 0.355 | N 86% |
| 104 | 22.42 to 25.06 | 0.72 | 0.05 | 0.343 | N 84% |
| 105 | 22.64 to 25.24 | 0.86 | 0.10 | 0.332 | N 85% |
| 106 | 22.80 to 25.45 | 0.77 | 0.12 | 0.323 | N 81% |
| 107 | 23.40 to 26.28 | 0.76 | 0.11 | 0.300 | N 76% |
| 108 | 24.82 to 27.17 | 0.63 | 0.04 | 0.277 | N 79% |

#### Expansion to first order

Warming at a fixed cell builds up a thermal pressure, positive in compression, whose slope with temperature is Σ c·γᵢ/V over the modes, where c is a mode's heat capacity. Letting the cell yield turns that into α = S·Σ c·γ/V. At 300 K, Cv = 2.1094 k per atom and V = 13.745 Å³ per atom, so Cv/V = 2.1188 MPa/K.

| Direction | γ, weighted by heat capacity | Thermal pressure's slope (MPa/K) | α (10⁻⁶/K) |
| --- | --- | --- | --- |
| xx | 1.177 | 2.494 | 5.42 |
| yy | 1.405 | 2.977 | 7.93 |
| zz | 0.996 | 2.111 | 10.97 |
| yz | 0.205 | 0.434 | 24.24 |
| xz | 0.000 | 0.000 | 0.00 |
| xy | 0.000 | 0.000 | −0.01 |

The first three add up to a volume coefficient of 24.3×10⁻⁶/K, and the shears are engineering strains. The tensor's principal values are −2.8, 5.4, 21.7×10⁻⁶/K. Zero-point motion alone swells the static cell by 0.77% in volume. The heat capacity at constant pressure adds T·V·α·C·α, which is 0.0211 k per atom at 300 K.

| T (K) | γ = αBV/Cv | α along a (10⁻⁶/K) | along b | along c | α volume | Volume over the static one (%) | Cp (J/(K mol of atoms)) |
| --- | --- | --- | --- | --- | --- | --- | --- |
| 30 | 3.450 | 0.66 | 0.56 | 2.64 | 2.98 | 0.771 | 0.713 |
| 40 | 2.676 | 0.82 | 1.09 | 3.34 | 4.36 | 0.775 | 1.341 |
| 50 | 2.301 | 1.02 | 1.64 | 4.08 | 5.84 | 0.780 | 2.089 |
| 75 | 1.845 | 1.59 | 2.84 | 5.80 | 9.34 | 0.799 | 4.166 |
| 100 | 1.609 | 2.14 | 3.78 | 7.17 | 12.20 | 0.826 | 6.242 |
| 125 | 1.462 | 2.67 | 4.54 | 8.24 | 14.56 | 0.860 | 8.206 |
| 150 | 1.364 | 3.17 | 5.21 | 9.08 | 16.59 | 0.899 | 10.032 |
| 200 | 1.243 | 4.08 | 6.35 | 10.34 | 19.91 | 0.990 | 13.220 |
| 250 | 1.177 | 4.84 | 7.24 | 11.22 | 22.43 | 1.097 | 15.760 |
| 300 | 1.138 | 5.42 | 7.92 | 11.83 | 24.32 | 1.214 | 17.714 |
| 350 | 1.113 | 5.87 | 8.43 | 12.28 | 25.73 | 1.339 | 19.203 |
| 400 | 1.096 | 6.22 | 8.81 | 12.61 | 26.79 | 1.470 | 20.343 |
| 450 | 1.084 | 6.48 | 9.11 | 12.86 | 27.60 | 1.606 | 21.226 |
| 500 | 1.075 | 6.68 | 9.34 | 13.04 | 28.22 | 1.746 | 21.922 |
| 600 | 1.064 | 6.97 | 9.66 | 13.31 | 29.09 | 2.033 | 22.932 |
| 700 | 1.056 | 7.16 | 9.87 | 13.47 | 29.66 | 2.327 | 23.622 |
| 800 | 1.052 | 7.29 | 10.01 | 13.59 | 30.04 | 2.626 | 24.123 |
| 900 | 1.049 | 7.38 | 10.11 | 13.67 | 30.31 | 2.927 | 24.506 |
| 1000 | 1.046 | 7.44 | 10.19 | 13.73 | 30.51 | 3.232 | 24.811 |

Under 30 K the mesh is too coarse for the few modes that count.

#### The quasi-harmonic approximation over volume

At each of these volumes the cell's shape and the atoms were relaxed in the static potential, and the phonons were calculated again. Energies are in meV per atom, the static one being measured from the static minimum.

| Change (%) | Volume (Å³/atom) | Static energy | Static pressure (GPa) | Lowest mode (THz) | Mean (THz) | Phonons' free energy at 0 K | 300 K | 600 K | 900 K | In the fit |
| --- | --- | --- | --- | --- | --- | --- | --- | --- | --- | --- |
| −3.5 | 13.264 | 5.61 | 3.866 | 2.94i | 12.933 | 80.25 | 58.89 | −13.80 | −122.00 | no |
| −2.0 | 13.470 | 1.78 | 2.115 | 3.20i | 12.763 | 79.20 | 57.41 | −16.17 | −125.35 | no |
| −1.0 | 13.608 | 0.43 | 1.025 | 3.33i | 12.654 | 78.52 | 56.43 | −17.75 | −127.59 | yes |
| 0.0 | 13.745 | 0.00 | 0.000 | 3.43i | 12.546 | 77.86 | 55.48 | −19.27 | −129.73 | yes |
| 1.0 | 13.882 | 0.42 | −0.959 | 3.52i | 12.442 | 77.22 | 54.53 | −20.84 | −131.97 | yes |
| 2.0 | 14.020 | 1.62 | −1.821 | 3.61i | 12.355 | 76.68 | 53.80 | −21.99 | −133.61 | yes |
| 3.5 | 14.226 | 4.72 | −2.981 | 3.70i | 12.235 | 75.94 | 52.76 | −23.69 | −136.03 | yes |
| 5.0 | 14.432 | 9.23 | −4.000 | 3.76i | 12.123 | 75.25 | 51.66 | −25.55 | −138.73 | yes |
| 7.0 | 14.707 | 17.10 | −5.123 | 3.77i | 11.988 | 74.41 | 50.34 | −27.73 | −141.83 | yes |
| 9.5 | 15.051 | 25.52 | −1.994 | 4.15i | 12.286 | 76.29 | 52.71 | −23.83 | −136.09 | no |

Modes that are imaginary or under 0.1 THz are left out of the sums, and take their entropy with them. So the fit uses the longest run of volumes round the static one in which a real lowest mode keeps a third of its frequency, the share that is left out changes by under 0.05%, the cell relaxed, and the results lie on smooth curves.

The static energy is fitted by a third-order Birch–Murnaghan curve, which gives the calculated pressures within 0.02 GPa, and the phonons' free energy by a parabola, which misses it at 300 K by at most 0.106 meV per atom. Their sum F is least at the equilibrium volume. There B = V·∂²F/∂V², α = (∂s/∂V)/B with s the entropy, and Cp = Cv + T·V·B·α².

| T (K) | Volume (Å³/atom) | B (GPa) | α volume (10⁻⁶/K) | The same to first order | Cp (J/(K mol of atoms)) |
| --- | --- | --- | --- | --- | --- |
| 0 | 13.8437 | 98.1 | 0.0 | 0.0 | 0.000 |
| 50 | 13.8439 | 98.0 | 2.2 | 5.8 | 2.115 |
| 75 | 13.8450 | 97.9 | 4.9 | 9.3 | 4.201 |
| 100 | 13.8472 | 97.7 | 7.3 | 12.2 | 6.279 |
| 125 | 13.8500 | 97.6 | 9.3 | 14.6 | 8.241 |
| 150 | 13.8536 | 97.4 | 11.1 | 16.6 | 10.064 |
| 200 | 13.8624 | 97.1 | 14.1 | 19.9 | 13.242 |
| 250 | 13.8731 | 96.7 | 16.4 | 22.4 | 15.762 |
| 300 | 13.8852 | 96.3 | 18.1 | 24.3 | 17.692 |
| 350 | 13.8981 | 95.9 | 19.4 | 25.7 | 19.153 |
| 400 | 13.9118 | 95.6 | 20.4 | 26.8 | 20.263 |
| 450 | 13.9264 | 95.2 | 21.1 | 27.6 | 21.117 |
| 500 | 13.9412 | 94.8 | 21.6 | 28.2 | 21.783 |
| 600 | 13.9720 | 94.0 | 22.4 | 29.1 | 22.734 |
| 700 | 14.0036 | 93.3 | 22.9 | 29.7 | 23.366 |
| 800 | 14.0361 | 92.5 | 23.1 | 30.0 | 23.809 |
| 900 | 14.0688 | 91.8 | 23.3 | 30.3 | 24.134 |
| 1000 | 14.1015 | 91.1 | 23.4 | 30.5 | 24.382 |

#### Error bars

A repeat of ordering F2-3 in a supercell of 1512 atoms had 0.31% of its interpolated modes imaginary beyond 0.3i THz, so it gives no value, and the results are sensitive to those settings.

The fit over volume was repeated without an outer volume.

| Fit | B (GPa) | α volume (10⁻⁶/K) |
| --- | --- | --- |
| All volumes | 96.31 | 18.13 |
| Without the smallest | 95.26 | 17.46 |
| Without the largest | 98.19 | 17.97 |

| Value | Source | Arithmetic | Change |
| --- | --- | --- | --- |
| Volume expansion, first order (10⁻⁶/K) | the two theories | 18.13 − 24.32 | −6.19 |
| Volume expansion, quasi-harmonic over volume (10⁻⁶/K) | the two theories | 24.32 − 18.13 | 6.19 |
| Volume expansion, quasi-harmonic over volume (10⁻⁶/K) | the fit's range | 17.46 − 18.13 | −0.67 |
| Grüneisen parameter, αBV/Cv | the two theories | −6.19 × 0.0468, which is BV/Cv in 10⁶ K | −0.29 |
| Cp (J/(K mol of atoms)) | the expansion's bar | 2 × 6.19/29.86 × 0.18, which is Cp − Cv; 29.86 is the sum of the principal expansions without their signs | 0.07 |
| Bulk modulus, quasi-harmonic over volume (GPa) | the fit's range | 98.19 − 96.31 | 1.88 |

A value's bar is the root of the sum of the squares of its changes, and at least one in the last place that is printed.

### Ordering F2-4

The ordering (Pm, 36 atoms) was taken from DFT and relaxed again in the learned potential, since phonons need a structure at rest in the forces that are used. Its volume went from 13.647 to 13.627 Å³ per atom, a change of −0.1%, and the furthest that an atom moved within the cell was 0.051 Å. The conventional cell is then a = 5.280, b = 3.124 and c = 29.768 Å, with α = 90.0°, β = 92.6° and γ = 90.0°.

The force constants come from moving each of the 36 atoms of the primitive cell by ±0.02 Å along three axes, in a supercell of 3024 atoms whose shortest repeat is 37.1 Å. On a mesh of 20×12×2 wave vectors, which avoids Γ, the frequencies reach 27.11 THz and average 12.55 THz. As interpolated, the lowest is imaginary, at 2.58i THz, and the 0.24% of the modes that are imaginary or under 0.1 THz are left out of every sum.

The softest interpolated modes were calculated again in supercells that hold their wave vectors, which are given in the conventional cell's reciprocal axes.

| q | Atoms in the supercell | Lowest mode as interpolated (THz) | Calculated directly (THz) |
| --- | --- | --- | --- |
| (1/23, 2/23, 6/23) | 828 | 2.68i | 2.55i |
| (0, −1/2, 0) | 72 | 1.31i | 1.31i |

The mesh's modes are spread as follows, per atom of the crystal. Each mode is divided among the elements by their shares of its kinetic energy.

| Frequency (THz) | All | N | Al | S | K | Ti |
| --- | --- | --- | --- | --- | --- | --- |
| 0.00 to 0.90 | 0.0071 | 0.0004 | 0.0003 | 0.0001 | 0.0051 | 0.0012 |
| 0.90 to 1.81 | 0.0360 | 0.0019 | 0.0018 | 0.0037 | 0.0244 | 0.0042 |
| 1.81 to 2.71 | 0.0741 | 0.0038 | 0.0025 | 0.0057 | 0.0462 | 0.0158 |
| 2.71 to 3.61 | 0.1030 | 0.0075 | 0.0049 | 0.0096 | 0.0519 | 0.0292 |
| 3.61 to 4.52 | 0.1196 | 0.0092 | 0.0073 | 0.0148 | 0.0519 | 0.0364 |
| 4.52 to 5.42 | 0.1958 | 0.0151 | 0.0118 | 0.0186 | 0.0779 | 0.0725 |
| 5.42 to 6.33 | 0.1297 | 0.0191 | 0.0200 | 0.0178 | 0.0353 | 0.0375 |
| 6.33 to 7.23 | 0.1521 | 0.0287 | 0.0342 | 0.0284 | 0.0217 | 0.0392 |
| 7.23 to 8.13 | 0.1738 | 0.0398 | 0.0547 | 0.0126 | 0.0077 | 0.0589 |
| 8.13 to 9.04 | 0.1271 | 0.0310 | 0.0437 | 0.0180 | 0.0025 | 0.0319 |
| 9.04 to 9.94 | 0.1419 | 0.0400 | 0.0524 | 0.0161 | 0.0011 | 0.0323 |
| 9.94 to 10.84 | 0.1264 | 0.0400 | 0.0466 | 0.0165 | 0.0008 | 0.0225 |
| 10.84 to 11.75 | 0.0910 | 0.0369 | 0.0384 | 0.0021 | 0.0002 | 0.0134 |
| 11.75 to 12.65 | 0.1236 | 0.0588 | 0.0454 | 0.0011 | 0.0001 | 0.0181 |
| 12.65 to 13.56 | 0.1142 | 0.0701 | 0.0289 | 0.0006 | 0.0001 | 0.0145 |
| 13.56 to 14.46 | 0.1227 | 0.0810 | 0.0296 | 0.0002 | 0.0001 | 0.0117 |
| 14.46 to 15.36 | 0.0890 | 0.0448 | 0.0369 | 0.0002 | 0.0000 | 0.0071 |
| 15.36 to 16.27 | 0.0940 | 0.0415 | 0.0425 | 0.0001 | 0.0000 | 0.0099 |
| 16.27 to 17.17 | 0.0949 | 0.0493 | 0.0344 | 0.0001 | 0.0000 | 0.0110 |
| 17.17 to 18.07 | 0.0431 | 0.0348 | 0.0040 | 0.0001 | 0.0000 | 0.0042 |
| 18.07 to 18.98 | 0.0472 | 0.0400 | 0.0035 | 0.0000 | 0.0000 | 0.0037 |
| 18.98 to 19.88 | 0.0852 | 0.0646 | 0.0173 | 0.0000 | 0.0000 | 0.0033 |
| 19.88 to 20.79 | 0.2549 | 0.2000 | 0.0484 | 0.0000 | 0.0000 | 0.0064 |
| 20.79 to 21.69 | 0.1657 | 0.1376 | 0.0238 | 0.0000 | 0.0000 | 0.0043 |
| 21.69 to 22.59 | 0.0919 | 0.0820 | 0.0082 | 0.0001 | 0.0000 | 0.0016 |
| 22.59 to 23.50 | 0.0576 | 0.0504 | 0.0055 | 0.0000 | 0.0000 | 0.0016 |
| 23.50 to 24.40 | 0.0507 | 0.0421 | 0.0063 | 0.0001 | 0.0000 | 0.0022 |
| 24.40 to 25.30 | 0.0394 | 0.0319 | 0.0055 | 0.0000 | 0.0000 | 0.0019 |
| 25.30 to 26.21 | 0.0235 | 0.0179 | 0.0045 | 0.0000 | 0.0000 | 0.0011 |
| 26.21 to 27.11 | 0.0177 | 0.0130 | 0.0034 | 0.0000 | 0.0000 | 0.0013 |

#### Heat capacity and entropy

With x = hν/kT, a mode adds k·x²eˣ/(eˣ − 1)² to the heat capacity, k[x/(eˣ − 1) − ln(1 − e⁻ˣ)] to the entropy, and hν/2 + kT ln(1 − e⁻ˣ) to the free energy. These are averaged over the mesh, and given per atom. The mean square frequency is 202.62 THz², which corresponds to a Debye temperature of (h/k)·√(5⟨ν²⟩/3) = 882 K.

| T (K) | Free energy (meV) | Energy (meV) | Entropy (k) | Cv (k) | Cv (J/(g K)) |
| --- | --- | --- | --- | --- | --- |
| 0 | 77.86 | 77.86 | 0.0000 | 0.0000 | 0.0000 |
| 30 | 77.84 | 77.93 | 0.0363 | 0.0865 | 0.0273 |
| 40 | 77.79 | 78.04 | 0.0709 | 0.1605 | 0.0507 |
| 50 | 77.71 | 78.21 | 0.1160 | 0.2487 | 0.0785 |
| 75 | 77.31 | 79.01 | 0.2630 | 0.4962 | 0.1567 |
| 100 | 76.56 | 80.35 | 0.4402 | 0.7464 | 0.2357 |
| 125 | 75.40 | 82.22 | 0.6325 | 0.9832 | 0.3105 |
| 150 | 73.83 | 84.58 | 0.8315 | 1.2027 | 0.3799 |
| 200 | 69.38 | 90.61 | 1.2315 | 1.5834 | 0.5001 |
| 250 | 63.23 | 98.10 | 1.6186 | 1.8839 | 0.5950 |
| 300 | 55.47 | 106.74 | 1.9833 | 2.1130 | 0.6674 |
| 350 | 46.18 | 116.23 | 2.3226 | 2.2858 | 0.7220 |
| 400 | 35.49 | 126.37 | 2.6368 | 2.4166 | 0.7633 |
| 450 | 23.49 | 137.01 | 2.9274 | 2.5164 | 0.7948 |
| 500 | 10.29 | 148.03 | 3.1967 | 2.5938 | 0.8192 |
| 600 | −19.39 | 170.88 | 3.6800 | 2.7028 | 0.8537 |
| 700 | −52.96 | 194.50 | 4.1023 | 2.7736 | 0.8760 |
| 800 | −89.95 | 218.62 | 4.4760 | 2.8218 | 0.8913 |
| 900 | −129.99 | 243.09 | 4.8105 | 2.8559 | 0.9020 |
| 1000 | −172.76 | 267.82 | 5.1127 | 2.8809 | 0.9099 |

#### Stiffness

The cell was strained by ±0.6% in each of the six Voigt directions, with shears as engineering strains, and its atoms were relaxed each time. x, y and z are the Cartesian axes in which the conventional cell's unit vectors are a = (−1.000, 0.000, 0.001), b = (0.000, 1.000, 0.000), c = (0.045, 0.000, −0.999). Stresses are in GPa, and positive in tension.

| Strain | xx | yy | zz | yz | xz | xy | Energy (meV/atom) | Largest shift (Å) |
| --- | --- | --- | --- | --- | --- | --- | --- | --- |
| +xx | 1.642 | 0.557 | 0.176 | 0.000 | 0.004 | 0.000 | 0.425 | 0.015 |
| −xx | −1.681 | −0.579 | −0.179 | 0.000 | −0.004 | 0.000 | 0.427 | 0.017 |
| +yy | 0.559 | 1.616 | 0.182 | 0.000 | 0.010 | 0.000 | 0.419 | 0.019 |
| −yy | −0.577 | −1.674 | −0.189 | 0.000 | −0.009 | 0.000 | 0.425 | 0.020 |
| +zz | 0.170 | 0.177 | 0.875 | 0.000 | 0.007 | 0.000 | 0.226 | 0.032 |
| −zz | −0.184 | −0.194 | −0.929 | 0.000 | −0.007 | 0.000 | 0.235 | 0.031 |
| +yz | −0.002 | −0.002 | −0.008 | 0.209 | 0.000 | 0.038 | 0.057 | 0.030 |
| −yz | −0.002 | −0.002 | −0.008 | −0.209 | 0.000 | −0.038 | 0.057 | 0.030 |
| +xz | 0.006 | 0.009 | 0.007 | 0.000 | 0.116 | 0.000 | 0.034 | 0.043 |
| −xz | −0.002 | −0.009 | −0.008 | 0.000 | −0.110 | 0.000 | 0.032 | 0.045 |
| +xy | −0.015 | −0.014 | −0.005 | 0.028 | 0.000 | 0.424 | 0.103 | 0.046 |
| −xy | −0.015 | −0.013 | −0.005 | −0.028 | 0.000 | −0.424 | 0.103 | 0.046 |

Each column of the stiffness is the difference between two such stresses over 0.012. So C₁₁ = (1.642 − (−1.681))/0.012 = 277.0 GPa. Making the matrix symmetric and giving it the relaxed structure's symmetry changes no entry by more than 0.9 GPa.

| C (GPa) | xx | yy | zz | yz | xz | xy |
| --- | --- | --- | --- | --- | --- | --- |
| xx | 277.0 | 94.7 | 29.6 | 0.0 | 0.7 | 0.0 |
| yy | 94.7 | 274.2 | 30.9 | 0.0 | 1.5 | 0.0 |
| zz | 29.6 | 30.9 | 150.3 | 0.0 | 1.2 | 0.0 |
| yz | 0.0 | 0.0 | 0.0 | 34.9 | 0.0 | 5.5 |
| xz | 0.7 | 1.5 | 1.2 | 0.0 | 18.8 | 0.0 |
| xy | 0.0 | 0.0 | 0.0 | 5.5 | 0.0 | 70.7 |

Its least eigenvalue is 18.8 GPa, so it resists every strain. Its inverse is the compliance S, and one over the sum of S's upper left nine entries is the static bulk modulus under even pressure, 97.8 GPa.

#### Grüneisen parameters

The force constants were calculated again in each of the twelve strained cells. A mode with eigenvector e and angular frequency ω then has γᵢ = −⟨e|∂D/∂εᵢ|e⟩/(2ω²) = −∂ln ω/∂εᵢ, where D is the dynamical matrix, and its volume parameter is the mean of γ along x, y and z. The optical modes at Γ are these. Each tensor is given the relaxed structure's symmetry, since a supercell can have less. Modes within 0.005 THz share their mean. No separate long-range electric term is added to the phonons, so the splitting of longitudinal from transverse optical modes is missing at Γ and rough near it.

| Mode | THz | Mostly | γ xx | γ yy | γ zz | γ volume |
| --- | --- | --- | --- | --- | --- | --- |
| 4 | 0.67 | Ti 24% | −2.14 | −0.01 | 1.76 | −0.13 |
| 5 | 0.91 | Ti 33% | 3.53 | 4.23 | 9.09 | 5.62 |
| 6 | 1.40 | Ti 61% | 11.09 | 12.38 | 7.75 | 10.41 |
| 7 | 1.42 | K 36% | −1.44 | −0.50 | −0.72 | −0.89 |
| 8 | 1.51 | Ti 51% | 5.42 | 4.60 | 2.12 | 4.05 |
| 9 | 1.77 | K 65% | −0.42 | 0.10 | 0.41 | 0.03 |
| 10 | 1.85 | K 34% | 1.41 | 1.85 | 4.90 | 2.72 |
| 11 | 1.92 | K 57% | 2.29 | 1.21 | 3.18 | 2.23 |
| 12 | 2.12 | Ti 89% | 41.99 | 44.19 | 8.61 | 31.60 |
| 13 | 2.44 | K 53% | 1.30 | −1.56 | −0.42 | −0.23 |
| 14 | 2.57 | K 50% | 2.84 | 1.15 | 1.70 | 1.89 |
| 15 | 2.71 | K 39% | 0.83 | −3.08 | −1.90 | −1.38 |
| 16 | 2.97 | K 41% | 1.33 | 0.39 | 1.27 | 0.99 |
| 17 | 2.97 | K 74% | 1.33 | 0.39 | 1.27 | 0.99 |
| 18 | 3.15 | K 47% | 2.68 | −0.33 | 1.21 | 1.19 |
| 19 | 3.17 | K 83% | 1.86 | 2.25 | 6.31 | 3.47 |
| 20 | 3.28 | Ti 35% | 0.79 | 0.48 | 1.37 | 0.88 |
| 21 | 3.37 | Al 40% | 0.82 | −1.63 | 0.40 | −0.13 |
| 22 | 3.41 | Al 31% | 0.96 | 1.42 | 2.45 | 1.61 |
| 23 | 4.22 | K 66% | 0.32 | 0.17 | 2.00 | 0.83 |
| 24 | 4.90 | Ti 94% | 4.03 | 1.66 | 1.36 | 2.35 |
| 25 | 4.99 | N 42% | 1.39 | 3.92 | 1.24 | 2.18 |
| 26 | 5.06 | S 61% | 2.77 | 0.64 | 2.88 | 2.10 |
| 27 | 5.10 | K 73% | 0.64 | 1.14 | 1.47 | 1.08 |
| 28 | 5.14 | Ti 95% | 5.13 | 5.02 | 0.64 | 3.60 |
| 29 | 5.26 | Al 58% | −1.00 | −0.77 | 0.31 | −0.49 |
| 30 | 5.54 | K 56% | 1.19 | 1.45 | 4.33 | 2.32 |
| 31 | 5.80 | N 56% | 0.92 | 3.98 | 0.77 | 1.89 |
| 32 | 5.92 | K 60% | 1.28 | 1.44 | 4.26 | 2.33 |
| 33 | 6.23 | S 64% | 1.66 | 0.54 | 2.63 | 1.61 |
| 34 | 6.68 | Al 64% | −0.75 | −0.58 | 0.33 | −0.33 |
| 35 | 6.80 | K 49% | 3.63 | 1.31 | 0.81 | 1.91 |
| 36 | 6.85 | Al 63% | 0.02 | −1.21 | 0.23 | −0.32 |
| 37 | 7.17 | Ti 34% | 1.55 | 1.15 | 1.79 | 1.50 |
| 38 | 7.31 | S 36% | 1.29 | 0.79 | 1.81 | 1.30 |
| 39 | 7.37 | Al 63% | 1.48 | −1.00 | −0.06 | 0.14 |
| 40 | 7.46 | Ti 59% | 2.51 | −0.08 | 0.88 | 1.10 |
| 41 | 7.48 | Ti 32% | 0.74 | −0.11 | 1.36 | 0.66 |
| 42 | 7.54 | N 49% | 3.26 | −0.84 | 0.71 | 1.04 |
| 43 | 7.70 | S 53% | 3.07 | 1.30 | 0.98 | 1.78 |
| 44 | 7.83 | Al 41% | 0.89 | 0.49 | 1.16 | 0.85 |
| 45 | 8.12 | Al 66% | 1.30 | −0.89 | 0.03 | 0.15 |
| 46 | 8.34 | Al 60% | 0.20 | 0.35 | 0.03 | 0.20 |
| 47 | 8.66 | Al 46% | 2.27 | 0.42 | 0.31 | 1.00 |
| 48 | 9.29 | Al 73% | 0.90 | −0.84 | 0.08 | 0.05 |
| 49 | 9.59 | Ti 45% | 1.22 | 0.86 | 0.59 | 0.89 |
| 50 | 9.84 | S 42% | −0.08 | 0.40 | 1.72 | 0.68 |
| 51 | 9.88 | Ti 37% | 1.52 | 0.65 | 0.59 | 0.92 |
| 52 | 10.31 | Al 79% | 0.70 | −0.73 | 0.12 | 0.03 |
| 53 | 10.38 | S 55% | 0.05 | 0.80 | 2.90 | 1.25 |
| 54 | 10.73 | Al 41% | 1.00 | 0.48 | 0.39 | 0.63 |
| 55 | 11.82 | N 95% | 0.44 | −0.51 | 0.75 | 0.22 |
| 56 | 11.94 | Al 57% | 0.37 | 0.34 | 0.36 | 0.36 |
| 57 | 12.02 | N 72% | 1.82 | 0.89 | 0.73 | 1.15 |
| 58 | 12.21 | N 89% | 1.17 | −0.07 | 0.44 | 0.51 |
| 59 | 12.39 | N 49% | 1.02 | 0.38 | 0.49 | 0.63 |
| 60 | 12.89 | N 77% | 2.21 | 1.64 | 0.25 | 1.37 |
| 61 | 13.00 | N 81% | 2.99 | 2.25 | 0.94 | 2.06 |
| 62 | 13.08 | Ti 38% | 0.60 | 0.92 | 0.98 | 0.83 |
| 63 | 13.41 | Ti 56% | 1.43 | 1.46 | 0.37 | 1.09 |
| 64 | 13.51 | N 99% | 1.90 | 0.52 | 0.40 | 0.94 |
| 65 | 13.65 | N 97% | 1.70 | 1.51 | 0.33 | 1.18 |
| 66 | 13.85 | Al 59% | 0.28 | 0.58 | 0.47 | 0.44 |
| 67 | 14.39 | N 96% | 0.81 | 1.70 | 0.64 | 1.05 |
| 68 | 14.51 | N 91% | 1.36 | 1.30 | 0.59 | 1.08 |
| 69 | 14.88 | Al 49% | 0.82 | 0.76 | 1.09 | 0.89 |
| 70 | 15.38 | Al 64% | 0.77 | 0.94 | 0.41 | 0.70 |
| 71 | 15.91 | Al 71% | 0.66 | 1.03 | 0.25 | 0.65 |
| 72 | 16.05 | N 61% | 1.39 | 1.33 | 0.52 | 1.08 |
| 73 | 16.61 | Al 62% | 0.91 | 1.05 | 0.35 | 0.77 |
| 74 | 16.78 | Al 80% | 0.82 | 0.85 | 0.35 | 0.67 |
| 75 | 17.14 | Al 51% | 1.41 | 1.11 | 0.32 | 0.95 |
| 76 | 17.25 | N 70% | 1.62 | −0.12 | 0.30 | 0.60 |
| 77 | 17.75 | Al 55% | 0.73 | 1.13 | 0.40 | 0.76 |
| 78 | 17.97 | N 74% | 1.36 | 0.85 | 0.29 | 0.83 |
| 79 | 18.42 | N 75% | 1.33 | 1.12 | 0.25 | 0.90 |
| 80 | 19.18 | N 72% | 1.66 | 1.31 | 0.33 | 1.10 |
| 81 | 19.28 | N 76% | 0.90 | 1.04 | 0.55 | 0.83 |
| 82 | 19.73 | N 70% | 1.33 | 1.46 | 0.39 | 1.06 |
| 83 | 19.77 | N 70% | 1.61 | 1.50 | 0.43 | 1.18 |
| 84 | 19.91 | N 72% | 1.91 | 1.48 | 0.34 | 1.24 |
| 85 | 19.92 | N 70% | 1.25 | 1.34 | 0.43 | 1.01 |
| 86 | 19.97 | N 69% | 1.60 | 1.52 | 0.40 | 1.17 |
| 87 | 20.02 | N 67% | 1.41 | 1.36 | 0.32 | 1.03 |
| 88 | 20.06 | N 72% | 1.77 | 1.48 | 0.37 | 1.21 |
| 89 | 20.10 | N 94% | 1.17 | 0.94 | 0.36 | 0.82 |
| 90 | 20.14 | N 93% | 1.43 | 0.37 | 0.35 | 0.72 |
| 91 | 20.25 | N 78% | 1.83 | 1.41 | 0.41 | 1.22 |
| 92 | 20.42 | N 76% | 1.60 | 1.29 | 0.49 | 1.13 |
| 93 | 20.58 | N 71% | 1.96 | 2.31 | 0.64 | 1.64 |
| 94 | 20.77 | N 75% | 0.67 | 1.00 | 0.62 | 0.76 |
| 95 | 20.83 | N 72% | 1.48 | 1.45 | 0.54 | 1.16 |
| 96 | 20.83 | N 78% | 1.48 | 1.45 | 0.54 | 1.16 |
| 97 | 20.97 | N 75% | 0.59 | 1.07 | 0.39 | 0.68 |
| 98 | 21.11 | N 80% | 0.64 | 1.01 | 0.58 | 0.74 |
| 99 | 21.67 | N 89% | 0.53 | 0.54 | 0.73 | 0.60 |
| 100 | 22.12 | N 92% | 1.14 | 1.10 | 0.28 | 0.84 |
| 101 | 22.39 | N 93% | 1.09 | 1.01 | 0.33 | 0.81 |
| 102 | 22.72 | N 94% | 1.13 | 1.01 | 0.31 | 0.82 |
| 103 | 22.97 | N 81% | 0.71 | 0.68 | 0.31 | 0.56 |
| 104 | 23.64 | N 86% | 0.67 | 0.76 | 0.55 | 0.66 |
| 105 | 23.98 | N 92% | 0.97 | 0.83 | 0.15 | 0.65 |
| 106 | 25.06 | N 91% | 1.41 | 1.16 | 0.45 | 1.01 |
| 107 | 25.39 | N 73% | 0.61 | 0.71 | 0.42 | 0.58 |
| 108 | 26.46 | N 70% | 0.59 | 0.72 | 0.53 | 0.61 |

Over the whole mesh, with the branches numbered by frequency at each wave vector:

| Branch | Range (THz) | Mean γ | Its standard deviation | Heat capacity at 300 K (k) | Mostly |
| --- | --- | --- | --- | --- | --- |
| 1 | 2.58i to 2.02 | 2.76 | 32.49 | 0.739 | K 81% |
| 2 | 0.63 to 2.24 | 1.58 | 3.96 | 0.993 | K 75% |
| 3 | 0.75 to 2.80 | 1.34 | 3.64 | 0.989 | K 72% |
| 4 | 0.90 to 3.48 | 1.51 | 2.07 | 0.983 | K 59% |
| 5 | 1.09 to 4.42 | 2.84 | 2.47 | 0.980 | K 40% |
| 6 | 1.33 to 4.52 | 2.50 | 2.73 | 0.978 | K 42% |
| 7 | 1.54 to 4.63 | 2.03 | 3.11 | 0.974 | K 50% |
| 8 | 1.64 to 4.71 | 2.52 | 1.58 | 0.970 | K 50% |
| 9 | 1.79 to 4.78 | 2.09 | 1.18 | 0.968 | K 58% |
| 10 | 1.90 to 4.92 | 2.17 | 1.07 | 0.965 | K 57% |
| 11 | 2.04 to 5.18 | 2.12 | 3.15 | 0.962 | K 51% |
| 12 | 2.32 to 5.23 | 2.37 | 3.12 | 0.960 | K 46% |
| 13 | 2.49 to 5.32 | 2.05 | 0.73 | 0.958 | Ti 42% |
| 14 | 2.66 to 5.40 | 1.84 | 0.58 | 0.956 | K 51% |
| 15 | 2.73 to 5.53 | 2.03 | 1.09 | 0.953 | K 50% |
| 16 | 2.97 to 5.61 | 2.07 | 1.18 | 0.951 | K 41% |
| 17 | 3.04 to 5.99 | 1.84 | 0.86 | 0.948 | K 39% |
| 18 | 3.18 to 6.29 | 2.02 | 0.98 | 0.944 | Ti 40% |
| 19 | 3.20 to 6.42 | 1.63 | 1.07 | 0.941 | Ti 34% |
| 20 | 3.32 to 6.80 | 1.44 | 0.87 | 0.937 | Ti 38% |
| 21 | 3.45 to 6.93 | 1.38 | 0.77 | 0.933 | Ti 34% |
| 22 | 3.61 to 7.14 | 1.30 | 0.65 | 0.929 | Ti 28% |
| 23 | 4.23 to 7.24 | 1.04 | 0.60 | 0.925 | Ti 33% |
| 24 | 4.66 to 7.29 | 1.25 | 0.75 | 0.921 | Ti 37% |
| 25 | 4.93 to 7.32 | 1.13 | 0.59 | 0.917 | Ti 33% |
| 26 | 4.95 to 7.49 | 1.22 | 0.62 | 0.914 | Ti 38% |
| 27 | 5.09 to 7.62 | 1.18 | 0.64 | 0.910 | Ti 34% |
| 28 | 5.11 to 7.89 | 1.21 | 0.76 | 0.905 | Ti 39% |
| 29 | 5.31 to 8.24 | 1.01 | 0.64 | 0.901 | Ti 29% |
| 30 | 5.43 to 8.33 | 0.96 | 0.62 | 0.897 | Ti 31% |
| 31 | 5.73 to 8.55 | 0.90 | 0.49 | 0.892 | Ti 30% |
| 32 | 6.01 to 8.76 | 0.84 | 0.47 | 0.888 | Al 30% |
| 33 | 6.26 to 8.79 | 0.96 | 0.43 | 0.884 | Al 29% |
| 34 | 6.54 to 9.06 | 0.99 | 0.46 | 0.879 | Al 29% |
| 35 | 6.69 to 9.20 | 0.86 | 0.46 | 0.875 | Al 29% |
| 36 | 6.93 to 9.32 | 0.80 | 0.38 | 0.869 | Al 32% |
| 37 | 7.13 to 9.47 | 0.72 | 0.43 | 0.865 | Al 36% |
| 38 | 7.21 to 9.64 | 0.81 | 0.46 | 0.860 | Al 31% |
| 39 | 7.26 to 9.84 | 0.65 | 0.44 | 0.855 | Al 38% |
| 40 | 7.39 to 10.08 | 0.73 | 0.38 | 0.850 | Al 34% |
| 41 | 7.44 to 10.15 | 0.70 | 0.30 | 0.845 | Al 38% |
| 42 | 7.53 to 10.26 | 0.76 | 0.33 | 0.840 | Al 36% |
| 43 | 7.63 to 10.32 | 0.74 | 0.36 | 0.835 | Al 37% |
| 44 | 7.76 to 10.65 | 0.67 | 0.38 | 0.829 | Al 42% |
| 45 | 7.96 to 10.69 | 0.63 | 0.38 | 0.823 | Al 41% |
| 46 | 8.16 to 11.05 | 0.61 | 0.32 | 0.815 | Al 40% |
| 47 | 8.57 to 11.14 | 0.74 | 0.28 | 0.809 | Al 41% |
| 48 | 9.04 to 11.29 | 0.67 | 0.28 | 0.802 | Al 43% |
| 49 | 9.53 to 11.44 | 0.71 | 0.21 | 0.795 | Al 41% |
| 50 | 9.64 to 11.76 | 0.71 | 0.25 | 0.788 | Al 46% |
| 51 | 9.82 to 12.00 | 0.74 | 0.29 | 0.780 | Al 39% |
| 52 | 9.92 to 12.19 | 0.71 | 0.33 | 0.771 | Al 38% |
| 53 | 10.30 to 12.31 | 0.77 | 0.27 | 0.763 | Al 40% |
| 54 | 10.45 to 12.57 | 0.84 | 0.33 | 0.756 | N 40% |
| 55 | 10.71 to 12.74 | 1.00 | 0.28 | 0.746 | N 54% |
| 56 | 11.00 to 13.01 | 0.92 | 0.34 | 0.738 | N 47% |
| 57 | 11.35 to 13.10 | 0.92 | 0.20 | 0.729 | N 52% |
| 58 | 11.74 to 13.40 | 0.90 | 0.21 | 0.722 | N 59% |
| 59 | 11.85 to 13.47 | 0.89 | 0.20 | 0.715 | N 56% |
| 60 | 12.16 to 13.58 | 0.94 | 0.25 | 0.708 | N 62% |
| 61 | 12.40 to 13.98 | 1.02 | 0.18 | 0.699 | N 61% |
| 62 | 12.51 to 14.23 | 0.93 | 0.24 | 0.690 | N 66% |
| 63 | 12.90 to 14.46 | 0.99 | 0.21 | 0.681 | N 67% |
| 64 | 13.06 to 15.26 | 1.00 | 0.22 | 0.673 | N 48% |
| 65 | 13.16 to 15.65 | 0.97 | 0.20 | 0.666 | N 64% |
| 66 | 13.32 to 15.79 | 0.91 | 0.16 | 0.657 | N 67% |
| 67 | 13.94 to 15.86 | 0.86 | 0.14 | 0.648 | N 58% |
| 68 | 14.09 to 15.93 | 0.86 | 0.10 | 0.641 | N 66% |
| 69 | 14.36 to 16.30 | 0.83 | 0.13 | 0.631 | N 51% |
| 70 | 14.46 to 16.35 | 0.80 | 0.15 | 0.619 | Al 46% |
| 71 | 14.57 to 16.65 | 0.85 | 0.13 | 0.611 | N 49% |
| 72 | 14.68 to 16.69 | 0.82 | 0.15 | 0.605 | Al 51% |
| 73 | 14.80 to 16.75 | 0.84 | 0.18 | 0.596 | Al 52% |
| 74 | 15.00 to 16.83 | 0.85 | 0.22 | 0.586 | Al 47% |
| 75 | 15.97 to 17.11 | 0.93 | 0.13 | 0.576 | N 43% |
| 76 | 16.40 to 17.34 | 0.89 | 0.24 | 0.567 | N 64% |
| 77 | 16.44 to 18.14 | 0.87 | 0.29 | 0.549 | N 72% |
| 78 | 17.49 to 18.26 | 0.74 | 0.20 | 0.526 | N 88% |
| 79 | 17.71 to 18.51 | 0.76 | 0.16 | 0.516 | N 87% |
| 80 | 18.52 to 19.24 | 0.91 | 0.09 | 0.494 | N 78% |
| 81 | 19.21 to 19.58 | 0.93 | 0.04 | 0.474 | N 75% |
| 82 | 19.41 to 19.85 | 0.96 | 0.10 | 0.464 | N 77% |
| 83 | 19.73 to 20.01 | 1.05 | 0.12 | 0.459 | N 77% |
| 84 | 19.86 to 20.13 | 1.07 | 0.09 | 0.455 | N 76% |
| 85 | 19.91 to 20.20 | 1.07 | 0.08 | 0.452 | N 77% |
| 86 | 19.95 to 20.31 | 1.02 | 0.11 | 0.450 | N 78% |
| 87 | 20.00 to 20.44 | 1.00 | 0.12 | 0.447 | N 78% |
| 88 | 20.07 to 20.65 | 0.96 | 0.14 | 0.443 | N 79% |
| 89 | 20.11 to 20.75 | 0.91 | 0.14 | 0.439 | N 81% |
| 90 | 20.19 to 20.82 | 0.97 | 0.16 | 0.436 | N 80% |
| 91 | 20.26 to 20.84 | 1.04 | 0.22 | 0.433 | N 80% |
| 92 | 20.44 to 20.92 | 1.11 | 0.30 | 0.430 | N 79% |
| 93 | 20.60 to 21.00 | 1.13 | 0.34 | 0.427 | N 79% |
| 94 | 20.64 to 21.13 | 0.93 | 0.20 | 0.423 | N 80% |
| 95 | 20.79 to 21.25 | 0.78 | 0.08 | 0.418 | N 83% |
| 96 | 20.87 to 21.41 | 0.82 | 0.08 | 0.415 | N 82% |
| 97 | 21.05 to 21.67 | 0.89 | 0.12 | 0.408 | N 84% |
| 98 | 21.10 to 21.85 | 0.91 | 0.16 | 0.401 | N 87% |
| 99 | 21.57 to 22.55 | 0.90 | 0.23 | 0.395 | N 90% |
| 100 | 21.64 to 23.14 | 0.83 | 0.21 | 0.382 | N 90% |
| 101 | 21.87 to 23.97 | 1.02 | 0.22 | 0.374 | N 86% |
| 102 | 22.13 to 24.00 | 0.82 | 0.14 | 0.366 | N 89% |
| 103 | 22.22 to 24.48 | 0.73 | 0.09 | 0.354 | N 86% |
| 104 | 22.49 to 25.18 | 0.71 | 0.06 | 0.340 | N 83% |
| 105 | 22.72 to 25.56 | 0.87 | 0.17 | 0.329 | N 85% |
| 106 | 22.90 to 25.65 | 0.83 | 0.16 | 0.322 | N 83% |
| 107 | 23.41 to 26.26 | 0.74 | 0.12 | 0.300 | N 75% |
| 108 | 24.91 to 27.11 | 0.62 | 0.03 | 0.275 | N 79% |

#### Expansion to first order

Warming at a fixed cell builds up a thermal pressure, positive in compression, whose slope with temperature is Σ c·γᵢ/V over the modes, where c is a mode's heat capacity. Letting the cell yield turns that into α = S·Σ c·γ/V. At 300 K, Cv = 2.1130 k per atom and V = 13.627 Å³ per atom, so Cv/V = 2.1408 MPa/K.

| Direction | γ, weighted by heat capacity | Thermal pressure's slope (MPa/K) | α (10⁻⁶/K) |
| --- | --- | --- | --- |
| xx | 1.513 | 3.239 | 9.08 |
| yy | 1.098 | 2.350 | 4.29 |
| zz | 0.969 | 2.074 | 11.32 |
| yz | 0.000 | 0.000 | 0.00 |
| xz | −0.206 | −0.442 | −24.86 |
| xy | 0.000 | 0.000 | 0.00 |

The first three add up to a volume coefficient of 24.7×10⁻⁶/K, and the shears are engineering strains. The tensor's principal values are −2.3, 4.3, 22.7×10⁻⁶/K. Zero-point motion alone swells the static cell by 0.77% in volume. The heat capacity at constant pressure adds T·V·α·C·α, which is 0.0219 k per atom at 300 K.

| T (K) | γ = αBV/Cv | α along a (10⁻⁶/K) | along b | along c | α volume | Volume over the static one (%) | Cp (J/(K mol of atoms)) |
| --- | --- | --- | --- | --- | --- | --- | --- |
| 30 | 3.066 | 1.49 | −0.78 | 3.21 | 2.75 | 0.774 | 0.723 |
| 40 | 2.473 | 2.05 | −0.60 | 3.85 | 4.11 | 0.777 | 1.339 |
| 50 | 2.181 | 2.62 | −0.36 | 4.55 | 5.62 | 0.782 | 2.075 |
| 75 | 1.801 | 3.88 | 0.29 | 6.27 | 9.26 | 0.801 | 4.139 |
| 100 | 1.588 | 4.85 | 0.90 | 7.70 | 12.28 | 0.828 | 6.229 |
| 125 | 1.450 | 5.64 | 1.47 | 8.82 | 14.77 | 0.862 | 8.210 |
| 150 | 1.355 | 6.33 | 2.00 | 9.70 | 16.87 | 0.901 | 10.051 |
| 200 | 1.236 | 7.50 | 2.94 | 10.97 | 20.26 | 0.994 | 13.253 |
| 250 | 1.169 | 8.41 | 3.70 | 11.83 | 22.81 | 1.102 | 15.796 |
| 300 | 1.128 | 9.10 | 4.29 | 12.43 | 24.70 | 1.221 | 17.751 |
| 350 | 1.102 | 9.62 | 4.74 | 12.86 | 26.10 | 1.349 | 19.239 |
| 400 | 1.085 | 10.01 | 5.08 | 13.17 | 27.16 | 1.482 | 20.379 |
| 450 | 1.073 | 10.32 | 5.35 | 13.41 | 27.96 | 1.620 | 21.262 |
| 500 | 1.064 | 10.55 | 5.55 | 13.59 | 28.58 | 1.761 | 21.958 |
| 600 | 1.052 | 10.88 | 5.84 | 13.84 | 29.44 | 2.052 | 22.969 |
| 700 | 1.044 | 11.09 | 6.02 | 14.00 | 30.01 | 2.349 | 23.661 |
| 800 | 1.040 | 11.24 | 6.15 | 14.10 | 30.39 | 2.651 | 24.164 |
| 900 | 1.036 | 11.34 | 6.24 | 14.18 | 30.66 | 2.956 | 24.548 |
| 1000 | 1.034 | 11.41 | 6.31 | 14.24 | 30.85 | 3.264 | 24.856 |

Under 30 K the mesh is too coarse for the few modes that count.

#### The quasi-harmonic approximation over volume

At each of these volumes the cell's shape and the atoms were relaxed in the static potential, and the phonons were calculated again. Energies are in meV per atom, the static one being measured from the static minimum.

| Change (%) | Volume (Å³/atom) | Static energy | Static pressure (GPa) | Lowest mode (THz) | Mean (THz) | Phonons' free energy at 0 K | 300 K | 600 K | 900 K | In the fit |
| --- | --- | --- | --- | --- | --- | --- | --- | --- | --- | --- |
| −3.5 | 13.150 | 5.51 | 3.832 | 1.15i | 12.927 | 80.20 | 58.87 | −13.82 | −122.04 | yes |
| −2.0 | 13.355 | 1.74 | 2.094 | 1.84i | 12.762 | 79.18 | 57.46 | −16.07 | −125.22 | yes |
| −1.0 | 13.491 | 0.43 | 1.013 | 2.05i | 12.655 | 78.52 | 56.49 | −17.66 | −127.50 | yes |
| 0.0 | 13.627 | 0.00 | 0.000 | 2.58i | 12.549 | 77.86 | 55.49 | −19.34 | −129.91 | yes |
| 1.0 | 13.763 | 0.41 | −0.944 | 2.93i | 12.448 | 77.24 | 54.50 | −20.99 | −132.28 | yes |
| 2.0 | 13.900 | 1.59 | −1.815 | 3.27i | 12.349 | 76.63 | 53.57 | −22.51 | −134.43 | yes |
| 3.5 | 14.104 | 4.64 | −2.946 | 3.56i | 12.230 | 75.89 | 52.59 | −24.03 | −136.54 | no |
| 5.0 | 14.308 | 9.03 | −3.910 | 3.96i | 12.119 | 75.22 | 51.61 | −25.58 | −138.69 | no |
| 7.0 | 14.581 | 16.56 | −4.831 | 5.16i | 11.996 | 74.47 | 50.44 | −27.46 | −141.33 | no |
| 9.5 | 14.922 | 23.68 | −1.854 | 3.99i | 12.317 | 76.48 | 53.03 | −23.28 | −135.27 | no |

Modes that are imaginary or under 0.1 THz are left out of the sums, and take their entropy with them. So the fit uses the longest run of volumes round the static one in which a real lowest mode keeps a third of its frequency, the share that is left out changes by under 0.05%, the cell relaxed, and the results lie on smooth curves.

The static energy is fitted by a third-order Birch–Murnaghan curve, which gives the calculated pressures within 0.02 GPa, and the phonons' free energy by a parabola, which misses it at 300 K by at most 0.031 meV per atom. Their sum F is least at the equilibrium volume. There B = V·∂²F/∂V², α = (∂s/∂V)/B with s the entropy, and Cp = Cv + T·V·B·α².

| T (K) | Volume (Å³/atom) | B (GPa) | α volume (10⁻⁶/K) | The same to first order | Cp (J/(K mol of atoms)) |
| --- | --- | --- | --- | --- | --- |
| 0 | 13.7325 | 95.5 | 0.0 | 0.0 | 0.000 |
| 50 | 13.7338 | 95.2 | 5.1 | 5.6 | 2.112 |
| 75 | 13.7362 | 94.9 | 8.9 | 9.3 | 4.189 |
| 100 | 13.7398 | 94.5 | 11.9 | 12.3 | 6.283 |
| 125 | 13.7445 | 94.1 | 14.5 | 14.8 | 8.267 |
| 150 | 13.7497 | 93.6 | 16.7 | 16.9 | 10.109 |
| 200 | 13.7626 | 92.6 | 20.4 | 20.3 | 13.314 |
| 250 | 13.7776 | 91.7 | 23.2 | 22.8 | 15.854 |
| 300 | 13.7945 | 90.6 | 25.5 | 24.7 | 17.802 |
| 350 | 13.8127 | 89.6 | 27.3 | 26.1 | 19.282 |
| 400 | 13.8320 | 88.5 | 28.8 | 27.2 | 20.414 |
| 450 | 13.8524 | 87.4 | 30.0 | 28.0 | 21.291 |
| 500 | 13.8736 | 86.3 | 31.1 | 28.6 | 21.982 |

By 600 K the least free energy has left the volumes in the fit, and no value is given.

#### Error bars

The first-order calculation was repeated with a supercell of 1512 atoms, a mesh of 14×8×2 and strains of ±1.0%. Its lowest mode is 2.40i THz. At 300 K the two runs give the following.

| Run | α along a (10⁻⁶/K) | along b | along c | α volume | γ = αBV/Cv | Static B (GPa) | Cp (J/(K mol of atoms)) | Entropy (J/(K mol of atoms)) |
| --- | --- | --- | --- | --- | --- | --- | --- | --- |
| Main | 9.10 | 4.29 | 12.43 | 24.70 | 1.13 | 97.82 | 17.75 | 16.49 |
| Repeated | 9.78 | 6.76 | 12.46 | 28.10 | 1.28 | 97.78 | 17.77 | 16.44 |

The fit over volume was repeated without an outer volume.

| Fit | B (GPa) | α volume (10⁻⁶/K) |
| --- | --- | --- |
| All volumes | 90.62 | 25.48 |
| Without the smallest | 92.32 | 24.06 |

| Value | Source | Arithmetic | Change |
| --- | --- | --- | --- |
| Volume expansion, first order (10⁻⁶/K) | supercell, mesh and strain | 28.10 − 24.70 | 3.40 |
| Volume expansion, first order (10⁻⁶/K) | the two theories | 25.48 − 24.70 | 0.78 |
| Volume expansion, quasi-harmonic over volume (10⁻⁶/K) | the two theories | 24.70 − 25.48 | −0.78 |
| Volume expansion, quasi-harmonic over volume (10⁻⁶/K) | the fit's range | 24.06 − 25.48 | −1.42 |
| Grüneisen parameter, αBV/Cv | supercell, mesh and strain | 1.28 − 1.13 | 0.15 |
| Grüneisen parameter, αBV/Cv | the two theories | 0.78 × 0.0457, which is BV/Cv in 10⁶ K | 0.04 |
| Cp (J/(K mol of atoms)) | supercell, mesh and strain | 17.77 − 17.75 | 0.02 |
| Cp (J/(K mol of atoms)) | the expansion's bar | 2 × 3.49/29.25 × 0.18, which is Cp − Cv; 29.25 is the sum of the principal expansions without their signs | 0.04 |
| Vibrational entropy (J/(K mol of atoms)) | supercell, mesh and strain | 16.44 − 16.49 | −0.05 |
| Static bulk modulus (GPa) | supercell, mesh and strain | 97.78 − 97.82 | −0.04 |
| Bulk modulus, quasi-harmonic over volume (GPa) | the fit's range | 92.32 − 90.62 | 1.70 |

A value's bar is the root of the sum of the squares of its changes, and at least one in the last place that is printed.

### The polymorph's values

| At 300 K | Value | Error bar | The bar covers | Spread among orderings |
| --- | --- | --- | --- | --- |
| Volume expansion, first order (10⁻⁶/K) | 26.5 | ±7.0 | supercell, mesh and strain (for some orderings); the two theories | 1.6 |
| Volume expansion, quasi-harmonic over volume (10⁻⁶/K) | 22.1 | ±6.1 | the two theories; the fit's range | 4.2 |
| Grüneisen parameter, αBV/Cv | 1.24 | ±0.33 | supercell, mesh and strain (for some orderings); the two theories | 0.09 |
| Cp (J/(K mol of atoms)) | 17.78 | ±0.12 | supercell, mesh and strain (for some orderings); the expansion's bar | 0.02 |
| Vibrational entropy (J/(K mol of atoms)) | 16.52 | not calculated | nothing | 0.02 |
| Static bulk modulus (GPa) | 99.8 | not calculated | nothing | 0.8 |
| Bulk modulus, quasi-harmonic over volume (GPa) | 96.9 | ±1.3 | the fit's range | 5.3 |
| Cp (J/(g K)) | 0.675 | ±0.004 | supercell, mesh and strain (for some orderings); the expansion's bar | 0.001 |
| Debye temperature of the hot limit, from the mean square frequency (K) | 883 | not calculated | nothing | 0 |

The linear expansion of ordering F2-1 at 300 K, to first order and in 10⁻⁶/K, is:

| Run | Along a | Along b | Along c | Least principal value | Middle | Greatest |
| --- | --- | --- | --- | --- | --- | --- |
| Main | 9.0 | 7.5 | 11.6 | 7.5 | 9.0 | 11.6 |
| Repeated with other settings | 3.4 | 7.4 | 11.6 | 3.4 | 7.0 | 12.1 |

As a test, six supercells were drawn from the harmonic phonons' own distribution of displacements, with zero-point motion. This is the rms force that the harmonic constants miss in them, as a share of the whole, at the first of 100, 300 and 600 K where it passes 40%. The test's supercell is smaller than the phonons', and has harmonic constants of its own. A large share need not shift an element's mean frequency much.

| T (K) | All atoms of ordering F2-1 | N | Al | S | K | Ti |
| --- | --- | --- | --- | --- | --- | --- |
| 600 | 36% | 34% | 24% | 29% | 39% | 48% |

| T (K) | All atoms of ordering F2-2 | N | Al | S | K | Ti |
| --- | --- | --- | --- | --- | --- | --- |
| 600 | 35% | 34% | 22% | 31% | 44% | 47% |

| T (K) | All atoms of ordering F2-3 | N | Al | S | K | Ti |
| --- | --- | --- | --- | --- | --- | --- |
| 600 | 35% | 33% | 24% | 34% | 37% | 46% |

| T (K) | All atoms of ordering F2-4 | N | Al | S | K | Ti |
| --- | --- | --- | --- | --- | --- | --- |
| 600 | 38% | 36% | 23% | 33% | 41% | 50% |

Each error bar is the weighted mean of the orderings' own. No bar covers anharmonicity beyond the quasi-harmonic level or the functional's error. A repeat of ordering F2-3 in a supercell of 1512 atoms had 0.31% of its interpolated modes imaginary beyond 0.3i THz, so it gives no value, and the results are sensitive to those settings. The two runs' linear values differ by over half of their range, so the anisotropy isn't resolved. Even at 100 K the two routes give 16.0 and 8.8 × 10⁻⁶/K for ordering F2-1, so their difference may be partly numerical. Even at 100 K the two routes give 12.2 and 7.3 × 10⁻⁶/K for ordering F2-3, so their difference may be partly numerical. With the force constants interpolated between the supercell's own wave vectors, ordering F2-1 has imaginary modes down to 3.55i THz, which are left out of any sum that meets them. At q = (−1/6, 7/18, 2/9) in the conventional cell's reciprocal axes, interpolation gives 3.55i THz, and a supercell that holds that wave vector gives 3.37i THz. So the structure may distort when cold, and values that hang on the lowest modes are unsure. With the force constants interpolated between the supercell's own wave vectors, ordering F2-2 has imaginary modes down to 3.03i THz, which are left out of any sum that meets them. At q = (−1/22, −1/11, −3/11) in the conventional cell's reciprocal axes, interpolation gives 3.03i THz, and a supercell that holds that wave vector gives 3.00i THz. So the structure may distort when cold, and values that hang on the lowest modes are unsure. With the force constants interpolated between the supercell's own wave vectors, ordering F2-3 has imaginary modes down to 3.54i THz, which are left out of any sum that meets them. At q = (1/6, 7/18, 1/18) in the conventional cell's reciprocal axes, interpolation gives 3.54i THz, and a supercell that holds that wave vector gives 3.38i THz. So the structure may distort when cold, and values that hang on the lowest modes are unsure. With the force constants interpolated between the supercell's own wave vectors, ordering F2-4 has imaginary modes down to 2.68i THz, which are left out of any sum that meets them. At q = (1/23, 2/23, 6/23) in the conventional cell's reciprocal axes, interpolation gives 2.68i THz, and a supercell that holds that wave vector gives 2.55i THz. So the structure may distort when cold, and values that hang on the lowest modes are unsure. For Ti in ordering F2-1 48% of the rms force isn't harmonic at 600 K, so that element's motion is rough from there. For Ti in ordering F2-2 47% of the rms force isn't harmonic at 600 K, so that element's motion is rough from there. For Ti in ordering F2-3 46% of the rms force isn't harmonic at 600 K, so that element's motion is rough from there. For Ti in ordering F2-4 50% of the rms force isn't harmonic at 600 K, so that element's motion is rough from there. No separate long-range electric term is added to the phonons, so the splitting of longitudinal from transverse optical modes is missing at Γ and rough near it. Values above room temperature assume that the phase survives. The electrons' heat capacity is left out.

## Inelastic neutron scattering of polymorph F2

The phonons here are calculated in the learned interatomic potential that was used for the structure search.

A neutron that creates a phonon loses that phonon's energy, so the scattering at each momentum transfer Q maps the spectrum. For one mode of angular frequency ω and eigenvector e, the strength is |Σ b·exp(−Q·U·Q/2)·(Q·e)/√m|²·(n + 1)·ħ/(2ω). Σ runs over the primitive cell's N atoms, b is the natural element's coherent scattering length in pymatgen's table, U the atom's mean square displacement, m its mass and n the mode's occupation. The dynamical matrix is taken at Q with the atoms' positions in its phases, so e already holds the phase factor through which the atoms interfere. S(Q, E) is the sum of the strengths in an energy bin, averaged over the directions of Q, and divided by N and by the bin's width. Modes under 0.1 THz are left out.

Polymorph F2 is an ensemble of orderings. This covers ordering F2-1 (P1, 36 atoms), ordering F2-2 (Pm, 36 atoms), ordering F2-3 (P1, 36 atoms) and ordering F2-4 (Pm, 36 atoms), which stand for 50%, 39%, 5% and 5% of its weight at 300 K, each for itself and for any uncalculated orderings that are assigned to it.

### Ordering F2-1

The phonons are the learned potential's, from a supercell of 2952 atoms. In each of 40 shells of Q, 0.25 1/Å thick, 100 vectors were drawn at random. The table gives S(Q, E) in thousandths of fm² per meV and atom, averaged over ranges of Q in 1/Å. Empty rows are skipped. Below the optical modes the scattering comes from few of the vectors, and is the least sure. Warming fills the low modes, but its thermal factor also weakens every one-phonon line, so the warm spectrum can lie under the cold one at high energies.

| Energy (meV) | 20 K, Q 0 to 2 | 20 K, Q 2 to 4 | 20 K, Q 4 to 6 | 20 K, Q 6 to 8 | 20 K, Q 8 to 10 | 300 K, Q 2 to 10 |
| --- | --- | --- | --- | --- | --- | --- |
| 0.0 to 2.6 | 0.1 | 2.1 | 4.3 | 4.4 | 21.0 | 60.7 |
| 2.6 to 5.2 | 0.2 | 3.2 | 10.2 | 24.0 | 31.4 | 84.8 |
| 5.2 to 7.8 | 0.6 | 7.7 | 19.1 | 42.7 | 54.7 | 87.5 |
| 7.8 to 10.4 | 0.6 | 9.1 | 23.7 | 46.1 | 57.1 | 79.2 |
| 10.4 to 13.0 | 0.4 | 7.2 | 17.6 | 41.6 | 49.8 | 59.7 |
| 13.0 to 15.6 | 0.6 | 11.0 | 27.8 | 56.6 | 81.1 | 77.6 |
| 15.6 to 18.3 | 0.6 | 9.6 | 25.6 | 48.2 | 70.8 | 63.0 |
| 18.3 to 20.9 | 0.9 | 11.9 | 29.6 | 53.7 | 85.9 | 66.3 |
| 20.9 to 23.5 | 0.8 | 10.7 | 25.9 | 52.3 | 78.1 | 59.1 |
| 23.5 to 26.1 | 0.8 | 11.4 | 27.0 | 50.1 | 78.3 | 55.7 |
| 26.1 to 28.7 | 1.0 | 11.8 | 32.7 | 58.3 | 90.6 | 62.1 |
| 28.7 to 31.3 | 1.0 | 13.9 | 35.5 | 73.8 | 102.5 | 71.7 |
| 31.3 to 33.9 | 1.1 | 15.4 | 42.9 | 76.8 | 119.8 | 78.1 |
| 33.9 to 36.5 | 1.0 | 12.9 | 32.1 | 61.9 | 79.4 | 53.8 |
| 36.5 to 39.1 | 1.2 | 12.3 | 31.7 | 60.5 | 89.3 | 53.7 |
| 39.1 to 41.7 | 1.3 | 12.0 | 31.9 | 60.3 | 87.3 | 51.9 |
| 41.7 to 44.3 | 1.0 | 8.8 | 21.9 | 41.2 | 61.8 | 36.2 |
| 44.3 to 46.9 | 1.3 | 10.1 | 26.3 | 51.9 | 74.3 | 42.0 |
| 46.9 to 49.5 | 1.1 | 9.8 | 22.9 | 47.5 | 61.6 | 37.4 |
| 49.5 to 52.2 | 1.5 | 14.4 | 34.3 | 61.6 | 93.5 | 52.6 |
| 52.2 to 54.8 | 1.6 | 12.0 | 30.9 | 59.9 | 86.3 | 48.4 |
| 54.8 to 57.4 | 1.7 | 12.7 | 38.6 | 64.2 | 90.5 | 51.7 |
| 57.4 to 60.0 | 1.8 | 14.9 | 37.1 | 62.9 | 97.5 | 52.3 |
| 60.0 to 62.6 | 1.3 | 9.6 | 25.2 | 48.5 | 66.9 | 37.0 |
| 62.6 to 65.2 | 0.9 | 5.3 | 15.5 | 29.9 | 43.5 | 22.8 |
| 65.2 to 67.8 | 1.6 | 8.5 | 21.7 | 39.3 | 57.9 | 30.5 |
| 67.8 to 70.4 | 1.4 | 7.3 | 18.9 | 34.2 | 51.3 | 26.6 |
| 70.4 to 73.0 | 0.4 | 2.6 | 5.3 | 10.5 | 20.0 | 9.0 |
| 73.0 to 75.6 | 2.0 | 10.4 | 29.7 | 53.1 | 82.3 | 41.5 |
| 75.6 to 78.2 | 0.6 | 5.6 | 13.9 | 26.3 | 42.1 | 20.4 |
| 78.2 to 80.8 | 0.4 | 5.1 | 13.3 | 25.1 | 36.1 | 18.5 |
| 80.8 to 83.4 | 2.5 | 26.2 | 68.9 | 122.2 | 202.9 | 99.3 |
| 83.4 to 86.1 | 3.1 | 20.4 | 54.4 | 97.3 | 147.3 | 75.0 |
| 86.1 to 88.7 | 3.0 | 15.5 | 44.1 | 76.9 | 120.4 | 60.6 |
| 88.7 to 91.3 | 2.8 | 12.5 | 33.3 | 63.5 | 91.6 | 47.0 |
| 91.3 to 93.9 | 2.1 | 7.8 | 19.0 | 37.8 | 58.5 | 28.6 |
| 93.9 to 96.5 | 1.5 | 7.2 | 16.4 | 30.0 | 44.9 | 22.6 |
| 96.5 to 99.1 | 1.2 | 4.8 | 12.2 | 23.0 | 35.5 | 17.0 |
| 99.1 to 101.7 | 1.2 | 4.7 | 12.7 | 21.7 | 33.2 | 16.1 |
| 101.7 to 104.3 | 0.8 | 4.1 | 10.0 | 14.0 | 25.5 | 12.0 |
| 104.3 to 106.9 | 0.4 | 1.5 | 4.4 | 6.2 | 11.1 | 5.3 |
| 106.9 to 109.5 | 0.3 | 1.5 | 3.7 | 5.6 | 10.6 | 4.9 |
| 109.5 to 112.1 | 0.2 | 1.1 | 2.4 | 4.1 | 6.6 | 3.3 |
| 112.1 to 114.7 | 0.0 | 0.2 | 0.5 | 0.7 | 2.0 | 0.7 |

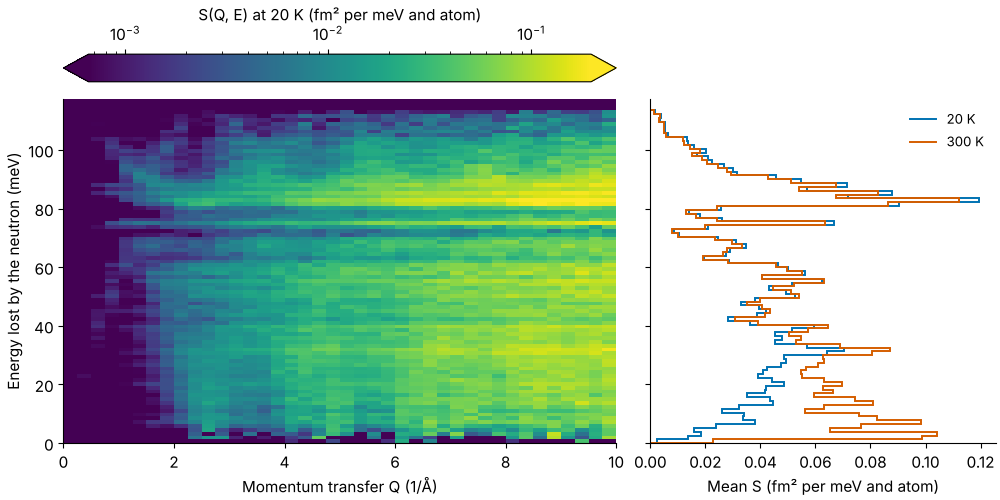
The coherent one-phonon scattering by a powder of ordering F2-1 at 20 K (left, on a logarithmic scale), and its mean over Q from 2 to 10 1/Å at two temperatures (right). The speckle comes from sampling 100 vectors in each shell of Q.

These are the peaks of the mean spectrum at 20 K. A peak is a bin, 1.30 meV wide, that stands over three combined standard errors above the dip between it and any higher one. The search starts after the first bin that lies wholly above 0.1 THz, and at most the ten highest are listed.

| Energy (meV) | THz | S (fm² per meV and atom) | Standard error of S over ten batches of directions |
| --- | --- | --- | --- |
| 20.2 | 4.89 | 0.0487 | ±0.0012 |
| 31.9 | 7.72 | 0.0705 | ±0.0025 |
| 39.8 | 9.62 | 0.0596 | ±0.0019 |
| 50.2 | 12.14 | 0.0524 | ±0.0014 |
| 55.4 | 13.40 | 0.0626 | ±0.0018 |
| 58.0 | 14.03 | 0.0561 | ±0.0022 |
| 75.0 | 18.13 | 0.0667 | ±0.0018 |
| 82.8 | 20.02 | 0.1196 | ±0.0013 |
| 85.4 | 20.65 | 0.0877 | ±0.0014 |
| 88.0 | 21.28 | 0.0716 | ±0.0017 |

### Ordering F2-2

The phonons are the learned potential's, from a supercell of 3024 atoms. In each of 40 shells of Q, 0.25 1/Å thick, 100 vectors were drawn at random. The table gives S(Q, E) in thousandths of fm² per meV and atom, averaged over ranges of Q in 1/Å. Empty rows are skipped. Below the optical modes the scattering comes from few of the vectors, and is the least sure. Warming fills the low modes, but its thermal factor also weakens every one-phonon line, so the warm spectrum can lie under the cold one at high energies.

| Energy (meV) | 20 K, Q 0 to 2 | 20 K, Q 2 to 4 | 20 K, Q 4 to 6 | 20 K, Q 6 to 8 | 20 K, Q 8 to 10 | 300 K, Q 2 to 10 |
| --- | --- | --- | --- | --- | --- | --- |
| 0.0 to 2.6 | 0.1 | 2.9 | 0.9 | 4.2 | 31.8 | 83.3 |
| 2.6 to 5.2 | 0.3 | 4.4 | 13.0 | 25.6 | 40.6 | 97.3 |
| 5.2 to 7.8 | 0.6 | 7.9 | 19.8 | 40.3 | 58.8 | 91.1 |
| 7.8 to 10.4 | 0.5 | 9.0 | 21.1 | 45.7 | 60.6 | 78.7 |
| 10.4 to 13.0 | 0.5 | 8.5 | 20.1 | 42.8 | 57.8 | 65.7 |
| 13.0 to 15.6 | 0.6 | 9.6 | 24.2 | 47.3 | 72.9 | 69.5 |
| 15.6 to 18.2 | 0.6 | 8.1 | 21.0 | 41.6 | 64.1 | 55.6 |
| 18.2 to 20.8 | 0.9 | 12.1 | 29.5 | 53.5 | 87.5 | 67.1 |
| 20.8 to 23.4 | 0.8 | 10.9 | 28.7 | 52.9 | 78.8 | 60.3 |
| 23.4 to 26.0 | 0.8 | 10.7 | 25.0 | 49.3 | 77.0 | 54.9 |
| 26.0 to 28.6 | 0.9 | 10.9 | 30.8 | 57.0 | 83.9 | 59.8 |
| 28.6 to 31.2 | 1.1 | 14.5 | 38.3 | 70.7 | 115.1 | 75.2 |
| 31.2 to 33.8 | 1.0 | 15.1 | 43.0 | 78.8 | 119.1 | 78.9 |
| 33.8 to 36.5 | 0.9 | 11.1 | 29.5 | 53.2 | 72.2 | 48.9 |
| 36.5 to 39.1 | 1.1 | 12.5 | 29.1 | 54.2 | 81.0 | 49.3 |
| 39.1 to 41.7 | 1.1 | 10.5 | 26.7 | 52.8 | 72.5 | 44.9 |
| 41.7 to 44.3 | 1.4 | 11.1 | 31.9 | 57.1 | 79.8 | 47.5 |
| 44.3 to 46.9 | 1.0 | 8.6 | 20.8 | 40.5 | 57.8 | 33.8 |
| 46.9 to 49.5 | 1.2 | 11.4 | 28.6 | 52.5 | 75.4 | 43.5 |
| 49.5 to 52.1 | 1.4 | 15.3 | 33.8 | 66.7 | 90.5 | 53.2 |
| 52.1 to 54.7 | 1.8 | 12.9 | 35.6 | 64.3 | 98.1 | 53.1 |
| 54.7 to 57.3 | 1.9 | 14.5 | 42.4 | 71.2 | 105.2 | 58.3 |
| 57.3 to 59.9 | 1.6 | 15.5 | 39.5 | 71.5 | 102.5 | 56.5 |
| 59.9 to 62.5 | 1.3 | 9.8 | 24.6 | 46.7 | 68.3 | 36.6 |
| 62.5 to 65.1 | 0.9 | 5.3 | 14.1 | 27.5 | 37.0 | 20.3 |
| 65.1 to 67.7 | 1.5 | 8.8 | 20.9 | 42.9 | 64.1 | 32.5 |
| 67.7 to 70.3 | 1.8 | 8.8 | 22.3 | 44.4 | 61.3 | 32.2 |
| 70.3 to 72.9 | 0.6 | 3.3 | 7.5 | 13.6 | 22.3 | 10.8 |
| 72.9 to 75.5 | 2.0 | 9.7 | 27.3 | 50.0 | 74.4 | 38.2 |
| 75.5 to 78.1 | 0.4 | 3.6 | 9.2 | 18.3 | 28.7 | 14.0 |
| 78.1 to 80.7 | 0.2 | 3.5 | 8.2 | 15.2 | 22.3 | 11.6 |
| 80.7 to 83.3 | 1.9 | 21.7 | 57.8 | 104.1 | 169.6 | 84.4 |
| 83.3 to 85.9 | 3.3 | 21.4 | 56.6 | 99.5 | 155.1 | 78.3 |
| 85.9 to 88.5 | 3.2 | 17.5 | 51.6 | 90.0 | 138.0 | 69.4 |
| 88.5 to 91.1 | 2.8 | 13.3 | 35.0 | 64.1 | 100.6 | 49.8 |
| 91.1 to 93.7 | 2.1 | 7.9 | 19.6 | 38.6 | 60.0 | 29.3 |
| 93.7 to 96.3 | 1.5 | 7.2 | 16.4 | 31.6 | 44.2 | 23.0 |
| 96.3 to 98.9 | 1.3 | 5.2 | 14.3 | 24.6 | 41.1 | 19.3 |
| 98.9 to 101.5 | 1.1 | 4.6 | 11.5 | 18.8 | 28.5 | 14.4 |
| 101.5 to 104.1 | 0.8 | 3.6 | 8.5 | 14.6 | 25.8 | 11.9 |
| 104.1 to 106.8 | 0.5 | 2.0 | 6.1 | 8.4 | 16.2 | 7.4 |
| 106.8 to 109.4 | 0.3 | 1.7 | 4.1 | 6.4 | 10.5 | 5.2 |
| 109.4 to 112.0 | 0.2 | 1.1 | 2.4 | 3.9 | 6.3 | 3.1 |
| 112.0 to 114.6 | 0.1 | 0.4 | 0.8 | 1.2 | 3.5 | 1.3 |

These are the peaks of the mean spectrum at 20 K. A peak is a bin, 1.30 meV wide, that stands over three combined standard errors above the dip between it and any higher one. The search starts after the first bin that lies wholly above 0.1 THz, and at most the ten highest are listed.

| Energy (meV) | THz | S (fm² per meV and atom) | Standard error of S over ten batches of directions |
| --- | --- | --- | --- |
| 7.2 | 1.73 | 0.0380 | ±0.0018 |
| 21.5 | 5.19 | 0.0475 | ±0.0008 |
| 33.2 | 8.03 | 0.0641 | ±0.0022 |
| 38.4 | 9.29 | 0.0504 | ±0.0015 |
| 43.6 | 10.55 | 0.0476 | ±0.0014 |
| 59.2 | 14.32 | 0.0591 | ±0.0018 |
| 74.9 | 18.10 | 0.0579 | ±0.0014 |
| 82.7 | 19.99 | 0.1190 | ±0.0017 |
| 85.3 | 20.62 | 0.0918 | ±0.0020 |
| 90.5 | 21.88 | 0.0596 | ±0.0024 |

### Ordering F2-3

The phonons are the learned potential's, from a supercell of 2952 atoms. In each of 40 shells of Q, 0.25 1/Å thick, 100 vectors were drawn at random. The table gives S(Q, E) in thousandths of fm² per meV and atom, averaged over ranges of Q in 1/Å. Empty rows are skipped. Below the optical modes the scattering comes from few of the vectors, and is the least sure. Warming fills the low modes, but its thermal factor also weakens every one-phonon line, so the warm spectrum can lie under the cold one at high energies.

| Energy (meV) | 20 K, Q 0 to 2 | 20 K, Q 2 to 4 | 20 K, Q 4 to 6 | 20 K, Q 6 to 8 | 20 K, Q 8 to 10 | 300 K, Q 2 to 10 |
| --- | --- | --- | --- | --- | --- | --- |
| 0.0 to 2.6 | 0.4 | 3.1 | 6.4 | 10.0 | 74.4 | 156.1 |
| 2.6 to 5.2 | 0.3 | 5.1 | 12.5 | 32.3 | 38.1 | 99.8 |
| 5.2 to 7.8 | 0.6 | 7.8 | 15.7 | 36.7 | 50.0 | 77.7 |
| 7.8 to 10.4 | 0.5 | 8.3 | 19.2 | 39.3 | 55.9 | 72.7 |
| 10.4 to 13.0 | 0.4 | 7.4 | 17.8 | 40.0 | 55.3 | 62.3 |
| 13.0 to 15.6 | 0.6 | 11.0 | 27.0 | 54.2 | 79.8 | 74.7 |
| 15.6 to 18.2 | 0.6 | 9.3 | 24.9 | 47.7 | 71.0 | 61.9 |
| 18.2 to 20.8 | 0.9 | 11.7 | 28.4 | 53.9 | 84.5 | 64.4 |
| 20.8 to 23.4 | 0.8 | 11.2 | 27.9 | 50.9 | 78.7 | 59.4 |
| 23.4 to 26.0 | 0.9 | 11.6 | 27.2 | 53.2 | 77.6 | 56.7 |
| 26.0 to 28.6 | 1.1 | 12.1 | 32.4 | 61.4 | 92.1 | 63.4 |
| 28.6 to 31.2 | 1.2 | 15.2 | 40.3 | 74.4 | 115.2 | 77.8 |
| 31.2 to 33.8 | 1.0 | 13.9 | 41.2 | 72.5 | 115.0 | 74.5 |
| 33.8 to 36.4 | 1.0 | 12.9 | 31.3 | 57.2 | 79.8 | 52.3 |
| 36.4 to 39.0 | 1.1 | 12.5 | 31.7 | 59.1 | 85.0 | 52.5 |
| 39.0 to 41.6 | 1.3 | 12.5 | 30.9 | 62.7 | 85.2 | 51.8 |
| 41.6 to 44.2 | 1.0 | 7.9 | 22.3 | 40.9 | 54.9 | 34.4 |
| 44.2 to 46.8 | 1.3 | 10.5 | 26.3 | 48.2 | 72.0 | 40.6 |
| 46.8 to 49.3 | 0.9 | 9.3 | 23.0 | 44.7 | 61.1 | 36.5 |
| 49.3 to 51.9 | 1.4 | 15.2 | 34.5 | 67.5 | 91.3 | 54.0 |
| 51.9 to 54.5 | 1.6 | 12.0 | 32.7 | 59.0 | 87.7 | 49.1 |
| 54.5 to 57.1 | 1.9 | 13.6 | 39.7 | 67.9 | 101.9 | 56.0 |
| 57.1 to 59.7 | 1.5 | 14.5 | 36.3 | 64.9 | 94.1 | 51.6 |
| 59.7 to 62.3 | 1.4 | 11.0 | 27.9 | 52.3 | 76.1 | 41.2 |
| 62.3 to 64.9 | 0.9 | 5.0 | 14.0 | 26.6 | 36.5 | 20.1 |
| 64.9 to 67.5 | 1.4 | 7.9 | 19.1 | 39.2 | 60.6 | 30.4 |
| 67.5 to 70.1 | 1.5 | 7.5 | 19.3 | 38.3 | 51.5 | 27.8 |
| 70.1 to 72.7 | 0.5 | 2.5 | 5.9 | 10.5 | 17.5 | 8.6 |
| 72.7 to 75.3 | 1.3 | 6.9 | 17.1 | 32.6 | 50.6 | 25.2 |
| 75.3 to 77.9 | 1.2 | 7.8 | 22.6 | 42.4 | 60.3 | 31.3 |
| 77.9 to 80.5 | 0.5 | 6.4 | 16.4 | 31.1 | 46.9 | 23.5 |
| 80.5 to 83.1 | 2.1 | 23.4 | 61.3 | 109.6 | 182.6 | 89.2 |
| 83.1 to 85.7 | 3.3 | 22.1 | 59.9 | 103.9 | 159.1 | 80.7 |
| 85.7 to 88.3 | 3.1 | 16.4 | 47.6 | 82.4 | 128.8 | 65.1 |
| 88.3 to 90.9 | 2.9 | 12.2 | 33.0 | 60.9 | 96.0 | 47.2 |
| 90.9 to 93.5 | 1.9 | 7.7 | 19.4 | 37.2 | 58.5 | 28.5 |
| 93.5 to 96.1 | 1.7 | 7.5 | 17.4 | 32.0 | 47.0 | 23.9 |
| 96.1 to 98.7 | 1.2 | 5.5 | 13.0 | 25.4 | 39.2 | 18.7 |
| 98.7 to 101.3 | 1.1 | 4.3 | 12.1 | 19.4 | 29.8 | 14.6 |
| 101.3 to 103.9 | 0.8 | 4.0 | 9.5 | 14.8 | 25.9 | 12.1 |
| 103.9 to 106.5 | 0.4 | 1.6 | 5.3 | 7.8 | 13.9 | 6.5 |
| 106.5 to 109.1 | 0.3 | 1.8 | 3.9 | 6.2 | 10.6 | 5.2 |
| 109.1 to 111.7 | 0.2 | 1.3 | 2.8 | 3.9 | 7.6 | 3.6 |
| 111.7 to 114.3 | 0.0 | 0.1 | 0.3 | 0.9 | 1.8 | 0.7 |

These are the peaks of the mean spectrum at 20 K. A peak is a bin, 1.30 meV wide, that stands over three combined standard errors above the dip between it and any higher one. The search starts after the first bin that lies wholly above 0.1 THz, and at most the ten highest are listed.

| Energy (meV) | THz | S (fm² per meV and atom) | Standard error of S over ten batches of directions |
| --- | --- | --- | --- |
| 14.9 | 3.61 | 0.0455 | ±0.0022 |
| 20.1 | 4.87 | 0.0497 | ±0.0012 |
| 30.5 | 7.38 | 0.0697 | ±0.0018 |
| 39.6 | 9.58 | 0.0584 | ±0.0013 |
| 50.0 | 12.09 | 0.0529 | ±0.0012 |
| 55.2 | 13.35 | 0.0596 | ±0.0017 |
| 65.6 | 15.86 | 0.0327 | ±0.0008 |
| 76.0 | 18.37 | 0.0453 | ±0.0010 |
| 82.5 | 19.94 | 0.1321 | ±0.0023 |
| 87.7 | 21.20 | 0.0732 | ±0.0014 |

### Ordering F2-4

The phonons are the learned potential's, from a supercell of 3024 atoms. In each of 40 shells of Q, 0.25 1/Å thick, 100 vectors were drawn at random. The table gives S(Q, E) in thousandths of fm² per meV and atom, averaged over ranges of Q in 1/Å. Empty rows are skipped. Below the optical modes the scattering comes from few of the vectors, and is the least sure. Warming fills the low modes, but its thermal factor also weakens every one-phonon line, so the warm spectrum can lie under the cold one at high energies.

| Energy (meV) | 20 K, Q 0 to 2 | 20 K, Q 2 to 4 | 20 K, Q 4 to 6 | 20 K, Q 6 to 8 | 20 K, Q 8 to 10 | 300 K, Q 2 to 10 |
| --- | --- | --- | --- | --- | --- | --- |
| 0.0 to 2.6 | 0.6 | 3.4 | 9.7 | 13.7 | 12.7 | 38.8 |
| 2.6 to 5.2 | 0.3 | 5.1 | 7.7 | 14.5 | 21.9 | 50.0 |
| 5.2 to 7.8 | 0.5 | 7.6 | 18.0 | 42.9 | 44.6 | 83.5 |
| 7.8 to 10.4 | 0.5 | 8.0 | 20.0 | 46.9 | 53.5 | 75.8 |
| 10.4 to 13.0 | 0.5 | 8.4 | 20.9 | 46.2 | 53.6 | 66.3 |
| 13.0 to 15.6 | 0.6 | 9.8 | 25.7 | 51.1 | 73.6 | 72.3 |
| 15.6 to 18.1 | 0.5 | 8.7 | 22.2 | 42.4 | 60.6 | 55.1 |
| 18.1 to 20.7 | 0.9 | 11.7 | 32.5 | 60.0 | 84.3 | 69.0 |
| 20.7 to 23.3 | 0.9 | 11.4 | 29.3 | 58.4 | 80.6 | 63.3 |
| 23.3 to 25.9 | 0.8 | 9.7 | 27.7 | 53.7 | 77.8 | 57.3 |
| 25.9 to 28.5 | 0.9 | 11.4 | 31.0 | 56.6 | 87.9 | 61.2 |
| 28.5 to 31.1 | 1.1 | 15.5 | 42.6 | 78.2 | 108.5 | 77.5 |
| 31.1 to 33.7 | 0.9 | 15.8 | 42.3 | 75.7 | 106.8 | 74.5 |
| 33.7 to 36.3 | 0.8 | 9.8 | 30.7 | 57.4 | 81.3 | 52.9 |
| 36.3 to 38.9 | 1.2 | 11.5 | 30.8 | 56.9 | 83.0 | 51.0 |
| 38.9 to 41.5 | 1.1 | 11.1 | 28.9 | 54.1 | 78.0 | 47.7 |
| 41.5 to 44.1 | 1.4 | 11.0 | 29.1 | 58.7 | 75.6 | 46.3 |
| 44.1 to 46.7 | 0.9 | 8.2 | 22.9 | 41.6 | 61.4 | 35.5 |
| 46.7 to 49.2 | 1.2 | 10.3 | 26.9 | 54.5 | 72.8 | 42.4 |
| 49.2 to 51.8 | 1.8 | 12.8 | 36.4 | 66.2 | 94.3 | 53.9 |
| 51.8 to 54.4 | 1.6 | 14.5 | 36.1 | 66.6 | 95.1 | 53.6 |
| 54.4 to 57.0 | 2.0 | 13.8 | 38.1 | 72.0 | 114.9 | 59.3 |
| 57.0 to 59.6 | 1.6 | 14.1 | 35.7 | 69.4 | 102.3 | 54.3 |
| 59.6 to 62.2 | 1.3 | 10.5 | 27.5 | 48.1 | 71.5 | 38.5 |
| 62.2 to 64.8 | 1.0 | 4.7 | 12.7 | 25.5 | 36.9 | 19.2 |
| 64.8 to 67.4 | 1.3 | 9.5 | 22.0 | 38.8 | 64.6 | 32.1 |
| 67.4 to 70.0 | 1.6 | 9.3 | 23.4 | 42.8 | 59.6 | 31.9 |
| 70.0 to 72.6 | 0.7 | 3.9 | 9.4 | 16.0 | 25.9 | 12.8 |
| 72.6 to 75.2 | 1.8 | 8.8 | 22.1 | 37.6 | 60.0 | 30.2 |
| 75.2 to 77.8 | 0.7 | 4.8 | 12.1 | 23.3 | 35.8 | 17.9 |
| 77.8 to 80.4 | 0.3 | 4.2 | 11.2 | 22.4 | 31.9 | 16.4 |
| 80.4 to 82.9 | 1.4 | 17.2 | 45.1 | 79.4 | 131.5 | 65.3 |
| 82.9 to 85.5 | 3.4 | 23.7 | 64.1 | 120.0 | 181.9 | 92.1 |
| 85.5 to 88.1 | 3.7 | 21.1 | 56.8 | 99.9 | 159.9 | 78.6 |
| 88.1 to 90.7 | 2.7 | 12.4 | 30.5 | 56.9 | 95.8 | 45.8 |
| 90.7 to 93.3 | 2.0 | 9.2 | 21.1 | 36.7 | 61.7 | 30.0 |
| 93.3 to 95.9 | 1.7 | 7.4 | 16.1 | 29.7 | 44.5 | 22.6 |
| 95.9 to 98.5 | 1.3 | 5.2 | 14.0 | 25.1 | 36.5 | 18.4 |
| 98.5 to 101.1 | 1.0 | 4.9 | 10.6 | 16.1 | 28.9 | 13.7 |
| 101.1 to 103.7 | 0.7 | 3.3 | 8.2 | 14.3 | 23.3 | 11.1 |
| 103.7 to 106.3 | 0.6 | 2.7 | 7.4 | 10.8 | 17.3 | 8.6 |
| 106.3 to 108.9 | 0.3 | 1.5 | 4.9 | 7.5 | 13.0 | 6.2 |
| 108.9 to 111.5 | 0.2 | 1.2 | 4.1 | 6.3 | 8.3 | 4.6 |
| 111.5 to 114.0 | 0.0 | 0.2 | 0.5 | 1.3 | 0.9 | 0.7 |

These are the peaks of the mean spectrum at 20 K. A peak is a bin, 1.30 meV wide, that stands over three combined standard errors above the dip between it and any higher one. The search starts after the first bin that lies wholly above 0.1 THz, and at most the ten highest are listed.

| Energy (meV) | THz | S (fm² per meV and atom) | Standard error of S over ten batches of directions |
| --- | --- | --- | --- |
| 20.1 | 4.86 | 0.0497 | ±0.0014 |
| 30.5 | 7.36 | 0.0659 | ±0.0021 |
| 38.2 | 9.24 | 0.0526 | ±0.0019 |
| 43.4 | 10.50 | 0.0449 | ±0.0017 |
| 55.1 | 13.32 | 0.0603 | ±0.0020 |
| 59.0 | 14.26 | 0.0629 | ±0.0022 |
| 74.5 | 18.02 | 0.0466 | ±0.0008 |
| 83.6 | 20.21 | 0.1089 | ±0.0012 |
| 86.2 | 20.84 | 0.0975 | ±0.0008 |
| 90.1 | 21.78 | 0.0544 | ±0.0014 |

### Limits

As a test, six supercells were drawn from the harmonic phonons' own distribution of displacements, with zero-point motion. This is the rms force that the harmonic constants miss in them, as a share of the whole, at the first of 100, 300 and 600 K where it passes 40%. The test's supercell is smaller than the phonons', and has harmonic constants of its own. A large share need not shift an element's mean frequency much.

| T (K) | All atoms of ordering F2-1 | N | Al | S | K | Ti |
| --- | --- | --- | --- | --- | --- | --- |
| 600 | 36% | 34% | 24% | 29% | 39% | 48% |

| T (K) | All atoms of ordering F2-2 | N | Al | S | K | Ti |
| --- | --- | --- | --- | --- | --- | --- |
| 600 | 35% | 34% | 22% | 31% | 44% | 47% |

| T (K) | All atoms of ordering F2-3 | N | Al | S | K | Ti |
| --- | --- | --- | --- | --- | --- | --- |
| 600 | 35% | 33% | 24% | 34% | 37% | 46% |

| T (K) | All atoms of ordering F2-4 | N | Al | S | K | Ti |
| --- | --- | --- | --- | --- | --- | --- |
| 600 | 38% | 36% | 23% | 33% | 41% | 50% |

The bars cover the sampling alone. Incoherent scattering, absorption, scattering by several phonons and the modes' widths are left out, as is which Q and E an instrument can reach. With the force constants interpolated between the supercell's own wave vectors, ordering F2-1 has imaginary modes down to 3.55i THz, which are left out of any sum that meets them. At q = (−1/6, 7/18, 2/9) in the conventional cell's reciprocal axes, interpolation gives 3.55i THz, and a supercell that holds that wave vector gives 3.37i THz. So the structure may distort when cold, and values that hang on the lowest modes are unsure. With the force constants interpolated between the supercell's own wave vectors, ordering F2-2 has imaginary modes down to 3.03i THz, which are left out of any sum that meets them. At q = (−1/22, −1/11, −3/11) in the conventional cell's reciprocal axes, interpolation gives 3.03i THz, and a supercell that holds that wave vector gives 3.00i THz. So the structure may distort when cold, and values that hang on the lowest modes are unsure. With the force constants interpolated between the supercell's own wave vectors, ordering F2-3 has imaginary modes down to 3.54i THz, which are left out of any sum that meets them. At q = (1/6, 7/18, 1/18) in the conventional cell's reciprocal axes, interpolation gives 3.54i THz, and a supercell that holds that wave vector gives 3.38i THz. So the structure may distort when cold, and values that hang on the lowest modes are unsure. With the force constants interpolated between the supercell's own wave vectors, ordering F2-4 has imaginary modes down to 2.68i THz, which are left out of any sum that meets them. At q = (1/23, 2/23, 6/23) in the conventional cell's reciprocal axes, interpolation gives 2.68i THz, and a supercell that holds that wave vector gives 2.55i THz. So the structure may distort when cold, and values that hang on the lowest modes are unsure. For Ti in ordering F2-1 48% of the rms force isn't harmonic at 600 K, so that element's motion is rough from there. For Ti in ordering F2-2 47% of the rms force isn't harmonic at 600 K, so that element's motion is rough from there. For Ti in ordering F2-3 46% of the rms force isn't harmonic at 600 K, so that element's motion is rough from there. For Ti in ordering F2-4 50% of the rms force isn't harmonic at 600 K, so that element's motion is rough from there. No separate long-range electric term is added to the phonons, so the splitting of longitudinal from transverse optical modes is missing at Γ and rough near it.

## Powder patterns and thermal motion of polymorph F2

DFT here is VASP in r²SCAN+rVV10.

The phonons here are calculated in the learned interatomic potential that was used for the structure search.

A powder pattern is how a laboratory would recognise the phase. The lines' places follow from the cell by Bragg's law, λ = 2d sin θ, and their strengths from the structure factor F = Σ f·exp(−2π² g·U·g)·exp(2πi g·r), summed over the atoms. Here g is the reciprocal vector of length 1/d, r an atom's place, U its tensor of mean square displacements, and f its scattering strength. For X-rays f starts at the atomic number and falls with sin θ/λ, and for neutrons it's a fixed length, which doesn't grow with the atomic number. Both come from standard tables for neutral, natural atoms. The wavelength is set to λ = 1.5406 Å (copper Kα₁) throughout.

Polymorph F2 is an ensemble of orderings. Patterns were simulated for ordering F2-1 (P1, 36 atoms), ordering F2-2 (Pm, 36 atoms), ordering F2-3 (P1, 36 atoms) and ordering F2-4 (Pm, 36 atoms), which stand for 50%, 39%, 5% and 5% of its weight at 300 K, each for itself and for any uncalculated orderings that are assigned to it. The drawn pattern is their sum with those weights. Each is a periodic ordering, so disorder within a crystal isn't included.

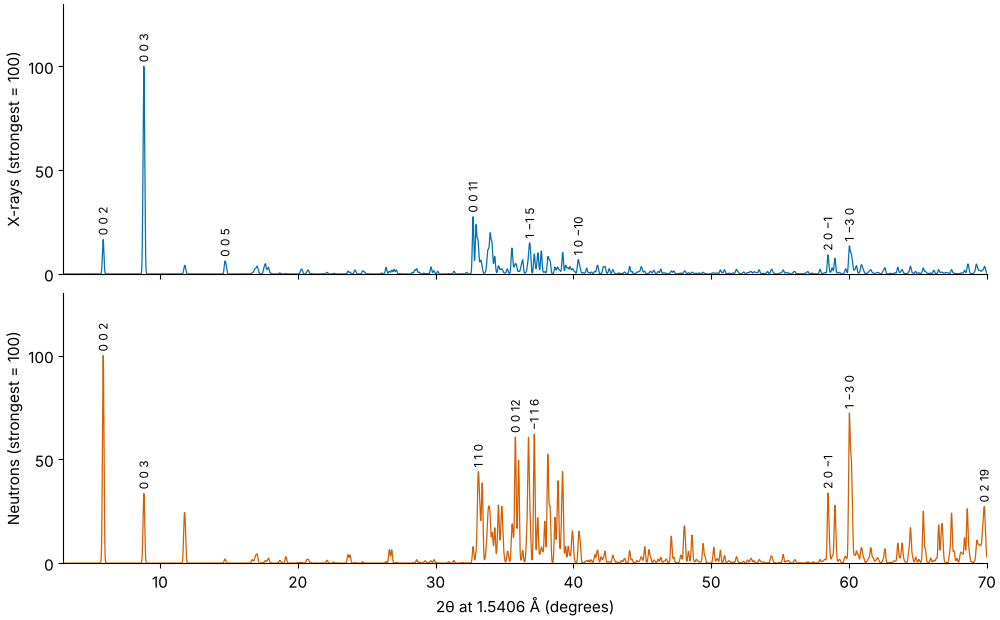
The calculated powder pattern of ordering F2-1, ordering F2-2, ordering F2-3 and ordering F2-4, added by their weights as separate crystallites, for X-rays (top) and neutrons (bottom). Lines are given a full width of 0.12°, and some strong peaks are labelled, in the conventional cell of ordering F2-1, by the reflection that adds the most at their top.

### Ordering F2-1

DFT's static cell, in P1, has a = 3.141, b = 5.267 and c = 29.977 Å, with α = 91.2°, β = 93.0° and γ = 90.1°. The thermal strain comes from the learned potential's phonons in twelve strained cells. To first order it is the elastic compliance times Σ E·γ/V, where E is a mode's energy with its zero-point part, γ its Grüneisen tensor and V the volume. At 300 K that gives 0.43%, 0.40% and 0.49% along a, b and c. The cell then has a = 3.154, b = 5.288 and c = 30.126 Å, with α = 91.2°, β = 93.0° and γ = 90.1°, which is 1.3% larger in volume. The fractional coordinates are left as DFT's.

#### Thermal motion

An atom of mass m has U = Σ E·e·e*/(m·ω²), averaged over the mesh's wave vectors and summed over the branches, where E is a mode's energy with its zero-point part and e the atom's part of its eigenvector. These come from the learned potential's harmonic phonons, on a mesh of 20×12×2. A finite mesh misses a little of the longest waves' motion. At 300 K the distinct sites have the following, in Å², with B = 8π²U for the mean.

| Element and Wyckoff letter | x | y | z | Least U | Middle | Greatest | Mean U | B |
| --- | --- | --- | --- | --- | --- | --- | --- | --- |
| N a | 0.3944 | 0.5593 | 0.0496 | 0.0042 | 0.0045 | 0.0055 | 0.0047 | 0.37 |
| N a | 0.9290 | 0.7316 | 0.1234 | 0.0038 | 0.0053 | 0.0065 | 0.0052 | 0.41 |
| N a | 0.4731 | 0.9025 | 0.1975 | 0.0036 | 0.0043 | 0.0044 | 0.0041 | 0.32 |
| N a | 0.0148 | 0.7551 | 0.2808 | 0.0035 | 0.0035 | 0.0037 | 0.0036 | 0.28 |
| N a | 0.5568 | 0.9251 | 0.3644 | 0.0034 | 0.0035 | 0.0038 | 0.0036 | 0.28 |
| N a | 0.0970 | 0.7740 | 0.4474 | 0.0035 | 0.0036 | 0.0041 | 0.0037 | 0.29 |
| N a | 0.6382 | 0.9440 | 0.5297 | 0.0040 | 0.0042 | 0.0071 | 0.0051 | 0.40 |
| N a | 0.7672 | 0.8685 | 0.7930 | 0.0052 | 0.0061 | 0.0123 | 0.0078 | 0.62 |
| N a | 0.8936 | 0.0634 | 0.0488 | 0.0043 | 0.0044 | 0.0051 | 0.0046 | 0.36 |
| N a | 0.4318 | 0.2300 | 0.1238 | 0.0040 | 0.0052 | 0.0063 | 0.0052 | 0.41 |
| N a | 0.9733 | 0.4037 | 0.1975 | 0.0036 | 0.0043 | 0.0044 | 0.0041 | 0.32 |
| N a | 0.5148 | 0.2550 | 0.2807 | 0.0035 | 0.0035 | 0.0037 | 0.0036 | 0.28 |
| N a | 0.0567 | 0.4245 | 0.3643 | 0.0035 | 0.0035 | 0.0038 | 0.0036 | 0.28 |
| N a | 0.5973 | 0.2753 | 0.4479 | 0.0036 | 0.0036 | 0.0044 | 0.0039 | 0.31 |
| N a | 0.1398 | 0.4564 | 0.5336 | 0.0042 | 0.0043 | 0.0068 | 0.0051 | 0.40 |
| N a | 0.2672 | 0.3633 | 0.7925 | 0.0055 | 0.0059 | 0.0128 | 0.0081 | 0.64 |
| Al a | 0.5048 | 0.9152 | 0.2599 | 0.0032 | 0.0032 | 0.0036 | 0.0033 | 0.26 |
| Al a | 0.0460 | 0.7602 | 0.3434 | 0.0031 | 0.0031 | 0.0035 | 0.0032 | 0.26 |
| Al a | 0.5875 | 0.9330 | 0.4271 | 0.0032 | 0.0032 | 0.0037 | 0.0034 | 0.27 |
| Al a | 0.1282 | 0.7863 | 0.5105 | 0.0036 | 0.0036 | 0.0043 | 0.0038 | 0.30 |
| Al a | 0.0049 | 0.4154 | 0.2600 | 0.0032 | 0.0032 | 0.0036 | 0.0033 | 0.26 |
| Al a | 0.5460 | 0.2593 | 0.3433 | 0.0031 | 0.0031 | 0.0035 | 0.0032 | 0.26 |
| Al a | 0.0873 | 0.4367 | 0.4268 | 0.0032 | 0.0033 | 0.0037 | 0.0034 | 0.27 |
| Al a | 0.7775 | 0.2103 | 0.8142 | 0.0052 | 0.0057 | 0.0107 | 0.0072 | 0.57 |
| S a | 0.2180 | 0.6883 | 0.6939 | 0.0074 | 0.0093 | 0.0161 | 0.0110 | 0.86 |
| S a | 0.8150 | 0.2181 | 0.8901 | 0.0076 | 0.0119 | 0.0538 | 0.0244 | 1.93 |
| K a | 0.3093 | 0.7160 | 0.8779 | 0.0125 | 0.0210 | 0.0247 | 0.0194 | 1.53 |
| K a | 0.6761 | 0.6705 | 0.6084 | 0.0090 | 0.0132 | 0.0533 | 0.0252 | 1.99 |
| K a | 0.3584 | 0.2266 | 0.9782 | 0.0085 | 0.0139 | 0.0401 | 0.0208 | 1.64 |
| K a | 0.7259 | 0.1889 | 0.7100 | 0.0105 | 0.0118 | 0.0195 | 0.0139 | 1.10 |
| Ti a | 0.4079 | 0.9027 | 0.0763 | 0.0043 | 0.0046 | 0.0053 | 0.0047 | 0.37 |
| Ti a | 0.4772 | 0.5542 | 0.1651 | 0.0052 | 0.0061 | 0.0104 | 0.0072 | 0.57 |
| Ti a | 0.2564 | 0.6962 | 0.7717 | 0.0039 | 0.0049 | 0.0084 | 0.0057 | 0.45 |
| Ti a | 0.9068 | 0.4067 | 0.0778 | 0.0040 | 0.0045 | 0.0054 | 0.0046 | 0.36 |
| Ti a | 0.9750 | 0.0536 | 0.1644 | 0.0052 | 0.0061 | 0.0122 | 0.0078 | 0.62 |
| Ti a | 0.6299 | 0.2816 | 0.5141 | 0.0030 | 0.0031 | 0.0042 | 0.0034 | 0.27 |

| T (K) | Mean U of N | Mean U of Al | Mean U of S | Mean U of K | Mean U of Ti |
| --- | --- | --- | --- | --- | --- |
| 0 | 0.0026 | 0.0018 | 0.0030 | 0.0038 | 0.0017 |
| 100 | 0.0030 | 0.0022 | 0.0068 | 0.0075 | 0.0025 |
| 200 | 0.0038 | 0.0029 | 0.0121 | 0.0135 | 0.0039 |
| 300 | 0.0047 | 0.0039 | 0.0177 | 0.0198 | 0.0056 |
| 400 | 0.0059 | 0.0049 | 0.0234 | 0.0262 | 0.0073 |
| 600 | 0.0082 | 0.0070 | 0.0348 | 0.0391 | 0.0108 |
| 900 | 0.0120 | 0.0104 | 0.0520 | 0.0586 | 0.0161 |

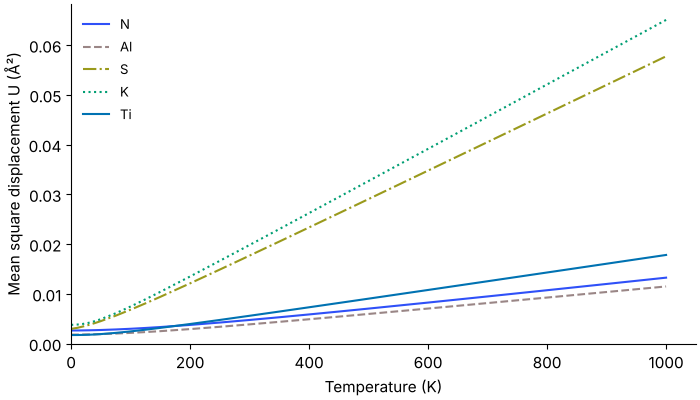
The harmonic mean square displacement along one direction in ordering F2-1, averaged over directions and over each element's atoms. What remains at 0 K is zero-point motion.

#### The strongest X-ray line, worked through

For 0 0 3, d = 10.0264 Å, so 2θ = 8.81° and sin θ/λ = 0.0499 per Å. Each element's sum is over its atoms in the calculated cell of 36, and holds their phases and thermal factors.

| Element | f (electrons) | Sum, real part | Imaginary part |
| --- | --- | --- | --- |
| N | 6.78 | −3.278 | 3.311 |
| Al | 12.45 | 0.035 | 0.530 |
| S | 15.49 | 0.390 | −0.386 |
| K | 18.21 | 1.388 | −1.303 |
| Ti | 21.18 | −3.122 | 2.709 |

Adding f times each sum gives |F| = 80.1 electrons. The line's strength is |F|² times the number of equivalent reflections, 2, times the Lorentz and polarisation factor (1 + cos²2θ)/(sin²θ·cos θ) = 335.9. Neutrons have the same form without the factor 1 + cos²2θ.

#### Lines

From 2θ = 3.1° to 70°, 194 distinct reflections reach 1% of the strongest for X-rays or for neutrons. These are the 150 strongest. Reflections that overlap are listed apart.

| h k l | d (Å) | 2θ (°) | Equivalents | X-ray F (electrons) | X-ray strength (strongest = 100) | Neutron F (fm) | Neutron strength (strongest = 100) |
| --- | --- | --- | --- | --- | --- | --- | --- |
| 0 0 2 | 15.0396 | 5.87 | 2 | 23.6 | 19.6 | 26.1 | 100.0 |
| 0 0 3 | 10.0264 | 8.81 | 2 | 80.1 | 100.0 | 22.3 | 32.4 |
| 0 0 4 | 7.5198 | 11.76 | 2 | 19.1 | 3.2 | 26.4 | 25.7 |
| 0 0 5 | 6.0158 | 14.71 | 2 | 38.8 | 8.3 | 11.2 | 3.0 |
| 0 1 −1 | 5.2255 | 16.95 | 2 | 26.7 | 2.9 | 16.5 | 4.9 |
| 0 1 1 | 5.1886 | 17.08 | 2 | 28.9 | 3.4 | 15.0 | 4.0 |
| 0 1 −2 | 5.0204 | 17.65 | 2 | 40.0 | 6.1 | 11.3 | 2.1 |
| 0 1 2 | 4.9555 | 17.88 | 2 | 27.7 | 2.8 | 15.1 | 3.7 |
| 0 1 3 | 4.6369 | 19.12 | 2 | 7.7 | 0.2 | 15.2 | 3.3 |
| 0 1 −4 | 4.3678 | 20.32 | 2 | 33.3 | 3.2 | 6.2 | 0.5 |
| 0 0 7 | 4.2970 | 20.65 | 2 | 17.0 | 0.8 | 14.0 | 2.4 |
| 0 1 4 | 4.2832 | 20.72 | 2 | 27.5 | 2.1 | 7.8 | 0.7 |
| 0 1 −5 | 4.0128 | 22.13 | 2 | 22.7 | 1.2 | 14.7 | 2.3 |
| 0 0 8 | 3.7599 | 23.64 | 2 | 31.9 | 2.1 | 26.0 | 6.3 |
| 0 1 −6 | 3.6761 | 24.19 | 2 | 30.4 | 1.8 | 6.2 | 0.3 |
| 0 1 6 | 3.6006 | 24.71 | 2 | 36.8 | 2.6 | 12.3 | 1.3 |
| 0 1 −7 | 3.3690 | 26.43 | 2 | 42.5 | 3.0 | 7.8 | 0.5 |
| 0 0 9 | 3.3421 | 26.65 | 2 | 35.8 | 2.1 | 37.0 | 10.2 |
| 0 1 7 | 3.3011 | 26.99 | 2 | 49.0 | 3.8 | 2.8 | 0.1 |
| 0 0 10 | 3.0079 | 29.68 | 2 | 62.0 | 4.9 | 15.0 | 1.4 |
| 0 0 11 | 2.7345 | 32.72 | 2 | 202.5 | 42.7 | 47.2 | 11.2 |
| 1 −1 0 | 2.7099 | 33.03 | 2 | 106.2 | 11.5 | 34.3 | 5.8 |
| −1 1 1 | 2.7071 | 33.06 | 2 | 57.6 | 3.4 | 82.2 | 33.4 |
| 1 1 −1 | 2.7049 | 33.09 | 2 | 112.6 | 12.9 | 32.0 | 5.1 |
| 1 1 0 | 2.7025 | 33.12 | 2 | 53.4 | 2.9 | 85.4 | 36.0 |
| 1 −1 1 | 2.6908 | 33.27 | 2 | 9.5 | 0.1 | 38.7 | 7.3 |
| 1 1 −2 | 2.6857 | 33.34 | 2 | 19.5 | 0.4 | 37.0 | 6.7 |
| −1 1 2 | 2.6828 | 33.37 | 2 | 13.0 | 0.2 | 40.0 | 7.8 |
| 1 1 1 | 2.6785 | 33.43 | 2 | 6.5 | 0.0 | 41.2 | 8.2 |
| 1 −1 2 | 2.6513 | 33.78 | 2 | 76.5 | 5.7 | 12.9 | 0.8 |
| 1 1 −3 | 2.6461 | 33.85 | 2 | 76.7 | 5.7 | 10.6 | 0.5 |
| 0 2 0 | 2.6434 | 33.88 | 2 | 71.6 | 4.9 | 60.4 | 17.3 |
| −1 1 3 | 2.6385 | 33.95 | 2 | 75.1 | 5.4 | 26.1 | 3.2 |
| 0 2 −1 | 2.6380 | 33.96 | 2 | 67.4 | 4.4 | 63.7 | 19.1 |
| 1 1 2 | 2.6348 | 34.00 | 2 | 82.0 | 6.4 | 27.6 | 3.6 |
| 0 2 1 | 2.6285 | 34.08 | 2 | 133.3 | 16.9 | 26.1 | 3.2 |
| 0 2 −2 | 2.6128 | 34.29 | 2 | 93.9 | 8.3 | 66.1 | 20.2 |
| 0 2 2 | 2.5943 | 34.55 | 2 | 26.8 | 0.7 | 44.1 | 8.9 |
| 1 −1 3 | 2.5940 | 34.55 | 2 | 18.5 | 0.3 | 35.1 | 5.6 |
| 1 1 −4 | 2.5889 | 34.62 | 2 | 21.0 | 0.4 | 33.0 | 5.0 |
| −1 1 4 | 2.5773 | 34.78 | 2 | 44.8 | 1.8 | 72.3 | 23.5 |
| 1 1 3 | 2.5741 | 34.83 | 2 | 43.2 | 1.7 | 73.1 | 24.0 |
| 0 2 −3 | 2.5693 | 34.89 | 2 | 35.8 | 1.2 | 47.6 | 10.1 |
| 0 2 3 | 2.5431 | 35.26 | 2 | 23.4 | 0.5 | 32.8 | 4.7 |
| 1 −1 4 | 2.5223 | 35.56 | 2 | 52.8 | 2.4 | 54.3 | 12.8 |
| 1 1 −5 | 2.5174 | 35.64 | 2 | 54.3 | 2.5 | 54.8 | 12.9 |
| 0 2 −4 | 2.5102 | 35.74 | 2 | 60.9 | 3.2 | 51.4 | 11.3 |
| 0 0 12 | 2.5066 | 35.79 | 2 | 70.0 | 4.2 | 139.6 | 83.3 |
| −1 1 5 | 2.5026 | 35.85 | 2 | 59.6 | 3.0 | 47.4 | 9.6 |
| 1 1 4 | 2.4999 | 35.89 | 2 | 60.6 | 3.1 | 46.9 | 9.4 |
| 0 2 4 | 2.4778 | 36.23 | 2 | 51.1 | 2.2 | 6.5 | 0.2 |
| 1 −1 5 | 2.4401 | 36.80 | 2 | 145.2 | 17.0 | 32.6 | 4.3 |
| 0 2 −5 | 2.4388 | 36.82 | 2 | 8.7 | 0.1 | 78.0 | 24.7 |
| 1 1 −6 | 2.4354 | 36.88 | 2 | 136.3 | 14.9 | 30.0 | 3.6 |
| −1 1 6 | 2.4183 | 37.15 | 2 | 109.0 | 9.4 | 119.7 | 57.2 |
| 1 1 5 | 2.4160 | 37.18 | 2 | 101.2 | 8.1 | 119.3 | 56.8 |
| 0 1 11 | 2.4085 | 37.31 | 2 | 54.8 | 2.3 | 10.2 | 0.4 |
| 0 2 5 | 2.4018 | 37.41 | 2 | 99.6 | 7.7 | 61.8 | 15.0 |
| 0 2 −6 | 2.3586 | 38.12 | 2 | 47.7 | 1.7 | 102.4 | 40.0 |
| 1 −1 6 | 2.3509 | 38.25 | 2 | 97.0 | 7.0 | 86.8 | 28.5 |
| 1 1 −7 | 2.3465 | 38.33 | 2 | 94.0 | 6.5 | 86.5 | 28.2 |
| −1 1 7 | 2.3279 | 38.65 | 2 | 64.6 | 3.0 | 74.5 | 20.7 |
| 1 1 6 | 2.3261 | 38.68 | 2 | 62.8 | 2.8 | 71.6 | 19.0 |
| 0 2 6 | 2.3185 | 38.81 | 2 | 66.1 | 3.1 | 66.3 | 16.2 |
| 0 0 13 | 2.3138 | 38.89 | 2 | 32.5 | 0.8 | 109.3 | 43.9 |
| 0 1 −12 | 2.2834 | 39.43 | 2 | 60.2 | 2.5 | 15.3 | 0.8 |
| 0 2 −7 | 2.2727 | 39.62 | 2 | 80.6 | 4.4 | 61.2 | 13.3 |
| 1 −1 7 | 2.2580 | 39.89 | 2 | 60.8 | 2.5 | 69.4 | 16.9 |
| 1 1 −8 | 2.2539 | 39.97 | 2 | 60.8 | 2.5 | 71.6 | 18.0 |
| 0 1 12 | 2.2469 | 40.10 | 2 | 56.9 | 2.2 | 20.4 | 1.5 |
| 1 0 9 | 2.2354 | 40.31 | 2 | 68.5 | 3.1 | 9.4 | 0.3 |
| 1 0 −10 | 2.2338 | 40.34 | 2 | 68.3 | 3.1 | 9.3 | 0.3 |
| 0 2 7 | 2.2309 | 40.40 | 2 | 75.5 | 3.7 | 77.2 | 20.4 |
| 0 2 −8 | 2.1839 | 41.31 | 2 | 50.7 | 1.6 | 29.1 | 2.8 |
| 1 −1 8 | 2.1640 | 41.70 | 2 | 77.2 | 3.6 | 46.1 | 6.9 |
| 1 1 −9 | 2.1602 | 41.78 | 2 | 82.2 | 4.1 | 44.6 | 6.4 |
| 0 0 14 | 2.1485 | 42.02 | 2 | 24.3 | 0.4 | 38.8 | 4.8 |
| 0 2 8 | 2.1416 | 42.16 | 2 | 80.9 | 3.9 | 28.7 | 2.6 |
| 1 0 10 | 2.1214 | 42.58 | 2 | 56.6 | 1.9 | 7.6 | 0.2 |
| 1 0 −11 | 2.1199 | 42.61 | 2 | 56.8 | 1.9 | 7.3 | 0.2 |
| 1 −1 9 | 2.0710 | 43.67 | 2 | 41.5 | 1.0 | 28.7 | 2.5 |
| 1 1 −10 | 2.0675 | 43.75 | 2 | 44.3 | 1.1 | 28.6 | 2.4 |
| 0 2 9 | 2.0526 | 44.08 | 2 | 92.9 | 4.7 | 59.3 | 10.4 |
| 0 2 −10 | 2.0064 | 45.15 | 2 | 60.7 | 1.9 | 19.7 | 1.1 |
| 0 0 15 | 2.0053 | 45.18 | 2 | 21.9 | 0.2 | 61.8 | 10.8 |
| 1 1 −11 | 1.9772 | 45.86 | 2 | 61.1 | 1.8 | 14.9 | 0.6 |
| 0 2 10 | 1.9655 | 46.15 | 2 | 54.4 | 1.4 | 33.3 | 3.0 |
| 0 2 −11 | 1.9206 | 47.29 | 2 | 73.2 | 2.5 | 42.7 | 4.8 |
| 1 −1 11 | 1.8931 | 48.02 | 2 | 49.5 | 1.1 | 89.9 | 20.5 |
| 1 1 −12 | 1.8903 | 48.10 | 2 | 56.1 | 1.4 | 87.9 | 19.6 |
| 0 2 11 | 1.8811 | 48.35 | 2 | 25.1 | 0.3 | 54.5 | 7.5 |
| 0 0 16 | 1.8799 | 48.38 | 2 | 37.2 | 0.6 | 30.1 | 2.3 |
| −1 1 12 | 1.8719 | 48.60 | 2 | 42.4 | 0.8 | 54.9 | 7.5 |
| 1 1 11 | 1.8714 | 48.61 | 2 | 35.1 | 0.5 | 56.4 | 7.9 |
| 0 2 −12 | 1.8380 | 49.55 | 2 | 31.3 | 0.4 | 48.3 | 5.6 |
| 0 2 12 | 1.8003 | 50.67 | 2 | 90.7 | 3.2 | 67.6 | 10.6 |
| 1 −1 13 | 1.7310 | 52.85 | 2 | 54.9 | 1.1 | 31.2 | 2.1 |
| 1 1 −14 | 1.7287 | 52.92 | 2 | 58.3 | 1.2 | 32.2 | 2.2 |
| 0 2 −14 | 1.6845 | 54.42 | 2 | 76.4 | 2.0 | 42.5 | 3.7 |
| 0 2 15 | 1.5819 | 58.28 | 2 | 37.3 | 0.4 | 33.0 | 2.0 |
| 2 0 −1 | 1.5772 | 58.47 | 2 | 230.1 | 15.0 | 169.6 | 53.1 |
| 2 0 0 | 1.5751 | 58.56 | 2 | 28.0 | 0.2 | 51.4 | 4.9 |
| 2 0 −2 | 1.5749 | 58.56 | 2 | 27.2 | 0.2 | 56.5 | 5.9 |
| −1 1 16 | 1.5697 | 58.78 | 2 | 93.9 | 2.5 | 34.6 | 2.2 |
| 1 1 15 | 1.5696 | 58.78 | 2 | 93.1 | 2.4 | 33.2 | 2.0 |
| 0 2 −16 | 1.5473 | 59.71 | 2 | 43.7 | 0.5 | 36.2 | 2.3 |
| 1 −3 0 | 1.5400 | 60.03 | 2 | 116.6 | 3.6 | 114.2 | 23.1 |
| −1 3 1 | 1.5385 | 60.09 | 2 | 135.6 | 4.9 | 117.7 | 24.5 |
| 1 −3 1 | 1.5374 | 60.14 | 2 | 113.8 | 3.5 | 90.6 | 14.5 |
| 1 3 −1 | 1.5373 | 60.14 | 2 | 116.4 | 3.6 | 114.0 | 23.0 |
| 1 3 0 | 1.5359 | 60.20 | 2 | 139.7 | 5.2 | 115.1 | 23.4 |
| 1 3 −2 | 1.5347 | 60.25 | 2 | 114.3 | 3.5 | 93.3 | 15.4 |
| 1 −3 2 | 1.5309 | 60.42 | 2 | 67.2 | 1.2 | 41.5 | 3.0 |
| 1 3 −3 | 1.5282 | 60.54 | 2 | 71.0 | 1.3 | 38.4 | 2.6 |
| 1 −1 16 | 1.5208 | 60.86 | 2 | 139.9 | 5.1 | 66.0 | 7.6 |
| 1 1 −17 | 1.5190 | 60.94 | 2 | 133.9 | 4.6 | 67.2 | 7.8 |
| 1 1 16 | 1.5050 | 61.57 | 2 | 63.9 | 1.0 | 52.5 | 4.7 |
| −1 1 17 | 1.5050 | 61.57 | 2 | 69.3 | 1.2 | 51.8 | 4.6 |
| 0 0 20 | 1.5040 | 61.62 | 2 | 50.5 | 0.6 | 43.5 | 3.2 |
| 1 −1 17 | 1.4591 | 63.73 | 2 | 66.8 | 1.0 | 40.0 | 2.6 |
| 1 1 −18 | 1.4576 | 63.81 | 2 | 64.7 | 1.0 | 41.8 | 2.8 |
| 0 2 17 | 1.4565 | 63.86 | 2 | 92.0 | 2.0 | 86.3 | 12.0 |
| 1 1 17 | 1.4444 | 64.46 | 2 | 113.2 | 2.9 | 91.1 | 13.3 |
| −1 1 18 | 1.4443 | 64.46 | 2 | 114.8 | 3.0 | 88.3 | 12.5 |
| 2 0 8 | 1.4267 | 65.35 | 2 | 29.8 | 0.2 | 36.5 | 2.1 |
| 0 2 −18 | 1.4259 | 65.40 | 2 | 102.6 | 2.3 | 113.5 | 20.2 |
| 1 −1 18 | 1.4014 | 66.69 | 2 | 28.2 | 0.2 | 110.1 | 18.5 |
| 1 1 −19 | 1.3999 | 66.77 | 2 | 27.4 | 0.2 | 109.6 | 18.2 |
| 0 2 18 | 1.3994 | 66.79 | 2 | 28.8 | 0.2 | 66.1 | 6.6 |
| 1 1 18 | 1.3876 | 67.44 | 2 | 88.7 | 1.6 | 115.7 | 20.0 |
| −1 1 19 | 1.3875 | 67.44 | 2 | 90.5 | 1.7 | 116.3 | 20.3 |
| −1 3 10 | 1.3747 | 68.16 | 2 | 47.9 | 0.5 | 58.4 | 5.0 |
| 1 3 9 | 1.3732 | 68.24 | 2 | 45.8 | 0.4 | 58.5 | 5.0 |
| 0 2 −19 | 1.3708 | 68.38 | 2 | 92.6 | 1.7 | 93.5 | 12.9 |
| 1 −3 10 | 1.3669 | 68.60 | 2 | 45.3 | 0.4 | 64.0 | 6.0 |
| 2 0 10 | 1.3666 | 68.62 | 2 | 129.6 | 3.4 | 43.1 | 2.7 |
| 2 0 −12 | 1.3658 | 68.67 | 2 | 133.8 | 3.6 | 48.1 | 3.4 |
| 1 3 −11 | 1.3646 | 68.73 | 2 | 50.5 | 0.5 | 63.9 | 6.0 |
| −2 2 1 | 1.3556 | 69.25 | 2 | 46.0 | 0.4 | 59.0 | 5.0 |
| 2 −2 0 | 1.3549 | 69.29 | 2 | 48.8 | 0.5 | 63.5 | 5.8 |
| 2 2 −1 | 1.3532 | 69.39 | 2 | 46.4 | 0.4 | 56.7 | 4.6 |
| 2 2 −2 | 1.3525 | 69.44 | 2 | 39.5 | 0.3 | 58.8 | 5.0 |
| 2 −2 1 | 1.3515 | 69.49 | 2 | 61.5 | 0.7 | 65.1 | 6.1 |
| 2 2 −3 | 1.3490 | 69.64 | 2 | 60.7 | 0.7 | 63.5 | 5.8 |
| −2 2 3 | 1.3488 | 69.66 | 2 | 17.3 | 0.1 | 40.2 | 2.3 |
| 1 −1 19 | 1.3473 | 69.74 | 2 | 50.2 | 0.5 | 91.7 | 12.0 |
| 2 2 1 | 1.3466 | 69.79 | 2 | 12.1 | 0.0 | 43.9 | 2.8 |
| 1 1 −20 | 1.3460 | 69.82 | 2 | 53.8 | 0.6 | 89.9 | 11.6 |
| 0 2 19 | 1.3459 | 69.83 | 2 | 72.1 | 1.0 | 112.2 | 18.0 |
| 2 −2 2 | 1.3454 | 69.86 | 2 | 25.3 | 0.1 | 46.3 | 3.1 |

### Ordering F2-2

DFT's static cell, in Pm, has a = 5.286, b = 3.120 and c = 29.761 Å, with α = 90.0°, β = 91.7° and γ = 90.0°. The thermal strain comes from the learned potential's phonons in twelve strained cells. To first order it is the elastic compliance times Σ E·γ/V, where E is a mode's energy with its zero-point part, γ its Grüneisen tensor and V the volume. At 300 K that gives 0.45%, 0.30% and 0.47% along a, b and c. The cell then has a = 5.310, b = 3.130 and c = 29.901 Å, with α = 90.0°, β = 91.6° and γ = 90.0°, which is 1.2% larger in volume. The fractional coordinates are left as DFT's.

#### Thermal motion

An atom of mass m has U = Σ E·e·e*/(m·ω²), averaged over the mesh's wave vectors and summed over the branches, where E is a mode's energy with its zero-point part and e the atom's part of its eigenvector. These come from the learned potential's harmonic phonons, on a mesh of 20×12×2. A finite mesh misses a little of the longest waves' motion. At 300 K the distinct sites have the following, in Å², with B = 8π²U for the mean.

| Element and Wyckoff letter | x | y | z | Least U | Middle | Greatest | Mean U | B |
| --- | --- | --- | --- | --- | --- | --- | --- | --- |
| N a | 0.4547 | 0.9997 | 0.9527 | 0.0043 | 0.0049 | 0.0054 | 0.0048 | 0.38 |
| N b | 0.2770 | 0.4994 | 0.8784 | 0.0040 | 0.0052 | 0.0067 | 0.0053 | 0.42 |
| N a | 0.1016 | 0.0000 | 0.8038 | 0.0036 | 0.0045 | 0.0046 | 0.0042 | 0.33 |
| N b | 0.2476 | 0.4997 | 0.7199 | 0.0035 | 0.0036 | 0.0037 | 0.0036 | 0.28 |
| N a | 0.0714 | 0.9997 | 0.6357 | 0.0034 | 0.0035 | 0.0038 | 0.0036 | 0.28 |
| N b | 0.2206 | 0.4996 | 0.5522 | 0.0035 | 0.0035 | 0.0041 | 0.0037 | 0.29 |
| N a | 0.0446 | 0.9996 | 0.4692 | 0.0040 | 0.0041 | 0.0071 | 0.0051 | 0.40 |
| N a | 0.1117 | 0.0004 | 0.2072 | 0.0048 | 0.0048 | 0.0101 | 0.0066 | 0.52 |
| N b | 0.9505 | 0.4997 | 0.9536 | 0.0043 | 0.0047 | 0.0050 | 0.0047 | 0.37 |
| N a | 0.7785 | 0.0000 | 0.8780 | 0.0042 | 0.0051 | 0.0064 | 0.0052 | 0.41 |
| N b | 0.6002 | 0.4998 | 0.8037 | 0.0036 | 0.0045 | 0.0045 | 0.0042 | 0.33 |
| N a | 0.7477 | 0.9997 | 0.7200 | 0.0035 | 0.0036 | 0.0037 | 0.0036 | 0.28 |
| N b | 0.5719 | 0.4997 | 0.6358 | 0.0034 | 0.0035 | 0.0038 | 0.0036 | 0.28 |
| N a | 0.7192 | 0.9996 | 0.5517 | 0.0036 | 0.0037 | 0.0044 | 0.0039 | 0.31 |
| N b | 0.5319 | 0.4996 | 0.4653 | 0.0042 | 0.0043 | 0.0068 | 0.0051 | 0.40 |
| N b | 0.6120 | 0.5004 | 0.2057 | 0.0048 | 0.0055 | 0.0131 | 0.0078 | 0.62 |
| Al a | 0.0872 | 0.9997 | 0.7410 | 0.0032 | 0.0033 | 0.0036 | 0.0033 | 0.26 |
| Al b | 0.2386 | 0.4997 | 0.6568 | 0.0031 | 0.0031 | 0.0035 | 0.0032 | 0.26 |
| Al a | 0.0612 | 0.9996 | 0.5726 | 0.0032 | 0.0032 | 0.0037 | 0.0034 | 0.27 |
| Al b | 0.2045 | 0.4996 | 0.4887 | 0.0036 | 0.0036 | 0.0042 | 0.0038 | 0.30 |
| Al b | 0.2802 | 0.5004 | 0.2259 | 0.0044 | 0.0048 | 0.0068 | 0.0053 | 0.42 |
| Al b | 0.5870 | 0.4997 | 0.7409 | 0.0032 | 0.0033 | 0.0036 | 0.0033 | 0.26 |
| Al a | 0.7395 | 0.9997 | 0.6570 | 0.0031 | 0.0032 | 0.0035 | 0.0032 | 0.26 |
| Al b | 0.5575 | 0.4996 | 0.5729 | 0.0032 | 0.0033 | 0.0037 | 0.0034 | 0.27 |
| S b | 0.2936 | 0.5000 | 0.3040 | 0.0065 | 0.0116 | 0.0171 | 0.0117 | 0.93 |
| S b | 0.8126 | 0.5003 | 0.1142 | 0.0054 | 0.0072 | 0.0109 | 0.0078 | 0.62 |
| K a | 0.3052 | 0.0002 | 0.1188 | 0.0085 | 0.0138 | 0.0277 | 0.0167 | 1.32 |
| K a | 0.3132 | 0.9998 | 0.3900 | 0.0089 | 0.0132 | 0.0624 | 0.0282 | 2.22 |
| K a | 0.7906 | 0.9999 | 0.0231 | 0.0069 | 0.0108 | 0.0340 | 0.0172 | 1.36 |
| K a | 0.7905 | 0.9999 | 0.2870 | 0.0121 | 0.0125 | 0.0153 | 0.0133 | 1.05 |
| Ti a | 0.1118 | 0.9996 | 0.9256 | 0.0044 | 0.0045 | 0.0054 | 0.0048 | 0.38 |
| Ti a | 0.4497 | 0.0018 | 0.8363 | 0.0051 | 0.0068 | 0.0130 | 0.0083 | 0.65 |
| Ti b | 0.6073 | 0.4993 | 0.9239 | 0.0040 | 0.0045 | 0.0056 | 0.0047 | 0.37 |
| Ti b | 0.9505 | 0.5012 | 0.8371 | 0.0052 | 0.0067 | 0.0148 | 0.0089 | 0.70 |
| Ti a | 0.7092 | 0.9996 | 0.4850 | 0.0030 | 0.0031 | 0.0042 | 0.0034 | 0.27 |
| Ti a | 0.7876 | 0.0004 | 0.1812 | 0.0039 | 0.0043 | 0.0063 | 0.0048 | 0.38 |

| T (K) | Mean U of N | Mean U of Al | Mean U of S | Mean U of K | Mean U of Ti |
| --- | --- | --- | --- | --- | --- |
| 0 | 0.0026 | 0.0018 | 0.0029 | 0.0038 | 0.0017 |
| 100 | 0.0030 | 0.0021 | 0.0042 | 0.0071 | 0.0025 |
| 200 | 0.0037 | 0.0028 | 0.0069 | 0.0128 | 0.0041 |
| 300 | 0.0047 | 0.0036 | 0.0098 | 0.0188 | 0.0058 |
| 400 | 0.0058 | 0.0046 | 0.0128 | 0.0249 | 0.0076 |
| 600 | 0.0081 | 0.0066 | 0.0190 | 0.0372 | 0.0112 |
| 900 | 0.0118 | 0.0097 | 0.0283 | 0.0556 | 0.0167 |

#### The strongest X-ray line, worked through

For 0 0 3, d = 9.9630 Å, so 2θ = 8.87° and sin θ/λ = 0.0502 per Å. Each element's sum is over its atoms in the calculated cell of 36, and holds their phases and thermal factors.

| Element | f (electrons) | Sum, real part | Imaginary part |
| --- | --- | --- | --- |
| N | 6.77 | −3.212 | −3.259 |
| Al | 12.44 | 0.494 | −1.041 |
| S | 15.48 | 0.302 | 0.310 |
| K | 18.20 | 1.409 | 1.311 |
| Ti | 21.17 | −3.611 | −2.093 |

Adding f times each sum gives |F| = 79.9 electrons. The line's strength is |F|² times the number of equivalent reflections, 2, times the Lorentz and polarisation factor (1 + cos²2θ)/(sin²θ·cos θ) = 331.6. Neutrons have the same form without the factor 1 + cos²2θ.

#### Lines

From 2θ = 3.1° to 70°, 153 distinct reflections reach 1% of the strongest for X-rays or for neutrons. These are the 150 strongest. Reflections that overlap are listed apart.

| h k l | d (Å) | 2θ (°) | Equivalents | X-ray F (electrons) | X-ray strength (strongest = 100) | Neutron F (fm) | Neutron strength (strongest = 100) |
| --- | --- | --- | --- | --- | --- | --- | --- |
| 0 0 2 | 14.9445 | 5.91 | 2 | 16.4 | 9.5 | 23.8 | 68.6 |
| 0 0 3 | 9.9630 | 8.87 | 2 | 79.9 | 100.0 | 23.4 | 29.6 |
| 0 0 4 | 7.4722 | 11.83 | 2 | 27.0 | 6.4 | 28.5 | 24.7 |
| 0 0 5 | 5.9778 | 14.81 | 2 | 35.1 | 6.8 | 5.7 | 0.6 |
| 1 0 0 | 5.3080 | 16.69 | 2 | 15.8 | 1.1 | 13.6 | 2.9 |
| 1 0 −1 | 5.2520 | 16.87 | 2 | 26.5 | 3.0 | 12.2 | 2.2 |
| 1 0 1 | 5.2007 | 17.04 | 2 | 29.5 | 3.6 | 15.9 | 3.7 |
| 1 0 −2 | 5.0474 | 17.56 | 2 | 37.4 | 5.5 | 2.3 | 0.1 |
| 0 0 6 | 4.9815 | 17.79 | 2 | 28.4 | 3.1 | 10.1 | 1.4 |
| 1 0 2 | 4.9575 | 17.88 | 2 | 26.8 | 2.7 | 4.4 | 0.3 |
| 1 0 −3 | 4.7410 | 18.70 | 2 | 17.4 | 1.0 | 13.5 | 2.2 |
| 1 0 3 | 4.6302 | 19.15 | 2 | 8.7 | 0.2 | 14.8 | 2.6 |
| 1 0 −4 | 4.3867 | 20.23 | 2 | 34.2 | 3.4 | 6.3 | 0.4 |
| 1 0 4 | 4.2702 | 20.78 | 2 | 28.1 | 2.2 | 15.7 | 2.5 |
| 0 0 8 | 3.7361 | 23.80 | 2 | 28.7 | 1.7 | 28.6 | 6.3 |
| 1 0 −6 | 3.6852 | 24.13 | 2 | 36.2 | 2.7 | 7.4 | 0.4 |
| 1 0 6 | 3.5818 | 24.84 | 2 | 34.3 | 2.2 | 3.5 | 0.1 |
| 1 0 −7 | 3.3743 | 26.39 | 2 | 47.8 | 3.8 | 13.6 | 1.2 |
| 0 0 9 | 3.3210 | 26.82 | 2 | 46.7 | 3.5 | 41.6 | 10.6 |
| 1 0 7 | 3.2816 | 27.15 | 2 | 51.8 | 4.2 | 11.0 | 0.7 |
| 0 1 0 | 3.1296 | 28.50 | 2 | 49.2 | 3.5 | 4.9 | 0.1 |
| 0 1 1 | 3.1125 | 28.66 | 4 | 23.5 | 1.6 | 6.8 | 0.5 |
| 0 0 10 | 2.9889 | 29.87 | 2 | 38.6 | 1.9 | 10.4 | 0.5 |
| 0 1 3 | 2.9857 | 29.90 | 4 | 21.6 | 1.2 | 15.9 | 2.5 |
| 0 1 4 | 2.8865 | 30.95 | 4 | 12.5 | 0.4 | 11.7 | 1.3 |
| 0 1 5 | 2.7725 | 32.26 | 4 | 23.0 | 1.2 | 4.8 | 0.2 |
| 0 0 11 | 2.7172 | 32.94 | 2 | 208.3 | 45.4 | 40.0 | 6.7 |
| 1 1 0 | 2.6961 | 33.20 | 4 | 53.8 | 6.0 | 60.8 | 30.3 |
| 1 1 −1 | 2.6887 | 33.30 | 4 | 72.9 | 10.8 | 25.1 | 5.2 |
| 1 1 1 | 2.6817 | 33.39 | 4 | 42.6 | 3.7 | 74.4 | 45.0 |
| 1 1 −2 | 2.6600 | 33.67 | 4 | 32.1 | 2.1 | 31.8 | 8.1 |
| 2 0 0 | 2.6540 | 33.74 | 2 | 74.3 | 5.5 | 52.6 | 11.0 |
| 2 0 −1 | 2.6502 | 33.79 | 2 | 59.6 | 3.5 | 63.7 | 16.2 |
| 0 1 6 | 2.6499 | 33.80 | 4 | 23.9 | 1.1 | 8.1 | 0.5 |
| 1 1 2 | 2.6465 | 33.84 | 4 | 41.8 | 3.4 | 46.5 | 17.2 |
| 2 0 1 | 2.6370 | 33.97 | 2 | 136.6 | 18.3 | 24.5 | 2.4 |
| 2 0 −2 | 2.6260 | 34.12 | 2 | 75.0 | 5.5 | 70.9 | 19.6 |
| 1 1 −3 | 2.6121 | 34.30 | 4 | 62.4 | 7.5 | 33.5 | 8.7 |
| 2 0 2 | 2.6004 | 34.46 | 2 | 22.2 | 0.5 | 37.0 | 5.3 |
| 1 1 3 | 2.5930 | 34.56 | 4 | 53.5 | 5.4 | 63.3 | 30.6 |
| 2 0 −3 | 2.5829 | 34.70 | 2 | 53.3 | 2.7 | 41.0 | 6.4 |
| 1 1 −4 | 2.5479 | 35.19 | 4 | 51.3 | 4.8 | 20.5 | 3.1 |
| 2 0 3 | 2.5466 | 35.21 | 2 | 20.2 | 0.4 | 32.8 | 4.0 |
| 1 1 4 | 2.5244 | 35.53 | 4 | 104.9 | 19.5 | 20.3 | 3.0 |
| 0 1 7 | 2.5241 | 35.54 | 4 | 19.7 | 0.7 | 13.9 | 1.4 |
| 2 0 −4 | 2.5237 | 35.54 | 2 | 59.2 | 3.1 | 55.6 | 11.2 |
| 0 0 12 | 2.4907 | 36.03 | 2 | 47.3 | 1.9 | 151.8 | 81.4 |
| 2 0 4 | 2.4787 | 36.21 | 2 | 71.9 | 4.4 | 16.5 | 1.0 |
| 1 1 −5 | 2.4712 | 36.32 | 4 | 90.3 | 13.8 | 35.9 | 9.0 |
| 2 0 −5 | 2.4517 | 36.62 | 2 | 16.8 | 0.2 | 80.2 | 22.1 |
| 1 0 −11 | 2.4471 | 36.69 | 2 | 40.2 | 1.3 | 11.5 | 0.4 |
| 1 1 5 | 2.4444 | 36.74 | 4 | 58.0 | 5.5 | 121.1 | 100.0 |
| 2 0 5 | 2.4004 | 37.43 | 2 | 92.6 | 6.8 | 60.8 | 12.2 |
| 0 1 8 | 2.3990 | 37.46 | 4 | 37.7 | 2.2 | 15.6 | 1.6 |
| 1 0 11 | 2.3912 | 37.58 | 2 | 45.5 | 1.6 | 10.6 | 0.4 |
| 1 1 −6 | 2.3857 | 37.68 | 4 | 123.1 | 23.6 | 43.0 | 12.1 |
| 2 0 −6 | 2.3705 | 37.93 | 2 | 52.8 | 2.1 | 106.4 | 36.4 |
| 1 1 6 | 2.3568 | 38.15 | 4 | 87.7 | 11.6 | 86.8 | 48.0 |
| 2 0 6 | 2.3151 | 38.87 | 2 | 66.3 | 3.2 | 62.2 | 11.9 |
| 0 0 13 | 2.2991 | 39.15 | 2 | 44.8 | 1.4 | 94.0 | 26.9 |
| 1 1 −7 | 2.2948 | 39.23 | 4 | 121.7 | 21.1 | 103.7 | 65.1 |
| 2 0 −7 | 2.2834 | 39.43 | 2 | 75.9 | 4.1 | 66.1 | 13.1 |
| 1 0 −12 | 2.2800 | 39.49 | 2 | 56.5 | 2.2 | 16.4 | 0.8 |
| 0 1 9 | 2.2775 | 39.54 | 4 | 44.1 | 2.7 | 4.1 | 0.1 |
| 1 1 7 | 2.2648 | 39.77 | 4 | 72.2 | 7.2 | 20.5 | 2.5 |
| 1 0 12 | 2.2305 | 40.41 | 2 | 53.0 | 1.9 | 20.8 | 1.2 |
| 2 0 7 | 2.2258 | 40.50 | 2 | 90.1 | 5.4 | 74.7 | 15.9 |
| 1 1 −8 | 2.2015 | 40.96 | 4 | 64.0 | 5.3 | 12.6 | 0.9 |
| 2 0 −8 | 2.1934 | 41.12 | 2 | 50.1 | 1.6 | 31.2 | 2.7 |
| 1 1 8 | 2.1713 | 41.56 | 4 | 38.7 | 1.9 | 35.0 | 6.7 |
| 0 1 10 | 2.1614 | 41.76 | 4 | 34.8 | 1.5 | 4.6 | 0.1 |
| 2 0 8 | 2.1351 | 42.30 | 2 | 91.1 | 5.0 | 43.2 | 4.9 |
| 0 0 14 | 2.1349 | 42.30 | 2 | 17.2 | 0.2 | 43.7 | 5.1 |
| 1 0 −13 | 2.1320 | 42.36 | 2 | 47.9 | 1.4 | 3.8 | 0.0 |
| 1 1 −9 | 2.1082 | 42.86 | 4 | 60.0 | 4.2 | 35.4 | 6.5 |
| 2 0 −9 | 2.1027 | 42.98 | 2 | 8.2 | 0.0 | 31.1 | 2.5 |
| 1 0 13 | 2.0881 | 43.29 | 2 | 44.9 | 1.2 | 13.2 | 0.4 |
| 1 1 9 | 2.0784 | 43.51 | 4 | 18.6 | 0.4 | 18.9 | 1.8 |
| 0 1 11 | 2.0517 | 44.10 | 4 | 40.9 | 1.8 | 5.1 | 0.1 |
| 2 0 9 | 2.0450 | 44.25 | 2 | 68.9 | 2.6 | 37.0 | 3.3 |
| 2 1 0 | 2.0243 | 44.73 | 4 | 35.8 | 1.4 | 6.2 | 0.2 |
| 1 1 −10 | 2.0166 | 44.91 | 4 | 73.4 | 5.7 | 28.0 | 3.7 |
| 2 0 −10 | 2.0132 | 44.99 | 2 | 66.7 | 2.3 | 28.6 | 1.9 |
| 0 0 15 | 1.9926 | 45.48 | 2 | 23.9 | 0.3 | 62.4 | 9.1 |
| 2 1 −3 | 1.9923 | 45.49 | 4 | 9.1 | 0.1 | 17.4 | 1.4 |
| 1 1 10 | 1.9876 | 45.60 | 4 | 49.9 | 2.5 | 31.2 | 4.5 |
| 2 0 10 | 1.9570 | 46.36 | 2 | 65.4 | 2.1 | 29.6 | 2.0 |
| 1 1 −11 | 1.9279 | 47.10 | 4 | 44.5 | 1.9 | 68.6 | 20.7 |
| 2 0 −11 | 1.9262 | 47.14 | 2 | 55.8 | 1.5 | 42.7 | 4.0 |
| 1 1 11 | 1.9001 | 47.83 | 4 | 27.8 | 0.7 | 32.3 | 4.5 |
| 2 0 11 | 1.8721 | 48.59 | 2 | 4.8 | 0.0 | 62.8 | 8.2 |
| 0 0 16 | 1.8681 | 48.71 | 2 | 39.8 | 0.7 | 27.8 | 1.6 |
| 1 1 −12 | 1.8429 | 49.41 | 4 | 40.4 | 1.4 | 52.6 | 11.2 |
| 2 0 −12 | 1.8426 | 49.42 | 2 | 25.3 | 0.3 | 50.1 | 5.1 |
| 1 1 12 | 1.8164 | 50.19 | 4 | 28.3 | 0.7 | 58.1 | 13.3 |
| 2 0 12 | 1.7909 | 50.95 | 2 | 95.8 | 3.6 | 49.3 | 4.7 |
| 2 1 8 | 1.7638 | 51.79 | 4 | 33.7 | 0.9 | 18.0 | 1.2 |
| 2 0 −13 | 1.7628 | 51.82 | 2 | 60.1 | 1.4 | 15.2 | 0.4 |
| 1 1 −13 | 1.7621 | 51.84 | 4 | 49.2 | 1.8 | 30.2 | 3.4 |
| 1 1 13 | 1.7370 | 52.65 | 4 | 43.4 | 1.4 | 26.4 | 2.5 |
| 2 0 −14 | 1.6872 | 54.33 | 2 | 82.2 | 2.3 | 52.7 | 4.8 |
| 1 1 −14 | 1.6857 | 54.38 | 4 | 51.2 | 1.8 | 8.6 | 0.3 |
| 1 1 14 | 1.6620 | 55.22 | 4 | 77.5 | 4.0 | 47.5 | 7.6 |
| 1 1 15 | 1.5914 | 57.90 | 4 | 89.4 | 4.7 | 31.1 | 3.0 |
| 0 2 0 | 1.5648 | 58.98 | 2 | 231.9 | 15.3 | 170.4 | 44.2 |
| 0 2 1 | 1.5626 | 59.07 | 4 | 24.9 | 0.4 | 52.5 | 8.4 |
| 0 2 2 | 1.5563 | 59.34 | 4 | 6.2 | 0.0 | 23.2 | 1.6 |
| 2 0 −16 | 1.5485 | 59.66 | 2 | 48.9 | 0.7 | 38.4 | 2.2 |
| 1 1 −16 | 1.5461 | 59.77 | 4 | 84.0 | 3.9 | 25.0 | 1.9 |
| 0 2 3 | 1.5458 | 59.78 | 4 | 42.5 | 1.0 | 22.8 | 1.5 |
| 3 1 0 | 1.5403 | 60.01 | 4 | 159.3 | 13.9 | 136.2 | 55.1 |
| 3 1 −1 | 1.5403 | 60.01 | 4 | 106.8 | 6.2 | 101.3 | 30.5 |
| 3 1 1 | 1.5363 | 60.18 | 4 | 1.2 | 0.0 | 30.9 | 2.8 |
| 3 1 −2 | 1.5361 | 60.19 | 4 | 63.4 | 2.2 | 62.5 | 11.5 |
| 0 2 4 | 1.5315 | 60.39 | 4 | 16.5 | 0.1 | 27.6 | 2.2 |
| 3 1 2 | 1.5283 | 60.53 | 4 | 56.9 | 1.7 | 7.3 | 0.2 |
| 3 1 −3 | 1.5280 | 60.55 | 4 | 83.6 | 3.7 | 44.4 | 5.8 |
| 1 1 16 | 1.5251 | 60.67 | 4 | 5.2 | 0.0 | 46.8 | 6.4 |
| 3 1 3 | 1.5166 | 61.05 | 4 | 46.5 | 1.1 | 20.4 | 1.2 |
| 3 1 −4 | 1.5161 | 61.07 | 4 | 35.5 | 0.7 | 30.0 | 2.6 |
| 2 0 16 | 1.5075 | 61.46 | 2 | 88.7 | 2.0 | 42.4 | 2.6 |
| 3 1 4 | 1.5013 | 61.74 | 4 | 22.8 | 0.3 | 32.1 | 2.9 |
| 0 0 20 | 1.4944 | 62.05 | 2 | 57.5 | 0.8 | 47.3 | 3.2 |
| 2 0 −17 | 1.4853 | 62.48 | 2 | 79.3 | 1.6 | 24.9 | 0.9 |
| 1 1 −17 | 1.4826 | 62.61 | 4 | 103.3 | 5.3 | 60.8 | 10.3 |
| 1 1 17 | 1.4630 | 63.54 | 4 | 114.9 | 6.3 | 78.5 | 16.8 |
| 3 1 −7 | 1.4606 | 63.66 | 4 | 23.2 | 0.3 | 25.5 | 1.8 |
| 2 0 17 | 1.4469 | 64.33 | 2 | 78.8 | 1.5 | 79.6 | 8.5 |
| 0 2 8 | 1.4433 | 64.51 | 4 | 15.1 | 0.1 | 28.6 | 2.2 |
| 3 1 −8 | 1.4367 | 64.85 | 4 | 44.3 | 0.9 | 21.3 | 1.2 |
| 2 0 −18 | 1.4261 | 65.39 | 2 | 107.9 | 2.6 | 123.8 | 20.1 |
| 1 1 −18 | 1.4231 | 65.54 | 4 | 47.9 | 1.0 | 67.3 | 11.8 |
| 0 2 9 | 1.4155 | 65.94 | 4 | 28.8 | 0.4 | 39.5 | 4.0 |
| 3 1 8 | 1.4117 | 66.14 | 4 | 71.9 | 2.3 | 25.5 | 1.7 |
| 3 1 −9 | 1.4108 | 66.19 | 4 | 61.2 | 1.7 | 18.7 | 0.9 |
| 1 1 18 | 1.4048 | 66.51 | 4 | 90.9 | 3.6 | 114.0 | 33.2 |
| 2 0 18 | 1.3900 | 67.31 | 2 | 27.7 | 0.2 | 79.5 | 7.9 |
| 3 1 9 | 1.3843 | 67.62 | 4 | 30.8 | 0.4 | 55.7 | 7.7 |
| 3 1 −10 | 1.3833 | 67.68 | 4 | 18.8 | 0.1 | 26.8 | 1.8 |
| 2 0 −19 | 1.3705 | 68.40 | 2 | 89.1 | 1.6 | 84.9 | 8.9 |
| 1 1 −19 | 1.3674 | 68.57 | 4 | 66.0 | 1.8 | 125.9 | 38.8 |
| 0 0 22 | 1.3586 | 69.08 | 2 | 77.5 | 1.2 | 6.1 | 0.0 |
| 0 2 11 | 1.3560 | 69.23 | 4 | 137.7 | 7.6 | 39.1 | 3.7 |
| 3 1 10 | 1.3556 | 69.26 | 4 | 51.8 | 1.1 | 29.9 | 2.2 |
| 3 1 −11 | 1.3545 | 69.32 | 4 | 71.6 | 2.0 | 43.8 | 4.6 |
| 1 1 19 | 1.3502 | 69.57 | 4 | 41.9 | 0.7 | 56.7 | 7.7 |
| 2 2 0 | 1.3480 | 69.70 | 4 | 49.3 | 1.0 | 50.8 | 6.2 |
| 2 2 −1 | 1.3476 | 69.73 | 4 | 41.4 | 0.7 | 61.6 | 9.1 |
| 2 2 1 | 1.3458 | 69.83 | 4 | 91.5 | 3.3 | 23.6 | 1.3 |
| 2 2 −2 | 1.3443 | 69.92 | 4 | 50.9 | 1.0 | 68.1 | 11.1 |

### Ordering F2-3

DFT's static cell, in P1, has a = 3.141, b = 5.264 and c = 30.011 Å, with α = 92.1°, β = 93.0° and γ = 90.1°. The thermal strain comes from the learned potential's phonons in twelve strained cells. To first order it is the elastic compliance times Σ E·γ/V, where E is a mode's energy with its zero-point part, γ its Grüneisen tensor and V the volume. At 300 K that gives 0.32%, 0.42% and 0.50% along a, b and c. The cell then has a = 3.151, b = 5.286 and c = 30.161 Å, with α = 92.5°, β = 93.0° and γ = 90.1°, which is 1.2% larger in volume. The fractional coordinates are left as DFT's.

#### Thermal motion

An atom of mass m has U = Σ E·e·e*/(m·ω²), averaged over the mesh's wave vectors and summed over the branches, where E is a mode's energy with its zero-point part and e the atom's part of its eigenvector. These come from the learned potential's harmonic phonons, on a mesh of 20×12×2. A finite mesh misses a little of the longest waves' motion. At 300 K the distinct sites have the following, in Å², with B = 8π²U for the mean.

| Element and Wyckoff letter | x | y | z | Least U | Middle | Greatest | Mean U | B |
| --- | --- | --- | --- | --- | --- | --- | --- | --- |
| N a | 0.3958 | 0.5486 | 0.0496 | 0.0042 | 0.0045 | 0.0055 | 0.0047 | 0.37 |
| N a | 0.9324 | 0.7275 | 0.1233 | 0.0038 | 0.0053 | 0.0065 | 0.0052 | 0.41 |
| N a | 0.4735 | 0.9051 | 0.1974 | 0.0036 | 0.0043 | 0.0044 | 0.0041 | 0.32 |
| N a | 0.0160 | 0.7653 | 0.2807 | 0.0035 | 0.0035 | 0.0037 | 0.0036 | 0.28 |
| N a | 0.5580 | 0.9432 | 0.3641 | 0.0035 | 0.0035 | 0.0038 | 0.0036 | 0.28 |
| N a | 0.0987 | 0.8007 | 0.4467 | 0.0036 | 0.0036 | 0.0043 | 0.0039 | 0.30 |
| N a | 0.6413 | 0.9852 | 0.5324 | 0.0043 | 0.0043 | 0.0074 | 0.0053 | 0.42 |
| N a | 0.7653 | 0.8411 | 0.7933 | 0.0052 | 0.0056 | 0.0118 | 0.0075 | 0.59 |
| N a | 0.8951 | 0.0526 | 0.0486 | 0.0043 | 0.0044 | 0.0051 | 0.0046 | 0.36 |
| N a | 0.4321 | 0.2259 | 0.1237 | 0.0040 | 0.0052 | 0.0063 | 0.0052 | 0.41 |
| N a | 0.9740 | 0.4064 | 0.1974 | 0.0036 | 0.0042 | 0.0044 | 0.0041 | 0.32 |
| N a | 0.5160 | 0.2654 | 0.2806 | 0.0035 | 0.0035 | 0.0037 | 0.0036 | 0.28 |
| N a | 0.0581 | 0.4425 | 0.3643 | 0.0034 | 0.0035 | 0.0038 | 0.0036 | 0.28 |
| N a | 0.5993 | 0.3003 | 0.4480 | 0.0035 | 0.0036 | 0.0042 | 0.0038 | 0.30 |
| N a | 0.1407 | 0.4827 | 0.5310 | 0.0039 | 0.0042 | 0.0066 | 0.0049 | 0.39 |
| N a | 0.2651 | 0.3358 | 0.7927 | 0.0052 | 0.0055 | 0.0113 | 0.0073 | 0.58 |
| Al a | 0.5058 | 0.9235 | 0.2598 | 0.0032 | 0.0032 | 0.0036 | 0.0033 | 0.26 |
| Al a | 0.0474 | 0.7755 | 0.3432 | 0.0031 | 0.0031 | 0.0035 | 0.0032 | 0.26 |
| Al a | 0.5889 | 0.9618 | 0.4264 | 0.0032 | 0.0032 | 0.0037 | 0.0034 | 0.27 |
| Al a | 0.0058 | 0.4237 | 0.2598 | 0.0032 | 0.0032 | 0.0036 | 0.0033 | 0.26 |
| Al a | 0.5473 | 0.2763 | 0.3431 | 0.0031 | 0.0031 | 0.0035 | 0.0032 | 0.26 |
| Al a | 0.0892 | 0.4555 | 0.4271 | 0.0032 | 0.0032 | 0.0037 | 0.0034 | 0.27 |
| Al a | 0.6309 | 0.3165 | 0.5118 | 0.0035 | 0.0036 | 0.0049 | 0.0040 | 0.32 |
| Al a | 0.7755 | 0.1850 | 0.8143 | 0.0049 | 0.0052 | 0.0080 | 0.0060 | 0.48 |
| S a | 0.2173 | 0.6522 | 0.6941 | 0.0072 | 0.0088 | 0.0154 | 0.0105 | 0.83 |
| S a | 0.8136 | 0.2003 | 0.8902 | 0.0070 | 0.0113 | 0.0251 | 0.0145 | 1.14 |
| K a | 0.3074 | 0.6967 | 0.8781 | 0.0114 | 0.0153 | 0.0213 | 0.0160 | 1.27 |
| K a | 0.6772 | 0.6263 | 0.6087 | 0.0085 | 0.0114 | 0.1919 | 0.0706 | 5.57 |
| K a | 0.3588 | 0.2115 | 0.9784 | 0.0077 | 0.0121 | 0.0399 | 0.0199 | 1.57 |
| K a | 0.7249 | 0.1543 | 0.7101 | 0.0106 | 0.0116 | 0.0190 | 0.0137 | 1.08 |
| Ti a | 0.4093 | 0.8946 | 0.0762 | 0.0043 | 0.0045 | 0.0053 | 0.0047 | 0.37 |
| Ti a | 0.4689 | 0.5523 | 0.1651 | 0.0052 | 0.0060 | 0.0102 | 0.0071 | 0.56 |
| Ti a | 0.1312 | 0.8165 | 0.5124 | 0.0030 | 0.0032 | 0.0039 | 0.0034 | 0.27 |
| Ti a | 0.2546 | 0.6671 | 0.7719 | 0.0038 | 0.0048 | 0.0069 | 0.0052 | 0.41 |
| Ti a | 0.9099 | 0.3986 | 0.0778 | 0.0039 | 0.0045 | 0.0053 | 0.0046 | 0.36 |
| Ti a | 0.9701 | 0.0516 | 0.1643 | 0.0052 | 0.0060 | 0.0120 | 0.0077 | 0.61 |

| T (K) | Mean U of N | Mean U of Al | Mean U of S | Mean U of K | Mean U of Ti |
| --- | --- | --- | --- | --- | --- |
| 0 | 0.0026 | 0.0018 | 0.0029 | 0.0039 | 0.0017 |
| 100 | 0.0030 | 0.0021 | 0.0051 | 0.0109 | 0.0024 |
| 200 | 0.0037 | 0.0028 | 0.0086 | 0.0203 | 0.0038 |
| 300 | 0.0047 | 0.0037 | 0.0125 | 0.0301 | 0.0054 |
| 400 | 0.0058 | 0.0047 | 0.0164 | 0.0399 | 0.0071 |
| 600 | 0.0081 | 0.0068 | 0.0243 | 0.0596 | 0.0105 |
| 900 | 0.0118 | 0.0100 | 0.0363 | 0.0893 | 0.0156 |

#### The strongest X-ray line, worked through

For 0 0 3, d = 10.0307 Å, so 2θ = 8.81° and sin θ/λ = 0.0498 per Å. Each element's sum is over its atoms in the calculated cell of 36, and holds their phases and thermal factors.

| Element | f (electrons) | Sum, real part | Imaginary part |
| --- | --- | --- | --- |
| N | 6.78 | −3.274 | 3.301 |
| Al | 12.45 | 0.044 | 0.498 |
| S | 15.49 | 0.389 | −0.383 |
| K | 18.21 | 1.395 | −1.299 |
| Ti | 21.18 | −3.132 | 2.742 |

Adding f times each sum gives |F| = 80.3 electrons. The line's strength is |F|² times the number of equivalent reflections, 2, times the Lorentz and polarisation factor (1 + cos²2θ)/(sin²θ·cos θ) = 336.1. Neutrons have the same form without the factor 1 + cos²2θ.

#### Lines

From 2θ = 3.1° to 70°, 201 distinct reflections reach 1% of the strongest for X-rays or for neutrons. These are the 150 strongest. Reflections that overlap are listed apart.

| h k l | d (Å) | 2θ (°) | Equivalents | X-ray F (electrons) | X-ray strength (strongest = 100) | Neutron F (fm) | Neutron strength (strongest = 100) |
| --- | --- | --- | --- | --- | --- | --- | --- |
| 0 0 2 | 15.0460 | 5.87 | 2 | 23.4 | 19.1 | 26.0 | 100.0 |
| 0 0 3 | 10.0307 | 8.81 | 2 | 80.3 | 100.0 | 22.0 | 31.7 |
| 0 0 4 | 7.5230 | 11.75 | 2 | 18.8 | 3.1 | 26.6 | 26.2 |
| 0 0 5 | 6.0184 | 14.71 | 2 | 38.7 | 8.2 | 11.2 | 3.0 |
| 0 1 0 | 5.2804 | 16.78 | 2 | 11.7 | 0.6 | 14.3 | 3.7 |
| 0 1 −1 | 5.2402 | 16.91 | 2 | 30.1 | 3.7 | 2.1 | 0.1 |
| 0 1 1 | 5.1626 | 17.16 | 2 | 42.2 | 7.1 | 11.8 | 2.4 |
| 0 1 −2 | 5.0521 | 17.54 | 2 | 25.9 | 2.6 | 13.0 | 2.8 |
| 0 1 2 | 4.9157 | 18.03 | 2 | 27.1 | 2.7 | 1.3 | 0.0 |
| 0 1 −3 | 4.7593 | 18.63 | 2 | 15.3 | 0.8 | 13.5 | 2.7 |
| 0 1 −4 | 4.4139 | 20.10 | 2 | 16.8 | 0.8 | 17.2 | 3.8 |
| 0 0 7 | 4.2989 | 20.64 | 2 | 17.7 | 0.9 | 14.6 | 2.6 |
| 0 1 4 | 4.2357 | 20.96 | 2 | 29.8 | 2.4 | 16.4 | 3.2 |
| 0 0 8 | 3.7615 | 23.63 | 2 | 31.5 | 2.0 | 26.7 | 6.7 |
| 0 1 −7 | 3.4077 | 26.13 | 2 | 46.9 | 3.7 | 7.8 | 0.5 |
| 0 0 9 | 3.3436 | 26.64 | 2 | 35.9 | 2.1 | 36.9 | 10.1 |
| 0 1 7 | 3.2645 | 27.30 | 2 | 37.3 | 2.1 | 13.4 | 1.3 |
| 0 1 −8 | 3.1291 | 28.50 | 2 | 38.6 | 2.1 | 2.9 | 0.1 |
| 0 0 10 | 3.0092 | 29.66 | 2 | 61.7 | 4.9 | 16.4 | 1.6 |
| 0 0 11 | 2.7356 | 32.71 | 2 | 203.0 | 42.7 | 48.9 | 12.1 |
| 1 −1 0 | 2.7072 | 33.06 | 2 | 100.9 | 10.3 | 31.1 | 4.8 |
| 1 1 −1 | 2.7041 | 33.10 | 2 | 103.4 | 10.8 | 29.5 | 4.3 |
| −1 1 1 | 2.7017 | 33.13 | 2 | 66.6 | 4.5 | 84.8 | 35.7 |
| 1 1 0 | 2.6988 | 33.17 | 2 | 64.7 | 4.2 | 87.0 | 37.4 |
| 1 −1 1 | 2.6910 | 33.27 | 2 | 25.7 | 0.7 | 42.0 | 8.7 |
| 1 1 −2 | 2.6878 | 33.31 | 2 | 34.3 | 1.2 | 41.4 | 8.4 |
| −1 1 2 | 2.6748 | 33.47 | 2 | 11.2 | 0.1 | 33.6 | 5.5 |
| 1 1 1 | 2.6721 | 33.51 | 2 | 15.6 | 0.2 | 33.7 | 5.5 |
| 1 −1 2 | 2.6541 | 33.74 | 2 | 83.6 | 6.8 | 10.4 | 0.5 |
| 1 1 −3 | 2.6510 | 33.78 | 2 | 83.6 | 6.7 | 8.7 | 0.4 |
| 0 2 0 | 2.6402 | 33.93 | 2 | 32.5 | 1.0 | 47.8 | 10.8 |
| 0 2 −1 | 2.6402 | 33.93 | 2 | 85.0 | 6.9 | 65.1 | 20.1 |
| −1 1 3 | 2.6284 | 34.08 | 2 | 73.4 | 5.1 | 33.4 | 5.3 |
| 1 1 2 | 2.6260 | 34.12 | 2 | 77.5 | 5.7 | 35.4 | 5.9 |
| 0 2 1 | 2.6201 | 34.19 | 2 | 129.2 | 15.7 | 30.4 | 4.3 |
| 0 2 −2 | 2.6201 | 34.19 | 2 | 106.2 | 10.6 | 76.9 | 27.6 |
| 1 −1 3 | 2.5992 | 34.48 | 2 | 19.9 | 0.4 | 36.0 | 6.0 |
| 1 1 −4 | 2.5961 | 34.52 | 2 | 21.1 | 0.4 | 34.2 | 5.4 |
| 0 2 2 | 2.5813 | 34.72 | 2 | 13.3 | 0.2 | 47.0 | 10.0 |
| 0 2 −3 | 2.5812 | 34.73 | 2 | 28.5 | 0.7 | 43.1 | 8.4 |
| −1 1 4 | 2.5655 | 34.95 | 2 | 41.0 | 1.5 | 68.2 | 20.9 |
| 1 1 3 | 2.5634 | 34.98 | 2 | 40.9 | 1.5 | 67.9 | 20.7 |
| 1 −1 4 | 2.5294 | 35.46 | 2 | 50.0 | 2.2 | 52.1 | 11.9 |
| 1 1 −5 | 2.5265 | 35.50 | 2 | 51.6 | 2.3 | 52.6 | 12.1 |
| 0 2 3 | 2.5262 | 35.51 | 2 | 22.7 | 0.4 | 27.2 | 3.2 |
| 0 2 −4 | 2.5261 | 35.51 | 2 | 65.2 | 3.7 | 48.2 | 10.1 |
| 0 0 12 | 2.5077 | 35.78 | 2 | 68.7 | 4.0 | 140.0 | 84.2 |
| −1 1 5 | 2.4897 | 36.05 | 2 | 55.7 | 2.6 | 50.1 | 10.6 |
| 1 1 4 | 2.4879 | 36.07 | 2 | 55.1 | 2.5 | 49.4 | 10.3 |
| 0 1 −11 | 2.4737 | 36.29 | 2 | 51.7 | 2.2 | 2.4 | 0.0 |
| 0 2 4 | 2.4578 | 36.53 | 2 | 65.6 | 3.5 | 4.6 | 0.1 |
| 0 2 −5 | 2.4577 | 36.53 | 2 | 6.5 | 0.0 | 63.0 | 16.4 |
| 1 −1 5 | 2.4486 | 36.67 | 2 | 133.6 | 14.4 | 19.2 | 1.5 |
| 1 1 −6 | 2.4458 | 36.71 | 2 | 126.4 | 12.9 | 15.3 | 1.0 |
| −1 1 6 | 2.4047 | 37.37 | 2 | 106.3 | 8.8 | 124.7 | 61.7 |
| 1 1 5 | 2.4032 | 37.39 | 2 | 100.7 | 7.8 | 125.4 | 62.4 |
| 0 1 11 | 2.3867 | 37.66 | 2 | 52.3 | 2.1 | 13.8 | 0.7 |
| 0 2 5 | 2.3798 | 37.77 | 2 | 97.1 | 7.1 | 60.2 | 14.1 |
| 0 2 −6 | 2.3796 | 37.77 | 2 | 32.7 | 0.8 | 109.2 | 46.4 |
| 1 −1 6 | 2.3605 | 38.09 | 2 | 109.5 | 8.9 | 92.9 | 33.1 |
| 1 1 −7 | 2.3579 | 38.14 | 2 | 108.5 | 8.7 | 93.5 | 33.5 |
| 0 0 13 | 2.3148 | 38.87 | 2 | 32.2 | 0.7 | 109.5 | 44.3 |
| −1 1 7 | 2.3141 | 38.89 | 2 | 66.6 | 3.1 | 63.5 | 14.9 |
| 1 1 6 | 2.3128 | 38.91 | 2 | 67.1 | 3.2 | 59.9 | 13.2 |
| 0 1 −12 | 2.3047 | 39.05 | 2 | 65.3 | 3.0 | 12.4 | 0.6 |
| 0 2 6 | 2.2952 | 39.22 | 2 | 63.5 | 2.8 | 85.0 | 26.3 |
| 0 2 −7 | 2.2951 | 39.22 | 2 | 89.5 | 5.6 | 67.0 | 16.3 |
| 1 −1 7 | 2.2682 | 39.71 | 2 | 54.5 | 2.0 | 70.2 | 17.5 |
| 1 1 −8 | 2.2658 | 39.75 | 2 | 54.8 | 2.0 | 70.8 | 17.8 |
| 1 0 9 | 2.2342 | 40.34 | 2 | 57.2 | 2.1 | 17.0 | 1.0 |
| 1 0 −10 | 2.2334 | 40.35 | 2 | 57.3 | 2.1 | 17.0 | 1.0 |
| 0 1 12 | 2.2277 | 40.46 | 2 | 67.0 | 2.9 | 4.3 | 0.1 |
| 1 1 7 | 2.2197 | 40.61 | 2 | 47.0 | 1.4 | 24.0 | 2.0 |
| 0 2 7 | 2.2071 | 40.85 | 2 | 80.2 | 4.1 | 54.2 | 9.9 |
| 1 −1 8 | 2.1745 | 41.49 | 2 | 82.3 | 4.2 | 38.0 | 4.7 |
| 1 1 −9 | 2.1723 | 41.54 | 2 | 85.6 | 4.5 | 36.3 | 4.3 |
| 0 0 14 | 2.1494 | 42.00 | 2 | 25.4 | 0.4 | 38.2 | 4.7 |
| 0 2 8 | 2.1178 | 42.66 | 2 | 76.1 | 3.3 | 25.4 | 2.0 |
| 0 2 −9 | 2.1177 | 42.66 | 2 | 17.5 | 0.2 | 28.6 | 2.6 |
| 1 −1 9 | 2.0815 | 43.44 | 2 | 38.3 | 0.8 | 35.9 | 3.9 |
| 1 1 −10 | 2.0795 | 43.48 | 2 | 39.8 | 0.9 | 36.8 | 4.1 |
| 0 2 9 | 2.0293 | 44.62 | 2 | 96.6 | 4.9 | 60.6 | 10.6 |
| 0 0 15 | 2.0061 | 45.16 | 2 | 22.9 | 0.3 | 62.6 | 11.1 |
| 1 1 −11 | 1.9889 | 45.57 | 2 | 63.6 | 2.0 | 18.5 | 1.0 |
| 1 1 10 | 1.9454 | 46.65 | 2 | 49.6 | 1.2 | 29.3 | 2.3 |
| 0 2 10 | 1.9429 | 46.72 | 2 | 39.6 | 0.7 | 49.0 | 6.4 |
| 0 2 −11 | 1.9428 | 46.72 | 2 | 48.3 | 1.1 | 37.5 | 3.8 |
| 1 −1 11 | 1.9032 | 47.75 | 2 | 48.8 | 1.1 | 85.2 | 18.7 |
| 1 1 −12 | 1.9016 | 47.79 | 2 | 53.5 | 1.3 | 82.9 | 17.7 |
| 0 0 16 | 1.8808 | 48.36 | 2 | 37.0 | 0.6 | 30.1 | 2.3 |
| −1 1 12 | 1.8604 | 48.92 | 2 | 43.6 | 0.8 | 54.5 | 7.3 |
| 1 1 11 | 1.8600 | 48.93 | 2 | 39.1 | 0.6 | 54.8 | 7.4 |
| 0 2 11 | 1.8595 | 48.94 | 2 | 36.3 | 0.6 | 50.5 | 6.3 |
| 0 2 −12 | 1.8594 | 48.95 | 2 | 50.5 | 1.1 | 46.4 | 5.3 |
| 1 −1 12 | 1.8196 | 50.09 | 2 | 30.8 | 0.4 | 35.2 | 2.9 |
| 1 1 −13 | 1.8182 | 50.13 | 2 | 36.0 | 0.5 | 36.5 | 3.2 |
| 0 2 12 | 1.7797 | 51.29 | 2 | 86.1 | 2.8 | 66.2 | 10.0 |
| 0 2 −13 | 1.7796 | 51.30 | 2 | 63.7 | 1.5 | 30.3 | 2.1 |
| 1 −1 13 | 1.7403 | 52.54 | 2 | 60.5 | 1.3 | 32.7 | 2.4 |
| 1 1 −14 | 1.7390 | 52.58 | 2 | 63.1 | 1.4 | 33.0 | 2.4 |
| 0 2 −14 | 1.7038 | 53.76 | 2 | 78.0 | 2.1 | 45.4 | 4.4 |
| 0 2 14 | 1.6322 | 56.32 | 2 | 34.5 | 0.4 | 32.4 | 2.1 |
| 2 0 −1 | 1.5753 | 58.55 | 2 | 232.6 | 15.2 | 170.2 | 53.6 |
| 2 0 0 | 1.5732 | 58.63 | 2 | 24.9 | 0.2 | 51.0 | 4.8 |
| 2 0 −2 | 1.5732 | 58.64 | 2 | 28.8 | 0.2 | 55.4 | 5.7 |
| −1 1 16 | 1.5609 | 59.14 | 2 | 88.7 | 2.2 | 30.3 | 1.7 |
| 1 1 15 | 1.5608 | 59.15 | 2 | 86.8 | 2.1 | 28.1 | 1.4 |
| 1 −3 0 | 1.5385 | 60.09 | 2 | 99.1 | 2.6 | 107.8 | 20.7 |
| 1 −3 1 | 1.5375 | 60.14 | 2 | 152.3 | 6.1 | 120.4 | 25.7 |
| 1 3 −1 | 1.5368 | 60.16 | 2 | 101.0 | 2.7 | 107.2 | 20.4 |
| 1 3 −2 | 1.5358 | 60.21 | 2 | 152.8 | 6.2 | 122.4 | 26.6 |
| −1 3 1 | 1.5354 | 60.22 | 2 | 114.4 | 3.5 | 96.4 | 16.5 |
| 1 3 0 | 1.5338 | 60.29 | 2 | 115.8 | 3.5 | 93.2 | 15.4 |
| 1 −1 16 | 1.5288 | 60.51 | 2 | 127.5 | 4.2 | 60.5 | 6.4 |
| 1 1 −17 | 1.5278 | 60.56 | 2 | 121.9 | 3.9 | 60.6 | 6.5 |
| 1 3 1 | 1.5269 | 60.59 | 2 | 78.4 | 1.6 | 35.1 | 2.2 |
| 0 0 20 | 1.5046 | 61.59 | 2 | 50.1 | 0.6 | 43.2 | 3.2 |
| −1 1 17 | 1.4968 | 61.94 | 2 | 68.1 | 1.2 | 55.8 | 5.3 |
| 1 1 16 | 1.4967 | 61.95 | 2 | 63.3 | 1.0 | 56.4 | 5.4 |
| 1 −1 17 | 1.4667 | 63.36 | 2 | 83.7 | 1.7 | 38.8 | 2.5 |
| 1 1 −18 | 1.4658 | 63.41 | 2 | 84.9 | 1.7 | 41.3 | 2.8 |
| 0 2 17 | 1.4413 | 64.61 | 2 | 98.5 | 2.2 | 94.0 | 14.1 |
| 0 2 −18 | 1.4413 | 64.61 | 2 | 114.5 | 3.0 | 111.7 | 20.0 |
| −1 1 18 | 1.4368 | 64.84 | 2 | 119.7 | 3.2 | 96.2 | 14.7 |
| 1 1 17 | 1.4367 | 64.85 | 2 | 120.5 | 3.3 | 99.1 | 15.6 |
| 2 0 8 | 1.4253 | 65.43 | 2 | 27.6 | 0.2 | 36.5 | 2.1 |
| 1 −1 18 | 1.4085 | 66.31 | 2 | 35.0 | 0.3 | 111.7 | 19.2 |
| 1 1 −19 | 1.4077 | 66.35 | 2 | 33.6 | 0.2 | 111.5 | 19.1 |
| 0 2 18 | 1.3853 | 67.57 | 2 | 25.1 | 0.1 | 75.8 | 8.6 |
| 0 2 −19 | 1.3852 | 67.57 | 2 | 87.5 | 1.6 | 92.7 | 12.9 |
| −1 1 19 | 1.3805 | 67.83 | 2 | 83.6 | 1.4 | 110.0 | 18.1 |
| 1 1 18 | 1.3804 | 67.84 | 2 | 81.1 | 1.3 | 108.5 | 17.6 |
| 1 −3 10 | 1.3770 | 68.03 | 2 | 42.0 | 0.4 | 68.5 | 7.0 |
| 1 3 −11 | 1.3756 | 68.11 | 2 | 45.4 | 0.4 | 67.9 | 6.8 |
| 2 0 10 | 1.3654 | 68.69 | 2 | 132.1 | 3.5 | 44.6 | 2.9 |
| 2 0 −12 | 1.3650 | 68.71 | 2 | 136.1 | 3.7 | 50.4 | 3.7 |
| −1 3 10 | 1.3627 | 68.84 | 2 | 65.3 | 0.8 | 64.2 | 6.0 |
| 1 3 9 | 1.3617 | 68.90 | 2 | 63.3 | 0.8 | 63.5 | 5.9 |
| 1 −1 19 | 1.3540 | 69.35 | 2 | 50.4 | 0.5 | 90.1 | 11.8 |
| 2 −2 0 | 1.3536 | 69.37 | 2 | 57.4 | 0.6 | 63.0 | 5.8 |
| −2 2 1 | 1.3536 | 69.37 | 2 | 24.6 | 0.1 | 47.8 | 3.3 |
| 1 1 −20 | 1.3533 | 69.39 | 2 | 51.8 | 0.5 | 88.1 | 11.3 |
| 2 2 −1 | 1.3521 | 69.46 | 2 | 19.0 | 0.1 | 45.0 | 2.9 |
| 2 2 −2 | 1.3521 | 69.46 | 2 | 55.2 | 0.6 | 61.0 | 5.4 |
| 2 −2 1 | 1.3509 | 69.53 | 2 | 71.3 | 1.0 | 75.0 | 8.1 |
| 2 2 −3 | 1.3493 | 69.62 | 2 | 69.5 | 0.9 | 74.1 | 7.9 |
| 2 −2 2 | 1.3455 | 69.85 | 2 | 19.8 | 0.1 | 41.4 | 2.5 |
| −2 2 3 | 1.3454 | 69.86 | 2 | 8.3 | 0.0 | 44.0 | 2.8 |
| 2 2 1 | 1.3440 | 69.94 | 2 | 7.2 | 0.0 | 46.3 | 3.1 |
| 2 2 −4 | 1.3439 | 69.94 | 2 | 18.5 | 0.1 | 40.9 | 2.4 |

### Ordering F2-4

DFT's static cell, in Pm, has a = 5.281, b = 3.123 and c = 29.817 Å, with α = 90.0°, β = 92.6° and γ = 90.0°. The thermal strain comes from the learned potential's phonons in twelve strained cells. To first order it is the elastic compliance times Σ E·γ/V, where E is a mode's energy with its zero-point part, γ its Grüneisen tensor and V the volume. At 300 K that gives 0.46%, 0.29% and 0.51% along a, b and c. The cell then has a = 5.305, b = 3.132 and c = 29.969 Å, with α = 90.0°, β = 93.0° and γ = 90.0°, which is 1.2% larger in volume. The fractional coordinates are left as DFT's.

#### Thermal motion

An atom of mass m has U = Σ E·e·e*/(m·ω²), averaged over the mesh's wave vectors and summed over the branches, where E is a mode's energy with its zero-point part and e the atom's part of its eigenvector. These come from the learned potential's harmonic phonons, on a mesh of 20×12×2. A finite mesh misses a little of the longest waves' motion. At 300 K the distinct sites have the following, in Å², with B = 8π²U for the mean.

| Element and Wyckoff letter | x | y | z | Least U | Middle | Greatest | Mean U | B |
| --- | --- | --- | --- | --- | --- | --- | --- | --- |
| N a | 0.5365 | 0.0000 | 0.0474 | 0.0044 | 0.0049 | 0.0054 | 0.0049 | 0.39 |
| N b | 0.7200 | 0.5000 | 0.1216 | 0.0041 | 0.0053 | 0.0068 | 0.0054 | 0.43 |
| N a | 0.9016 | 0.0000 | 0.1961 | 0.0036 | 0.0045 | 0.0046 | 0.0043 | 0.34 |
| N b | 0.7628 | 0.5000 | 0.2799 | 0.0035 | 0.0036 | 0.0037 | 0.0036 | 0.28 |
| N a | 0.9462 | 0.0000 | 0.3638 | 0.0034 | 0.0035 | 0.0038 | 0.0036 | 0.28 |
| N b | 0.8053 | 0.5000 | 0.4468 | 0.0036 | 0.0036 | 0.0044 | 0.0039 | 0.31 |
| N a | 0.9950 | 0.0000 | 0.5329 | 0.0042 | 0.0043 | 0.0074 | 0.0053 | 0.42 |
| N a | 0.8628 | 0.0000 | 0.7925 | 0.0047 | 0.0048 | 0.0100 | 0.0065 | 0.51 |
| N b | 0.0406 | 0.5000 | 0.0466 | 0.0044 | 0.0048 | 0.0050 | 0.0047 | 0.37 |
| N a | 0.2185 | 0.0000 | 0.1221 | 0.0043 | 0.0053 | 0.0066 | 0.0054 | 0.43 |
| N b | 0.4030 | 0.5000 | 0.1962 | 0.0036 | 0.0045 | 0.0045 | 0.0042 | 0.33 |
| N a | 0.2628 | 0.0000 | 0.2798 | 0.0035 | 0.0036 | 0.0037 | 0.0036 | 0.28 |
| N b | 0.4453 | 0.5000 | 0.3640 | 0.0035 | 0.0035 | 0.0038 | 0.0036 | 0.28 |
| N a | 0.3050 | 0.0000 | 0.4483 | 0.0035 | 0.0036 | 0.0042 | 0.0038 | 0.30 |
| N b | 0.4926 | 0.5000 | 0.5318 | 0.0039 | 0.0042 | 0.0066 | 0.0049 | 0.39 |
| N b | 0.3632 | 0.5000 | 0.7947 | 0.0048 | 0.0054 | 0.0131 | 0.0078 | 0.62 |
| Al a | 0.9212 | 0.0000 | 0.2590 | 0.0032 | 0.0033 | 0.0036 | 0.0034 | 0.26 |
| Al b | 0.7764 | 0.5000 | 0.3429 | 0.0031 | 0.0031 | 0.0035 | 0.0032 | 0.26 |
| Al a | 0.9668 | 0.0000 | 0.4266 | 0.0032 | 0.0032 | 0.0037 | 0.0034 | 0.27 |
| Al b | 0.6924 | 0.5000 | 0.7738 | 0.0043 | 0.0048 | 0.0066 | 0.0053 | 0.42 |
| Al b | 0.4214 | 0.5000 | 0.2590 | 0.0032 | 0.0033 | 0.0036 | 0.0034 | 0.26 |
| Al a | 0.2772 | 0.0000 | 0.3428 | 0.0031 | 0.0031 | 0.0035 | 0.0032 | 0.26 |
| Al b | 0.4603 | 0.5000 | 0.4272 | 0.0032 | 0.0032 | 0.0037 | 0.0034 | 0.27 |
| Al a | 0.3248 | 0.0000 | 0.5125 | 0.0035 | 0.0036 | 0.0049 | 0.0040 | 0.32 |
| S b | 0.6712 | 0.5000 | 0.6960 | 0.0064 | 0.0119 | 0.0151 | 0.0111 | 0.88 |
| S b | 0.1672 | 0.5000 | 0.8859 | 0.0053 | 0.0073 | 0.0109 | 0.0078 | 0.62 |
| K a | 0.6743 | 0.0000 | 0.8801 | 0.0086 | 0.0138 | 0.0277 | 0.0167 | 1.32 |
| K a | 0.6471 | 0.0000 | 0.6105 | 0.0089 | 0.0114 | 0.2058 | 0.0754 | 5.95 |
| K a | 0.1953 | 0.0000 | 0.9765 | 0.0069 | 0.0108 | 0.0340 | 0.0173 | 1.36 |
| K a | 0.1762 | 0.0000 | 0.7131 | 0.0122 | 0.0123 | 0.0173 | 0.0140 | 1.10 |
| Ti a | 0.8825 | 0.0000 | 0.0744 | 0.0044 | 0.0045 | 0.0055 | 0.0048 | 0.38 |
| Ti a | 0.5477 | 0.0000 | 0.1637 | 0.0050 | 0.0069 | 0.0139 | 0.0086 | 0.68 |
| Ti b | 0.8240 | 0.5000 | 0.5129 | 0.0030 | 0.0032 | 0.0039 | 0.0034 | 0.27 |
| Ti b | 0.3870 | 0.5000 | 0.0761 | 0.0040 | 0.0045 | 0.0056 | 0.0047 | 0.37 |
| Ti b | 0.0467 | 0.5000 | 0.1628 | 0.0052 | 0.0069 | 0.0165 | 0.0095 | 0.75 |
| Ti a | 0.1883 | 0.0000 | 0.8188 | 0.0039 | 0.0043 | 0.0063 | 0.0048 | 0.38 |

| T (K) | Mean U of N | Mean U of Al | Mean U of S | Mean U of K | Mean U of Ti |
| --- | --- | --- | --- | --- | --- |
| 0 | 0.0026 | 0.0018 | 0.0029 | 0.0040 | 0.0017 |
| 100 | 0.0030 | 0.0021 | 0.0041 | 0.0111 | 0.0026 |
| 200 | 0.0037 | 0.0028 | 0.0067 | 0.0208 | 0.0042 |
| 300 | 0.0047 | 0.0037 | 0.0095 | 0.0308 | 0.0060 |
| 400 | 0.0058 | 0.0046 | 0.0124 | 0.0409 | 0.0078 |
| 600 | 0.0082 | 0.0066 | 0.0184 | 0.0611 | 0.0115 |
| 900 | 0.0119 | 0.0097 | 0.0274 | 0.0916 | 0.0172 |

#### The strongest X-ray line, worked through

For 0 0 3, d = 9.9762 Å, so 2θ = 8.86° and sin θ/λ = 0.0501 per Å. Each element's sum is over its atoms in the calculated cell of 36, and holds their phases and thermal factors.

| Element | f (electrons) | Sum, real part | Imaginary part |
| --- | --- | --- | --- |
| N | 6.77 | −3.214 | 3.270 |
| Al | 12.44 | 0.516 | 1.015 |
| S | 15.48 | 0.303 | −0.311 |
| K | 18.20 | 1.399 | −1.302 |
| Ti | 21.17 | −3.622 | 2.132 |

Adding f times each sum gives |F| = 80.4 electrons. The line's strength is |F|² times the number of equivalent reflections, 2, times the Lorentz and polarisation factor (1 + cos²2θ)/(sin²θ·cos θ) = 332.5. Neutrons have the same form without the factor 1 + cos²2θ.

#### Lines

From 2θ = 3.1° to 70°, 150 distinct reflections reach 1% of the strongest for X-rays or for neutrons. Reflections that overlap are listed apart.

| h k l | d (Å) | 2θ (°) | Equivalents | X-ray F (electrons) | X-ray strength (strongest = 100) | Neutron F (fm) | Neutron strength (strongest = 100) |
| --- | --- | --- | --- | --- | --- | --- | --- |
| 0 0 2 | 14.9643 | 5.90 | 2 | 16.5 | 9.5 | 23.9 | 63.2 |
| 0 0 3 | 9.9762 | 8.86 | 2 | 80.4 | 100.0 | 23.3 | 26.8 |
| 0 0 4 | 7.4821 | 11.82 | 2 | 26.4 | 6.0 | 28.4 | 22.5 |
| 0 0 5 | 5.9857 | 14.79 | 2 | 35.6 | 6.9 | 5.8 | 0.6 |
| 1 0 −1 | 5.2643 | 16.83 | 2 | 36.3 | 5.6 | 13.2 | 2.4 |
| 1 0 1 | 5.1711 | 17.13 | 2 | 38.9 | 6.1 | 1.7 | 0.0 |
| 1 0 −2 | 5.0782 | 17.45 | 2 | 26.4 | 2.7 | 14.8 | 2.8 |
| 0 0 6 | 4.9881 | 17.77 | 2 | 28.2 | 3.0 | 10.2 | 1.3 |
| 1 0 2 | 4.9146 | 18.04 | 2 | 34.7 | 4.4 | 13.0 | 2.0 |
| 1 0 −4 | 4.4341 | 20.01 | 2 | 17.5 | 0.9 | 16.9 | 2.8 |
| 1 0 4 | 4.2215 | 21.03 | 2 | 24.0 | 1.5 | 8.9 | 0.7 |
| 1 0 −5 | 4.0739 | 21.80 | 2 | 21.5 | 1.1 | 10.5 | 0.9 |
| 1 0 5 | 3.8686 | 22.97 | 2 | 7.0 | 0.1 | 14.4 | 1.6 |
| 0 0 8 | 3.7411 | 23.76 | 2 | 27.0 | 1.5 | 29.2 | 6.0 |
| 1 0 6 | 3.5410 | 25.13 | 2 | 31.5 | 1.8 | 13.1 | 1.1 |
| 1 0 −7 | 3.4152 | 26.07 | 2 | 50.3 | 4.3 | 0.1 | 0.0 |
| 0 0 9 | 3.3254 | 26.79 | 2 | 49.0 | 3.8 | 40.8 | 9.4 |
| 1 0 7 | 3.2457 | 27.46 | 2 | 39.3 | 2.4 | 11.4 | 0.7 |
| 1 0 −8 | 3.1338 | 28.46 | 2 | 41.2 | 2.4 | 9.2 | 0.4 |
| 0 1 0 | 3.1320 | 28.48 | 2 | 34.4 | 1.7 | 8.7 | 0.4 |
| 0 1 1 | 3.1150 | 28.63 | 4 | 28.5 | 2.3 | 7.7 | 0.6 |
| 0 1 2 | 3.0656 | 29.11 | 4 | 5.5 | 0.1 | 16.3 | 2.6 |
| 0 0 10 | 2.9929 | 29.83 | 2 | 38.7 | 1.9 | 11.8 | 0.6 |
| 0 1 3 | 2.9882 | 29.88 | 4 | 21.4 | 1.2 | 9.6 | 0.8 |
| 1 0 8 | 2.9837 | 29.92 | 2 | 34.4 | 1.5 | 3.6 | 0.1 |
| 0 1 5 | 2.7751 | 32.23 | 4 | 37.5 | 3.0 | 8.7 | 0.6 |
| 0 0 11 | 2.7208 | 32.89 | 2 | 207.3 | 44.3 | 41.2 | 6.5 |
| 1 1 0 | 2.6962 | 33.20 | 4 | 53.0 | 5.7 | 59.4 | 26.5 |
| 1 1 −1 | 2.6917 | 33.26 | 4 | 66.7 | 9.0 | 29.4 | 6.5 |
| 1 1 1 | 2.6790 | 33.42 | 4 | 52.3 | 5.5 | 76.0 | 42.8 |
| 1 1 −2 | 2.6658 | 33.59 | 4 | 43.7 | 3.8 | 31.7 | 7.4 |
| 2 0 −1 | 2.6509 | 33.79 | 2 | 80.5 | 6.3 | 61.1 | 13.5 |
| 2 0 0 | 2.6491 | 33.81 | 2 | 35.2 | 1.2 | 42.9 | 6.7 |
| 1 1 2 | 2.6413 | 33.91 | 4 | 32.7 | 2.1 | 47.4 | 16.2 |
| 2 0 −2 | 2.6321 | 34.03 | 2 | 85.6 | 7.0 | 82.4 | 24.3 |
| 2 0 1 | 2.6268 | 34.11 | 2 | 135.6 | 17.5 | 25.5 | 2.3 |
| 1 1 −3 | 2.6203 | 34.19 | 4 | 65.7 | 8.2 | 34.4 | 8.4 |
| 2 0 −3 | 2.5940 | 34.55 | 2 | 47.9 | 2.1 | 37.8 | 5.0 |
| 1 1 3 | 2.5856 | 34.67 | 4 | 61.7 | 7.0 | 57.4 | 22.8 |
| 2 0 2 | 2.5855 | 34.67 | 2 | 14.7 | 0.2 | 40.1 | 5.6 |
| 1 1 −4 | 2.5582 | 35.05 | 4 | 52.8 | 5.0 | 19.7 | 2.6 |
| 2 0 −4 | 2.5391 | 35.32 | 2 | 66.5 | 3.9 | 48.8 | 8.0 |
| 2 0 3 | 2.5279 | 35.48 | 2 | 11.8 | 0.1 | 28.5 | 2.7 |
| 0 1 7 | 2.5266 | 35.50 | 4 | 25.5 | 1.1 | 1.7 | 0.0 |
| 1 1 4 | 2.5153 | 35.67 | 4 | 95.8 | 15.9 | 20.7 | 2.8 |
| 0 0 12 | 2.4940 | 35.98 | 2 | 47.7 | 1.9 | 152.0 | 74.7 |
| 1 1 −5 | 2.4830 | 36.15 | 4 | 81.2 | 11.1 | 31.5 | 6.4 |
| 1 0 −11 | 2.4731 | 36.30 | 2 | 48.4 | 1.9 | 2.5 | 0.0 |
| 2 0 −5 | 2.4705 | 36.34 | 2 | 15.2 | 0.2 | 67.1 | 14.3 |
| 2 0 4 | 2.4573 | 36.54 | 2 | 82.8 | 5.6 | 10.2 | 0.3 |
| 1 1 5 | 2.4343 | 36.90 | 4 | 60.1 | 5.8 | 127.3 | 100.0 |
| 0 1 8 | 2.4015 | 37.42 | 4 | 47.3 | 3.5 | 16.0 | 1.5 |
| 1 1 −6 | 2.3986 | 37.47 | 4 | 120.9 | 22.7 | 39.5 | 9.4 |
| 2 0 −6 | 2.3917 | 37.58 | 2 | 34.1 | 0.9 | 114.3 | 39.0 |
| 2 0 5 | 2.3771 | 37.82 | 2 | 86.1 | 5.6 | 64.5 | 12.3 |
| 1 0 11 | 2.3707 | 37.92 | 2 | 44.9 | 1.5 | 11.0 | 0.4 |
| 1 1 6 | 2.3460 | 38.34 | 4 | 83.4 | 10.3 | 79.5 | 36.4 |
| 1 1 −7 | 2.3083 | 38.99 | 4 | 122.3 | 21.3 | 107.5 | 64.6 |
| 2 0 −7 | 2.3062 | 39.02 | 2 | 85.1 | 5.1 | 67.3 | 12.6 |
| 1 0 −12 | 2.3032 | 39.08 | 2 | 61.4 | 2.7 | 11.3 | 0.4 |
| 0 0 13 | 2.3022 | 39.10 | 2 | 44.8 | 1.4 | 94.8 | 25.0 |
| 2 0 6 | 2.2908 | 39.30 | 2 | 66.2 | 3.1 | 73.5 | 14.9 |
| 0 1 9 | 2.2800 | 39.49 | 4 | 34.5 | 1.6 | 15.3 | 1.3 |
| 1 1 7 | 2.2538 | 39.97 | 4 | 78.3 | 8.3 | 15.9 | 1.3 |
| 2 0 −8 | 2.2170 | 40.66 | 2 | 49.7 | 1.6 | 24.1 | 1.5 |
| 1 1 −8 | 2.2153 | 40.70 | 4 | 72.8 | 6.9 | 6.7 | 0.2 |
| 1 0 12 | 2.2126 | 40.75 | 2 | 65.0 | 2.7 | 5.9 | 0.1 |
| 2 0 7 | 2.2012 | 40.97 | 2 | 98.8 | 6.2 | 57.5 | 8.5 |
| 1 1 8 | 2.1603 | 41.78 | 4 | 38.6 | 1.8 | 35.6 | 6.3 |
| 0 0 14 | 2.1378 | 42.24 | 2 | 18.4 | 0.2 | 43.7 | 4.6 |
| 2 0 −9 | 2.1266 | 42.47 | 2 | 11.8 | 0.1 | 39.6 | 3.8 |
| 1 1 −9 | 2.1220 | 42.57 | 4 | 55.7 | 3.6 | 29.3 | 4.1 |
| 2 0 8 | 2.1108 | 42.81 | 2 | 78.7 | 3.6 | 44.7 | 4.7 |
| 1 0 13 | 2.0724 | 43.64 | 2 | 43.0 | 1.0 | 5.9 | 0.1 |
| 1 1 9 | 2.0677 | 43.75 | 4 | 12.8 | 0.2 | 19.5 | 1.7 |
| 0 1 11 | 2.0540 | 44.05 | 4 | 35.4 | 1.4 | 12.8 | 0.7 |
| 2 0 −10 | 2.0369 | 44.44 | 2 | 57.3 | 1.7 | 27.3 | 1.6 |
| 1 1 −10 | 2.0301 | 44.60 | 4 | 75.6 | 6.0 | 36.4 | 5.8 |
| 2 0 9 | 2.0214 | 44.80 | 2 | 75.6 | 3.0 | 36.1 | 2.8 |
| 0 0 15 | 1.9952 | 45.42 | 2 | 25.6 | 0.3 | 63.3 | 8.5 |
| 1 1 10 | 1.9773 | 45.86 | 4 | 51.1 | 2.6 | 33.1 | 4.6 |
| 2 1 −4 | 1.9724 | 45.98 | 4 | 10.8 | 0.1 | 15.7 | 1.0 |
| 2 1 3 | 1.9671 | 46.11 | 4 | 6.0 | 0.0 | 16.0 | 1.1 |
| 0 1 12 | 1.9510 | 46.51 | 4 | 38.2 | 1.4 | 3.3 | 0.0 |
| 2 0 −11 | 1.9494 | 46.55 | 2 | 30.2 | 0.4 | 40.2 | 3.3 |
| 1 1 −11 | 1.9410 | 46.76 | 4 | 45.0 | 1.9 | 63.4 | 16.3 |
| 2 0 10 | 1.9343 | 46.93 | 2 | 52.7 | 1.3 | 41.3 | 3.4 |
| 1 1 11 | 1.8903 | 48.10 | 4 | 29.2 | 0.8 | 31.2 | 3.8 |
| 0 0 16 | 1.8705 | 48.64 | 2 | 39.8 | 0.7 | 27.3 | 1.4 |
| 2 0 −12 | 1.8650 | 48.79 | 2 | 50.0 | 1.1 | 42.8 | 3.5 |
| 1 1 −12 | 1.8555 | 49.06 | 4 | 38.0 | 1.2 | 54.3 | 11.0 |
| 2 0 11 | 1.8505 | 49.20 | 2 | 21.2 | 0.2 | 63.3 | 7.5 |
| 2 1 −8 | 1.8096 | 50.39 | 4 | 26.5 | 0.6 | 18.7 | 1.2 |
| 1 1 12 | 1.8071 | 50.46 | 4 | 31.0 | 0.8 | 57.5 | 11.8 |
| 2 0 −13 | 1.7843 | 51.15 | 2 | 57.6 | 1.3 | 34.6 | 2.1 |
| 1 1 −13 | 1.7741 | 51.47 | 4 | 50.5 | 1.9 | 35.9 | 4.4 |
| 2 0 12 | 1.7705 | 51.58 | 2 | 95.2 | 3.4 | 44.6 | 3.4 |
| 2 1 8 | 1.7504 | 52.22 | 4 | 39.6 | 1.2 | 4.2 | 0.1 |
| 1 1 13 | 1.7283 | 52.94 | 4 | 45.7 | 1.5 | 34.9 | 4.0 |
| 2 0 −14 | 1.7076 | 53.63 | 2 | 86.8 | 2.6 | 55.6 | 5.0 |
| 1 1 −14 | 1.6971 | 53.99 | 4 | 55.7 | 2.1 | 8.0 | 0.2 |
| 1 1 14 | 1.6539 | 55.52 | 4 | 81.4 | 4.2 | 42.1 | 5.4 |
| 1 1 15 | 1.5839 | 58.20 | 4 | 80.6 | 3.7 | 25.8 | 1.9 |
| 2 0 −16 | 1.5669 | 58.89 | 2 | 46.9 | 0.6 | 30.4 | 1.3 |
| 0 2 0 | 1.5660 | 58.93 | 2 | 232.1 | 15.1 | 170.5 | 40.5 |
| 0 2 1 | 1.5639 | 59.02 | 4 | 25.0 | 0.3 | 52.4 | 7.6 |
| 0 2 2 | 1.5575 | 59.28 | 4 | 6.3 | 0.0 | 23.3 | 1.5 |
| 1 1 −16 | 1.5563 | 59.33 | 4 | 76.7 | 3.2 | 22.2 | 1.4 |
| 0 2 3 | 1.5471 | 59.72 | 4 | 42.0 | 1.0 | 22.7 | 1.4 |
| 3 1 −1 | 1.5399 | 60.03 | 4 | 134.7 | 9.7 | 121.8 | 40.2 |
| 3 1 0 | 1.5383 | 60.10 | 4 | 124.2 | 8.3 | 108.8 | 32.0 |
| 3 1 −2 | 1.5374 | 60.14 | 4 | 86.3 | 4.0 | 80.7 | 17.6 |
| 0 2 4 | 1.5328 | 60.34 | 4 | 15.9 | 0.1 | 27.4 | 2.0 |
| 3 1 1 | 1.5328 | 60.34 | 4 | 10.7 | 0.1 | 32.8 | 2.9 |
| 3 1 −3 | 1.5309 | 60.42 | 4 | 69.1 | 2.5 | 29.7 | 2.4 |
| 3 1 2 | 1.5233 | 60.75 | 4 | 72.8 | 2.8 | 19.8 | 1.0 |
| 3 1 −4 | 1.5205 | 60.88 | 4 | 26.2 | 0.4 | 25.6 | 1.7 |
| 1 1 16 | 1.5182 | 60.98 | 4 | 6.0 | 0.0 | 47.1 | 5.9 |
| 3 1 3 | 1.5101 | 61.34 | 4 | 41.9 | 0.9 | 27.1 | 1.9 |
| 3 1 −5 | 1.5065 | 61.50 | 4 | 33.8 | 0.6 | 25.8 | 1.7 |
| 0 0 20 | 1.4964 | 61.96 | 2 | 59.0 | 0.9 | 45.7 | 2.7 |
| 3 1 4 | 1.4935 | 62.10 | 4 | 6.0 | 0.0 | 22.4 | 1.3 |
| 1 1 −17 | 1.4923 | 62.15 | 4 | 97.9 | 4.8 | 52.4 | 7.0 |
| 2 0 16 | 1.4919 | 62.17 | 2 | 81.4 | 1.6 | 41.0 | 2.2 |
| 3 1 −7 | 1.4689 | 63.26 | 4 | 7.0 | 0.0 | 24.1 | 1.5 |
| 1 1 17 | 1.4565 | 63.86 | 4 | 116.2 | 6.3 | 87.0 | 18.7 |
| 3 1 6 | 1.4516 | 64.10 | 4 | 30.5 | 0.4 | 23.3 | 1.3 |
| 3 1 −8 | 1.4460 | 64.38 | 4 | 50.9 | 1.2 | 8.1 | 0.2 |
| 0 2 8 | 1.4446 | 64.45 | 4 | 14.0 | 0.1 | 29.2 | 2.1 |
| 2 0 −18 | 1.4425 | 64.55 | 2 | 119.2 | 3.2 | 121.8 | 18.1 |
| 2 0 17 | 1.4323 | 65.07 | 2 | 85.8 | 1.7 | 89.6 | 9.7 |
| 1 1 −18 | 1.4323 | 65.07 | 4 | 64.3 | 1.9 | 70.3 | 11.9 |
| 3 1 −9 | 1.4209 | 65.65 | 4 | 65.5 | 1.9 | 23.0 | 1.3 |
| 0 2 9 | 1.4168 | 65.87 | 4 | 30.5 | 0.4 | 38.8 | 3.6 |
| 3 1 8 | 1.4006 | 66.73 | 4 | 70.6 | 2.1 | 13.6 | 0.4 |
| 1 1 18 | 1.3988 | 66.83 | 4 | 92.4 | 3.6 | 110.2 | 28.1 |
| 3 1 −10 | 1.3941 | 67.08 | 4 | 23.5 | 0.2 | 34.6 | 2.8 |
| 2 0 −19 | 1.3860 | 67.53 | 2 | 84.5 | 1.5 | 84.6 | 8.2 |
| 2 0 18 | 1.3764 | 68.06 | 2 | 34.3 | 0.2 | 77.9 | 6.9 |
| 1 1 −19 | 1.3760 | 68.08 | 4 | 67.0 | 1.8 | 123.5 | 34.5 |
| 3 1 9 | 1.3727 | 68.27 | 4 | 40.6 | 0.7 | 53.1 | 6.3 |
| 3 1 −11 | 1.3659 | 68.66 | 4 | 52.9 | 1.1 | 50.2 | 5.6 |
| 0 0 22 | 1.3604 | 68.98 | 2 | 74.9 | 1.1 | 3.2 | 0.0 |
| 0 2 11 | 1.3572 | 69.16 | 4 | 137.0 | 7.4 | 40.5 | 3.6 |
| 2 2 −1 | 1.3483 | 69.68 | 4 | 54.5 | 1.2 | 58.3 | 7.4 |
| 2 2 0 | 1.3481 | 69.70 | 4 | 24.7 | 0.2 | 41.9 | 3.8 |
| 2 2 −2 | 1.3458 | 69.83 | 4 | 57.3 | 1.3 | 79.2 | 13.7 |
| 2 2 1 | 1.3451 | 69.87 | 4 | 90.6 | 3.2 | 24.8 | 1.3 |
| 1 1 19 | 1.3447 | 69.90 | 4 | 35.4 | 0.5 | 52.7 | 6.1 |
| 3 1 10 | 1.3437 | 69.96 | 4 | 69.5 | 1.9 | 49.4 | 5.3 |

### Limits

As a test, six supercells were drawn from the harmonic phonons' own distribution of displacements, with zero-point motion. This is the rms force that the harmonic constants miss in them, as a share of the whole, at the first of 100, 300 and 600 K where it passes 40%. The test's supercell is smaller than the phonons', and has harmonic constants of its own. A large share need not shift an element's mean frequency much.

| T (K) | All atoms of ordering F2-1 | N | Al | S | K | Ti |
| --- | --- | --- | --- | --- | --- | --- |
| 600 | 36% | 34% | 24% | 29% | 39% | 48% |

| T (K) | All atoms of ordering F2-2 | N | Al | S | K | Ti |
| --- | --- | --- | --- | --- | --- | --- |
| 600 | 35% | 34% | 22% | 31% | 44% | 47% |

| T (K) | All atoms of ordering F2-3 | N | Al | S | K | Ti |
| --- | --- | --- | --- | --- | --- | --- |
| 600 | 35% | 33% | 24% | 34% | 37% | 46% |

| T (K) | All atoms of ordering F2-4 | N | Al | S | K | Ti |
| --- | --- | --- | --- | --- | --- | --- |
| 600 | 38% | 36% | 23% | 33% | 41% | 50% |

Texture, absorption, anomalous scattering and diffuse scattering are left out. Each ordering is periodic, so lines that come only from its order would be weaker, broader or absent in a disordered sample. With the force constants interpolated between the supercell's own wave vectors, ordering F2-1 has imaginary modes down to 3.55i THz, which are left out of any sum that meets them. At q = (−1/6, 7/18, 2/9) in the conventional cell's reciprocal axes, interpolation gives 3.55i THz, and a supercell that holds that wave vector gives 3.37i THz. So the structure may distort when cold, and values that hang on the lowest modes are unsure. With the force constants interpolated between the supercell's own wave vectors, ordering F2-2 has imaginary modes down to 3.03i THz, which are left out of any sum that meets them. At q = (−1/22, −1/11, −3/11) in the conventional cell's reciprocal axes, interpolation gives 3.03i THz, and a supercell that holds that wave vector gives 3.00i THz. So the structure may distort when cold, and values that hang on the lowest modes are unsure. With the force constants interpolated between the supercell's own wave vectors, ordering F2-3 has imaginary modes down to 3.54i THz, which are left out of any sum that meets them. At q = (1/6, 7/18, 1/18) in the conventional cell's reciprocal axes, interpolation gives 3.54i THz, and a supercell that holds that wave vector gives 3.38i THz. So the structure may distort when cold, and values that hang on the lowest modes are unsure. With the force constants interpolated between the supercell's own wave vectors, ordering F2-4 has imaginary modes down to 2.68i THz, which are left out of any sum that meets them. At q = (1/23, 2/23, 6/23) in the conventional cell's reciprocal axes, interpolation gives 2.68i THz, and a supercell that holds that wave vector gives 2.55i THz. So the structure may distort when cold, and values that hang on the lowest modes are unsure. For Ti in ordering F2-1 48% of the rms force isn't harmonic at 600 K, so that element's motion is rough from there. For Ti in ordering F2-2 47% of the rms force isn't harmonic at 600 K, so that element's motion is rough from there. For Ti in ordering F2-3 46% of the rms force isn't harmonic at 600 K, so that element's motion is rough from there. For Ti in ordering F2-4 50% of the rms force isn't harmonic at 600 K, so that element's motion is rough from there. No separate long-range electric term is added to the phonons, so the splitting of longitudinal from transverse optical modes is missing at Γ and rough near it.

## Local structure and the atoms' vibrations of polymorph F2

The phonons here are calculated in the learned interatomic potential that was used for the structure search.

Total scattering and X-ray absorption fine structure see distances between atoms, blurred by vibration. Neighbours tend to move together, so the blur is less than their separate motions would give. For two atoms joined by the unit vector d, the mean square relative displacement is σ² = d·U₁·d + d·U₂·d − 2⟨(d·u₁)(d·u₂)⟩, where U is an atom's own mean square displacement and the last term is summed over all the phonons with their phases.

Polymorph F2 is an ensemble of orderings. This covers ordering F2-1 (P1, 36 atoms), ordering F2-2 (Pm, 36 atoms), ordering F2-3 (P1, 36 atoms) and ordering F2-4 (Pm, 36 atoms), which stand for 50%, 39%, 5% and 5% of its weight at 300 K, each for itself and for any uncalculated orderings that are assigned to it.

### Ordering F2-1

The phonons are the learned potential's, from a supercell of 2952 atoms and a mesh of 20×12×2 wave vectors. Distances are those of its static structure, with no thermal expansion.

#### Near contacts

Each row is a set of contacts that symmetry makes equal, in the first shell of its two elements. Two elements are listed if their shortest distance is within 1.25 times the larger of their nearest-neighbour distances. A shell ends at the widest gap in their distances that begins within 1.35 times the shortest. σ² is in Å². The last column is the share of the two atoms' separate motion at 300 K that their moving together removes.

| Pair | Length (Å) | In the primitive cell | σ² at 20 K | σ² at 100 K | σ² at 200 K | σ² at 300 K | σ² at 450 K | σ² at 600 K | Correlation |
| --- | --- | --- | --- | --- | --- | --- | --- | --- | --- |
| Al–N | 1.864 | 2 | 0.0028 | 0.0028 | 0.0028 | 0.0031 | 0.0036 | 0.0043 | 62% |
| Al–N | 1.867 | 1 | 0.0026 | 0.0026 | 0.0027 | 0.0029 | 0.0034 | 0.0040 | 57% |
| Al–N | 1.871 | 1 | 0.0027 | 0.0027 | 0.0028 | 0.0030 | 0.0035 | 0.0042 | 60% |
| Al–N | 1.873 | 1 | 0.0027 | 0.0027 | 0.0028 | 0.0031 | 0.0036 | 0.0043 | 57% |
| Al–N | 1.873 | 1 | 0.0027 | 0.0027 | 0.0028 | 0.0031 | 0.0036 | 0.0043 | 57% |
| Al–N | 1.874 | 1 | 0.0027 | 0.0027 | 0.0028 | 0.0030 | 0.0035 | 0.0042 | 58% |
| Al–N | 1.875 | 1 | 0.0027 | 0.0027 | 0.0028 | 0.0030 | 0.0035 | 0.0042 | 59% |
| Al–N | 1.876 | 1 | 0.0027 | 0.0027 | 0.0028 | 0.0030 | 0.0036 | 0.0043 | 60% |
| Al–N | 1.881 | 1 | 0.0027 | 0.0027 | 0.0028 | 0.0030 | 0.0036 | 0.0043 | 54% |
| Al–N | 1.881 | 1 | 0.0027 | 0.0027 | 0.0028 | 0.0030 | 0.0036 | 0.0042 | 54% |
| Al–N | 1.882 | 1 | 0.0027 | 0.0027 | 0.0028 | 0.0030 | 0.0036 | 0.0043 | 54% |
| Al–N | 1.884 | 1 | 0.0028 | 0.0028 | 0.0029 | 0.0032 | 0.0038 | 0.0045 | 62% |
| Al–N | 1.886 | 2 | 0.0027 | 0.0028 | 0.0028 | 0.0031 | 0.0036 | 0.0043 | 55% |
| Al–N | 1.886 | 1 | 0.0029 | 0.0029 | 0.0030 | 0.0033 | 0.0040 | 0.0048 | 60% |
| Al–N | 1.887 | 1 | 0.0028 | 0.0028 | 0.0028 | 0.0031 | 0.0036 | 0.0043 | 54% |
| Al–N | 1.888 | 2 | 0.0029 | 0.0030 | 0.0032 | 0.0035 | 0.0043 | 0.0052 | 70% |
| Al–N | 1.894 | 2 | 0.0028 | 0.0028 | 0.0029 | 0.0032 | 0.0037 | 0.0045 | 54% |
| Al–N | 1.894 | 1 | 0.0028 | 0.0028 | 0.0029 | 0.0032 | 0.0038 | 0.0045 | 54% |
| Al–N | 1.895 | 2 | 0.0028 | 0.0028 | 0.0029 | 0.0032 | 0.0038 | 0.0045 | 54% |
| Al–N | 1.895 | 2 | 0.0028 | 0.0028 | 0.0029 | 0.0031 | 0.0037 | 0.0044 | 53% |
| Al–N | 1.896 | 2 | 0.0028 | 0.0028 | 0.0029 | 0.0031 | 0.0037 | 0.0045 | 53% |
| Al–N | 1.899 | 1 | 0.0030 | 0.0030 | 0.0032 | 0.0036 | 0.0044 | 0.0053 | 66% |
| Al–N | 1.900 | 2 | 0.0029 | 0.0029 | 0.0030 | 0.0033 | 0.0039 | 0.0047 | 54% |
| K–N | 2.743 | 1 | 0.0058 | 0.0084 | 0.0132 | 0.0185 | 0.0267 | 0.0351 | 26% |
| K–N | 2.787 | 2 | 0.0054 | 0.0069 | 0.0102 | 0.0140 | 0.0200 | 0.0261 | 22% |
| K–N | 2.789 | 1 | 0.0061 | 0.0087 | 0.0136 | 0.0190 | 0.0276 | 0.0363 | 30% |
| K–N | 2.951 | 2 | 0.0064 | 0.0088 | 0.0138 | 0.0194 | 0.0281 | 0.0370 | 11% |
| K–N | 3.034 | 1 | 0.0078 | 0.0098 | 0.0150 | 0.0210 | 0.0304 | 0.0401 | 24% |
| K–N | 3.060 | 2 | 0.0072 | 0.0091 | 0.0139 | 0.0194 | 0.0281 | 0.0370 | 23% |
| K–N | 3.133 | 2 | 0.0080 | 0.0111 | 0.0178 | 0.0253 | 0.0370 | 0.0488 | 19% |
| K–N | 3.147 | 1 | 0.0079 | 0.0104 | 0.0162 | 0.0229 | 0.0333 | 0.0439 | 22% |
| Ti–N | 1.844 | 1 | 0.0021 | 0.0021 | 0.0021 | 0.0022 | 0.0026 | 0.0030 | 70% |
| Ti–N | 1.871 | 1 | 0.0022 | 0.0022 | 0.0023 | 0.0025 | 0.0029 | 0.0034 | 78% |
| Ti–N | 1.906 | 2 | 0.0023 | 0.0023 | 0.0024 | 0.0026 | 0.0031 | 0.0037 | 66% |
| Ti–N | 1.918 | 2 | 0.0024 | 0.0025 | 0.0026 | 0.0029 | 0.0035 | 0.0043 | 71% |
| Ti–N | 1.961 | 1 | 0.0033 | 0.0035 | 0.0040 | 0.0049 | 0.0064 | 0.0081 | 44% |
| Ti–N | 1.966 | 2 | 0.0035 | 0.0037 | 0.0043 | 0.0052 | 0.0070 | 0.0088 | 46% |
| Ti–N | 1.975 | 2 | 0.0035 | 0.0037 | 0.0044 | 0.0054 | 0.0072 | 0.0091 | 44% |
| Ti–N | 1.984 | 1 | 0.0035 | 0.0036 | 0.0042 | 0.0051 | 0.0067 | 0.0085 | 39% |
| Ti–N | 1.985 | 1 | 0.0026 | 0.0026 | 0.0028 | 0.0031 | 0.0038 | 0.0046 | 64% |
| Ti–N | 2.013 | 2 | 0.0044 | 0.0053 | 0.0073 | 0.0098 | 0.0138 | 0.0179 | 23% |
| Ti–N | 2.022 | 2 | 0.0046 | 0.0058 | 0.0083 | 0.0113 | 0.0160 | 0.0209 | 18% |
| Ti–N | 2.061 | 1 | 0.0040 | 0.0045 | 0.0059 | 0.0077 | 0.0106 | 0.0137 | 16% |
| Ti–N | 2.069 | 1 | 0.0043 | 0.0048 | 0.0064 | 0.0083 | 0.0115 | 0.0149 | 17% |
| Ti–N | 2.070 | 1 | 0.0042 | 0.0048 | 0.0064 | 0.0084 | 0.0117 | 0.0151 | 13% |
| Ti–N | 2.082 | 1 | 0.0043 | 0.0048 | 0.0062 | 0.0081 | 0.0112 | 0.0144 | 17% |
| Ti–N | 2.172 | 1 | 0.0038 | 0.0040 | 0.0049 | 0.0061 | 0.0082 | 0.0105 | 21% |
| Ti–N | 2.206 | 2 | 0.0060 | 0.0081 | 0.0124 | 0.0173 | 0.0250 | 0.0329 | −17% |
| Ti–N | 2.214 | 1 | 0.0041 | 0.0043 | 0.0054 | 0.0069 | 0.0094 | 0.0120 | 17% |
| Ti–N | 2.222 | 2 | 0.0059 | 0.0077 | 0.0116 | 0.0160 | 0.0231 | 0.0303 | −15% |
| Ti–N | 2.295 | 2 | 0.0050 | 0.0055 | 0.0074 | 0.0098 | 0.0138 | 0.0179 | 7% |
| Ti–N | 2.304 | 2 | 0.0051 | 0.0057 | 0.0076 | 0.0101 | 0.0143 | 0.0185 | 6% |
| Al–S | 2.262 | 1 | 0.0029 | 0.0031 | 0.0038 | 0.0047 | 0.0063 | 0.0081 | 71% |
| K–Al | 3.131 | 1 | 0.0048 | 0.0060 | 0.0092 | 0.0128 | 0.0186 | 0.0245 | 52% |
| K–Al | 3.404 | 2 | 0.0044 | 0.0057 | 0.0086 | 0.0120 | 0.0173 | 0.0228 | 22% |
| K–Al | 3.613 | 2 | 0.0051 | 0.0069 | 0.0109 | 0.0154 | 0.0224 | 0.0296 | 29% |
| K–Al | 3.629 | 2 | 0.0051 | 0.0069 | 0.0109 | 0.0155 | 0.0226 | 0.0298 | 34% |
| K–S | 2.988 | 2 | 0.0045 | 0.0053 | 0.0079 | 0.0110 | 0.0158 | 0.0208 | 42% |
| K–S | 3.045 | 2 | 0.0047 | 0.0068 | 0.0109 | 0.0154 | 0.0225 | 0.0297 | 38% |
| K–S | 3.080 | 2 | 0.0052 | 0.0067 | 0.0106 | 0.0150 | 0.0219 | 0.0289 | 54% |
| K–S | 3.087 | 2 | 0.0052 | 0.0071 | 0.0113 | 0.0160 | 0.0234 | 0.0309 | 50% |
| K–S | 3.098 | 2 | 0.0052 | 0.0064 | 0.0099 | 0.0140 | 0.0203 | 0.0268 | 40% |
| K–S | 3.107 | 2 | 0.0054 | 0.0068 | 0.0107 | 0.0152 | 0.0221 | 0.0292 | 38% |
| Ti–S | 2.329 | 1 | 0.0025 | 0.0026 | 0.0032 | 0.0040 | 0.0055 | 0.0071 | 77% |
| K–K | 3.142 | 1 | 0.0055 | 0.0079 | 0.0130 | 0.0187 | 0.0275 | 0.0364 | 47% |
| K–K | 3.142 | 1 | 0.0054 | 0.0071 | 0.0114 | 0.0162 | 0.0238 | 0.0314 | 38% |
| K–K | 3.142 | 1 | 0.0053 | 0.0069 | 0.0110 | 0.0156 | 0.0228 | 0.0302 | 40% |
| K–K | 3.142 | 1 | 0.0053 | 0.0069 | 0.0110 | 0.0157 | 0.0230 | 0.0304 | 32% |
| K–K | 3.944 | 1 | 0.0072 | 0.0126 | 0.0223 | 0.0327 | 0.0484 | 0.0643 | 17% |
| K–K | 3.953 | 1 | 0.0074 | 0.0133 | 0.0239 | 0.0350 | 0.0519 | 0.0690 | 16% |
| K–K | 3.992 | 1 | 0.0073 | 0.0127 | 0.0225 | 0.0329 | 0.0488 | 0.0648 | 24% |
| K–K | 4.022 | 1 | 0.0073 | 0.0127 | 0.0226 | 0.0330 | 0.0489 | 0.0650 | 22% |
| K–Ti | 3.209 | 1 | 0.0047 | 0.0066 | 0.0109 | 0.0157 | 0.0230 | 0.0304 | 48% |
| K–Ti | 3.433 | 1 | 0.0044 | 0.0063 | 0.0103 | 0.0147 | 0.0215 | 0.0284 | 31% |
| K–Ti | 3.464 | 1 | 0.0049 | 0.0085 | 0.0147 | 0.0213 | 0.0314 | 0.0417 | 22% |
| K–Ti | 3.489 | 2 | 0.0039 | 0.0051 | 0.0078 | 0.0110 | 0.0160 | 0.0211 | 28% |
| K–Ti | 3.578 | 2 | 0.0042 | 0.0054 | 0.0085 | 0.0121 | 0.0176 | 0.0233 | 29% |
| K–Ti | 3.582 | 2 | 0.0042 | 0.0055 | 0.0088 | 0.0124 | 0.0182 | 0.0240 | 35% |

Where a shell is narrow, a measurement sees its thermal σ² and the static variance of its lengths added together. By kind, and split at any gap of over 0.2 Å, these are:

| Pair | Contacts in the primitive cell | Mean length (Å) | Static variance (Å²) | Thermal σ² at 20 K (Å²) | At 300 K | Range of lengths (Å) | Range of σ² at 300 K |
| --- | --- | --- | --- | --- | --- | --- | --- |
| Al–N | 31 | 1.885 | 0.0001 | 0.0028 | 0.0031 | 1.864 to 1.900 | 0.0029 to 0.0036 |
| K–N | 12 | 2.965 | 0.0214 | 0.0068 | 0.0198 | 2.743 to 3.147 | 0.0140 to 0.0253 |
| Ti–N | 31 | 2.063 | 0.0191 | 0.0040 | 0.0079 | 1.844 to 2.304 | 0.0022 to 0.0173 |
| Al–S | 1 | 2.262 | 0.0000 | 0.0029 | 0.0047 | 2.262 to 2.262 | 0.0047 to 0.0047 |
| K–Al from 3.13 Å | 1 | 3.131 | 0.0000 | 0.0048 | 0.0128 | 3.131 to 3.131 | 0.0128 to 0.0128 |
| K–Al from 3.40 Å | 2 | 3.404 | 0.0000 | 0.0044 | 0.0120 | 3.404 to 3.404 | 0.0120 to 0.0120 |
| K–Al from 3.61 Å | 4 | 3.621 | 0.0001 | 0.0051 | 0.0154 | 3.613 to 3.629 | 0.0154 to 0.0155 |
| K–S | 12 | 3.067 | 0.0016 | 0.0050 | 0.0144 | 2.988 to 3.107 | 0.0110 to 0.0160 |
| Ti–S | 1 | 2.329 | 0.0000 | 0.0025 | 0.0040 | 2.329 to 2.329 | 0.0040 to 0.0040 |
| K–K from 3.14 Å | 4 | 3.142 | 0.0000 | 0.0054 | 0.0166 | 3.142 to 3.142 | 0.0156 to 0.0187 |
| K–K from 3.94 Å | 4 | 3.978 | 0.0010 | 0.0073 | 0.0334 | 3.944 to 4.022 | 0.0327 to 0.0350 |
| K–Ti from 3.21 Å | 1 | 3.209 | 0.0000 | 0.0047 | 0.0157 | 3.209 to 3.209 | 0.0157 to 0.0157 |
| K–Ti from 3.43 Å | 8 | 3.524 | 0.0034 | 0.0042 | 0.0134 | 3.433 to 3.582 | 0.0110 to 0.0213 |

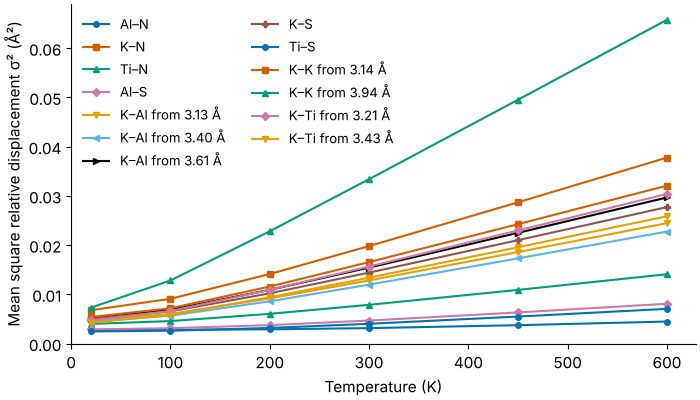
The mean σ² of each kind of near contact in ordering F2-1. A stiff bond has a small value that rises slowly.

#### Pair distribution

Every pair within 13.5 Å adds a Gaussian of variance σ² at its distance. With ρᵢⱼ(r) the pairs of two elements per Å and per atom, each counted from both of its atoms, ρ the atoms per Å³ and w an element's weight, G(r) = Σ wᵢ·wⱼ·ρᵢⱼ(r)/(⟨w⟩²·r) − 4πr·ρ. Here ρ = 1/13.735. For X-rays w is taken as the atomic number, and for neutrons it is the natural element's scattering length in pymatgen's table. That length is negative for Ti, whose pairs with the other elements give negative peaks. At 300 K, in 1/Å²:

| r (Å) | X-rays | neutrons |
| --- | --- | --- |
| 1.20 | −1.10 | −1.10 |
| 1.30 | −1.19 | −1.19 |
| 1.40 | −1.28 | −1.28 |
| 1.50 | −1.37 | −1.37 |
| 1.60 | −1.46 | −1.46 |
| 1.70 | −1.53 | −1.52 |
| 1.80 | 0.06 | 0.66 |
| 1.90 | 3.83 | 3.50 |
| 2.00 | 0.69 | −3.63 |
| 2.10 | −0.60 | −3.72 |
| 2.20 | −0.84 | −3.37 |
| 2.30 | −0.93 | −3.11 |
| 2.40 | −1.67 | −2.66 |
| 2.50 | −2.19 | −2.34 |
| 2.60 | −2.28 | −2.19 |
| 2.70 | −2.17 | −1.25 |
| 2.80 | −1.75 | 1.73 |
| 2.90 | −0.61 | 3.46 |
| 3.00 | 5.26 | 14.30 |
| 3.10 | 10.51 | 22.47 |
| 3.20 | 4.62 | 7.02 |
| 3.30 | 0.44 | −1.82 |
| 3.40 | −0.23 | −2.91 |
| 3.50 | 0.41 | −1.34 |
| 3.60 | 1.96 | 0.86 |
| 3.70 | 0.85 | −1.70 |
| 3.80 | −1.19 | −4.67 |
| 3.90 | −2.03 | −4.63 |
| 4.00 | −2.70 | −3.59 |
| 4.10 | −2.95 | −1.79 |
| 4.20 | −2.43 | 0.55 |
| 4.30 | −0.86 | 3.49 |
| 4.40 | 0.37 | 4.51 |
| 4.50 | −0.67 | −0.77 |
| 4.60 | −0.57 | −3.85 |
| 4.70 | 1.60 | −2.22 |
| 4.80 | 1.24 | −2.97 |
| 4.90 | −1.10 | −4.67 |
| 5.00 | −2.09 | −3.88 |
| 5.10 | −1.96 | −1.21 |
| 5.20 | 0.13 | 5.71 |
| 5.30 | 3.69 | 13.29 |
| 5.40 | 4.41 | 11.27 |
| 5.50 | 1.86 | 2.70 |
| 5.60 | 0.53 | 0.68 |
| 5.70 | −0.10 | 0.74 |
| 5.80 | −0.89 | 0.89 |
| 5.90 | −1.11 | 1.19 |
| 6.00 | −1.44 | −1.03 |
| 6.10 | 0.06 | 1.84 |
| 6.20 | 1.04 | 2.21 |
| 6.30 | 1.48 | 0.18 |
| 6.40 | 1.68 | −1.11 |
| 6.50 | 1.41 | −2.25 |
| 6.60 | −0.14 | −3.09 |
| 6.70 | −1.54 | −1.62 |
| 6.80 | −1.34 | 1.18 |
| 6.90 | −0.55 | 2.52 |
| 7.00 | −0.05 | 0.54 |
| 7.10 | −0.34 | −2.51 |
| 7.20 | −0.40 | −1.98 |
| 7.30 | −0.53 | 0.10 |
| 7.40 | −1.16 | 0.46 |
| 7.50 | −1.50 | −0.25 |
| 7.60 | −0.72 | −0.74 |
| 7.70 | −0.27 | −0.65 |
| 7.80 | −1.09 | 0.16 |
| 7.90 | −1.14 | 1.87 |
| 8.00 | 0.60 | 5.47 |

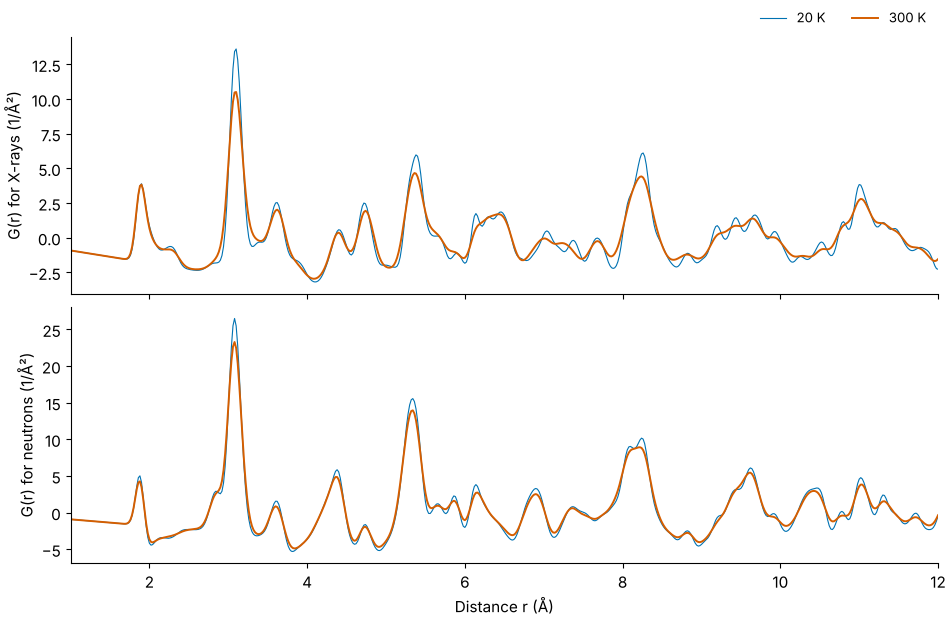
The reduced pair distribution function of ordering F2-1 at 20 and 300 K, weighted for X-rays and for neutrons. The peaks' widths come from harmonic vibration alone, with no instrument's blur.

#### Kinetic energies and isotopes

An atom's kinetic energy K is half of its share of every mode's energy, and its mean force constant is its mass times its mean square angular frequency. K exceeds the classical 3kT/2 by an amount that, when hot, goes as the force constant over the mass, so among one element's sites the stiffest draws the heavy isotopes most. Modes too soft to count elsewhere are given their classical energy here. For a nominal isotope one unit heavier than the element's mean mass m, whether or not it has one, ln β = (K/kT − 3/2)/(m + 1), to first order in the mass. For the first site below at 300 K that is (56.902/25.852 − 1.5)/(14.01 + 1) = 46.72×10⁻³. Between two phases at equilibrium the difference of their 1000 ln β is the vibrational part of the fractionation, per thousand. In the heaviest elements the nucleus's size matters more.

| Element | Atoms | Nearest neighbour (Å) | K at 20 K (meV) | K at 300 K | K at 600 K | Force constant (N/m) | 1000 ln β at 300 K | At 600 K |
| --- | --- | --- | --- | --- | --- | --- | --- | --- |
| N | 1 | 1.961 | 46.918 | 56.902 | 87.388 | 225 | 46.72 | 12.67 |
| N | 1 | 2.061 | 43.800 | 54.875 | 86.233 | 198 | 41.49 | 11.18 |
| N | 1 | 1.873 | 49.043 | 58.569 | 88.427 | 250 | 51.01 | 14.01 |
| N | 1 | 1.875 | 58.665 | 65.818 | 92.748 | 353 | 69.70 | 19.58 |
| N | 1 | 1.876 | 58.739 | 65.886 | 92.797 | 354 | 69.87 | 19.64 |
| N | 1 | 1.867 | 59.112 | 66.242 | 93.020 | 360 | 70.79 | 19.93 |
| N | 1 | 1.844 | 53.168 | 62.559 | 90.977 | 313 | 61.30 | 17.30 |
| N | 1 | 1.899 | 47.891 | 58.976 | 88.813 | 261 | 52.06 | 14.51 |
| N | 1 | 1.975 | 46.658 | 56.647 | 87.231 | 221 | 46.06 | 12.47 |
| N | 1 | 2.070 | 43.651 | 54.737 | 86.148 | 196 | 41.14 | 11.07 |
| N | 1 | 1.873 | 49.221 | 58.686 | 88.493 | 252 | 51.31 | 14.10 |
| N | 1 | 1.874 | 58.711 | 65.855 | 92.771 | 354 | 69.79 | 19.61 |
| N | 1 | 1.871 | 58.602 | 65.778 | 92.731 | 353 | 69.59 | 19.56 |
| N | 1 | 1.894 | 56.360 | 63.989 | 91.618 | 326 | 64.98 | 18.12 |
| N | 1 | 1.886 | 51.256 | 60.958 | 89.959 | 288 | 57.17 | 15.98 |
| N | 1 | 1.871 | 49.779 | 60.307 | 89.627 | 281 | 55.49 | 15.56 |
| Al | 1 | 1.873 | 39.917 | 52.964 | 85.244 | 339 | 19.61 | 5.31 |
| Al | 1 | 1.875 | 40.946 | 53.647 | 85.641 | 357 | 20.56 | 5.59 |
| Al | 1 | 1.876 | 40.695 | 53.513 | 85.566 | 354 | 20.37 | 5.54 |
| Al | 1 | 1.864 | 40.115 | 53.337 | 85.474 | 350 | 20.13 | 5.47 |
| Al | 1 | 1.873 | 39.953 | 52.990 | 85.260 | 340 | 19.65 | 5.32 |
| Al | 1 | 1.874 | 41.001 | 53.686 | 85.665 | 358 | 20.61 | 5.60 |
| Al | 1 | 1.867 | 40.603 | 53.450 | 85.531 | 352 | 20.28 | 5.51 |
| Al | 1 | 1.888 | 35.874 | 50.526 | 83.834 | 275 | 16.24 | 4.34 |
| S | 1 | 2.329 | 20.669 | 43.012 | 79.735 | 112 | 4.95 | 1.27 |
| S | 1 | 2.262 | 20.618 | 43.031 | 79.743 | 112 | 4.98 | 1.28 |
| K | 1 | 3.080 | 13.007 | 40.392 | 78.371 | 51 | 1.56 | 0.39 |
| K | 1 | 2.789 | 12.132 | 40.283 | 78.317 | 47 | 1.45 | 0.37 |
| K | 1 | 2.743 | 12.757 | 40.418 | 78.385 | 52 | 1.58 | 0.40 |
| K | 1 | 3.034 | 13.778 | 40.552 | 78.453 | 56 | 1.71 | 0.43 |
| Ti | 1 | 1.961 | 24.764 | 44.983 | 80.815 | 252 | 4.91 | 1.29 |
| Ti | 1 | 2.013 | 22.283 | 44.045 | 80.306 | 212 | 4.17 | 1.09 |
| Ti | 1 | 1.871 | 31.470 | 48.719 | 82.905 | 418 | 7.87 | 2.12 |
| Ti | 1 | 1.966 | 25.129 | 45.122 | 80.886 | 257 | 5.02 | 1.32 |
| Ti | 1 | 2.022 | 21.977 | 43.936 | 80.248 | 208 | 4.08 | 1.07 |
| Ti | 1 | 1.844 | 33.683 | 50.166 | 83.772 | 488 | 9.01 | 2.46 |

### Ordering F2-2

The phonons are the learned potential's, from a supercell of 3024 atoms and a mesh of 20×12×2 wave vectors. Distances are those of its static structure, with no thermal expansion.

#### Near contacts

Each row is a set of contacts that symmetry makes equal, in the first shell of its two elements. Two elements are listed if their shortest distance is within 1.25 times the larger of their nearest-neighbour distances. A shell ends at the widest gap in their distances that begins within 1.35 times the shortest. σ² is in Å². The last column is the share of the two atoms' separate motion at 300 K that their moving together removes.

| Pair | Length (Å) | In the primitive cell | σ² at 20 K | σ² at 100 K | σ² at 200 K | σ² at 300 K | σ² at 450 K | σ² at 600 K | Correlation |
| --- | --- | --- | --- | --- | --- | --- | --- | --- | --- |
| Al–N | 1.860 | 2 | 0.0027 | 0.0027 | 0.0028 | 0.0030 | 0.0036 | 0.0043 | 62% |
| Al–N | 1.867 | 1 | 0.0026 | 0.0026 | 0.0027 | 0.0029 | 0.0034 | 0.0040 | 57% |
| Al–N | 1.872 | 1 | 0.0027 | 0.0027 | 0.0028 | 0.0030 | 0.0035 | 0.0042 | 60% |
| Al–N | 1.874 | 1 | 0.0027 | 0.0028 | 0.0028 | 0.0031 | 0.0037 | 0.0044 | 57% |
| Al–N | 1.874 | 1 | 0.0027 | 0.0028 | 0.0028 | 0.0031 | 0.0037 | 0.0044 | 57% |
| Al–N | 1.874 | 1 | 0.0028 | 0.0028 | 0.0030 | 0.0033 | 0.0039 | 0.0047 | 67% |
| Al–N | 1.875 | 1 | 0.0027 | 0.0027 | 0.0028 | 0.0030 | 0.0035 | 0.0042 | 58% |
| Al–N | 1.876 | 1 | 0.0027 | 0.0027 | 0.0028 | 0.0030 | 0.0035 | 0.0042 | 58% |
| Al–N | 1.876 | 2 | 0.0028 | 0.0028 | 0.0029 | 0.0032 | 0.0039 | 0.0046 | 66% |
| Al–N | 1.877 | 1 | 0.0027 | 0.0027 | 0.0028 | 0.0030 | 0.0036 | 0.0043 | 60% |
| Al–N | 1.881 | 1 | 0.0027 | 0.0027 | 0.0028 | 0.0030 | 0.0036 | 0.0043 | 55% |
| Al–N | 1.881 | 1 | 0.0027 | 0.0027 | 0.0028 | 0.0030 | 0.0035 | 0.0042 | 54% |
| Al–N | 1.882 | 1 | 0.0027 | 0.0027 | 0.0028 | 0.0030 | 0.0036 | 0.0043 | 54% |
| Al–N | 1.883 | 2 | 0.0027 | 0.0027 | 0.0028 | 0.0030 | 0.0036 | 0.0043 | 56% |
| Al–N | 1.885 | 1 | 0.0029 | 0.0029 | 0.0030 | 0.0033 | 0.0039 | 0.0047 | 60% |
| Al–N | 1.886 | 1 | 0.0028 | 0.0028 | 0.0029 | 0.0032 | 0.0038 | 0.0045 | 62% |
| Al–N | 1.887 | 1 | 0.0028 | 0.0028 | 0.0028 | 0.0031 | 0.0036 | 0.0043 | 54% |
| Al–N | 1.890 | 2 | 0.0028 | 0.0028 | 0.0029 | 0.0031 | 0.0037 | 0.0044 | 55% |
| Al–N | 1.891 | 2 | 0.0028 | 0.0028 | 0.0029 | 0.0031 | 0.0037 | 0.0044 | 54% |
| Al–N | 1.891 | 2 | 0.0028 | 0.0028 | 0.0029 | 0.0031 | 0.0037 | 0.0044 | 54% |
| Al–N | 1.892 | 2 | 0.0028 | 0.0028 | 0.0029 | 0.0031 | 0.0037 | 0.0044 | 53% |
| Al–N | 1.893 | 1 | 0.0028 | 0.0028 | 0.0029 | 0.0032 | 0.0038 | 0.0045 | 54% |
| Al–N | 1.896 | 2 | 0.0029 | 0.0029 | 0.0030 | 0.0032 | 0.0039 | 0.0046 | 54% |
| K–N | 2.714 | 1 | 0.0055 | 0.0075 | 0.0114 | 0.0158 | 0.0227 | 0.0298 | 29% |
| K–N | 2.753 | 2 | 0.0052 | 0.0063 | 0.0090 | 0.0121 | 0.0172 | 0.0225 | 25% |
| K–N | 2.797 | 1 | 0.0063 | 0.0094 | 0.0150 | 0.0212 | 0.0308 | 0.0405 | 29% |
| K–N | 2.851 | 1 | 0.0074 | 0.0099 | 0.0154 | 0.0216 | 0.0314 | 0.0413 | 36% |
| K–N | 2.953 | 2 | 0.0065 | 0.0094 | 0.0149 | 0.0210 | 0.0305 | 0.0402 | 10% |
| K–N | 2.982 | 1 | 0.0071 | 0.0088 | 0.0132 | 0.0183 | 0.0264 | 0.0347 | 22% |
| K–N | 3.016 | 2 | 0.0074 | 0.0094 | 0.0145 | 0.0203 | 0.0295 | 0.0388 | 20% |
| K–N | 3.408 | 2 | 0.0092 | 0.0140 | 0.0236 | 0.0339 | 0.0498 | 0.0659 | −2% |
| Ti–N | 1.844 | 1 | 0.0021 | 0.0021 | 0.0021 | 0.0022 | 0.0026 | 0.0030 | 70% |
| Ti–N | 1.858 | 1 | 0.0021 | 0.0021 | 0.0022 | 0.0024 | 0.0028 | 0.0033 | 74% |
| Ti–N | 1.903 | 2 | 0.0023 | 0.0023 | 0.0024 | 0.0026 | 0.0030 | 0.0036 | 66% |
| Ti–N | 1.962 | 1 | 0.0034 | 0.0035 | 0.0041 | 0.0050 | 0.0066 | 0.0084 | 43% |
| Ti–N | 1.967 | 2 | 0.0035 | 0.0037 | 0.0043 | 0.0053 | 0.0071 | 0.0090 | 47% |
| Ti–N | 1.967 | 2 | 0.0028 | 0.0029 | 0.0031 | 0.0036 | 0.0045 | 0.0055 | 64% |
| Ti–N | 1.976 | 2 | 0.0035 | 0.0037 | 0.0044 | 0.0054 | 0.0072 | 0.0091 | 45% |
| Ti–N | 1.986 | 1 | 0.0026 | 0.0026 | 0.0028 | 0.0031 | 0.0038 | 0.0046 | 64% |
| Ti–N | 1.989 | 1 | 0.0036 | 0.0038 | 0.0044 | 0.0054 | 0.0072 | 0.0091 | 37% |
| Ti–N | 2.013 | 2 | 0.0044 | 0.0058 | 0.0084 | 0.0113 | 0.0161 | 0.0210 | 21% |
| Ti–N | 2.022 | 2 | 0.0047 | 0.0064 | 0.0095 | 0.0130 | 0.0186 | 0.0244 | 17% |
| Ti–N | 2.061 | 1 | 0.0044 | 0.0051 | 0.0068 | 0.0090 | 0.0126 | 0.0163 | 14% |
| Ti–N | 2.077 | 1 | 0.0044 | 0.0051 | 0.0068 | 0.0089 | 0.0124 | 0.0161 | 14% |
| Ti–N | 2.081 | 1 | 0.0043 | 0.0049 | 0.0066 | 0.0087 | 0.0121 | 0.0156 | 12% |
| Ti–N | 2.092 | 1 | 0.0045 | 0.0052 | 0.0071 | 0.0095 | 0.0133 | 0.0172 | 8% |
| Ti–N | 2.180 | 1 | 0.0040 | 0.0042 | 0.0052 | 0.0066 | 0.0090 | 0.0115 | 18% |
| Ti–N | 2.194 | 2 | 0.0059 | 0.0086 | 0.0135 | 0.0190 | 0.0275 | 0.0362 | −17% |
| Ti–N | 2.213 | 2 | 0.0059 | 0.0082 | 0.0127 | 0.0177 | 0.0257 | 0.0338 | −16% |
| Ti–N | 2.228 | 1 | 0.0042 | 0.0046 | 0.0058 | 0.0074 | 0.0102 | 0.0131 | 15% |
| Ti–N | 2.280 | 2 | 0.0048 | 0.0054 | 0.0071 | 0.0093 | 0.0130 | 0.0169 | 12% |
| Ti–N | 2.289 | 2 | 0.0049 | 0.0055 | 0.0073 | 0.0096 | 0.0134 | 0.0174 | 11% |
| Al–S | 2.312 | 1 | 0.0032 | 0.0033 | 0.0039 | 0.0049 | 0.0067 | 0.0086 | 63% |
| K–S | 2.974 | 2 | 0.0044 | 0.0053 | 0.0078 | 0.0108 | 0.0156 | 0.0205 | 45% |
| K–S | 3.033 | 2 | 0.0047 | 0.0056 | 0.0083 | 0.0115 | 0.0166 | 0.0219 | 41% |
| K–S | 3.105 | 2 | 0.0053 | 0.0066 | 0.0102 | 0.0144 | 0.0210 | 0.0277 | 43% |
| K–S | 3.106 | 2 | 0.0045 | 0.0054 | 0.0080 | 0.0110 | 0.0160 | 0.0210 | 25% |
| K–S | 3.109 | 2 | 0.0054 | 0.0068 | 0.0106 | 0.0149 | 0.0218 | 0.0287 | 41% |
| K–S | 3.109 | 2 | 0.0049 | 0.0060 | 0.0090 | 0.0127 | 0.0184 | 0.0242 | 35% |
| Ti–S | 2.540 | 2 | 0.0031 | 0.0034 | 0.0046 | 0.0061 | 0.0086 | 0.0112 | 49% |
| K–K | 3.124 | 1 | 0.0056 | 0.0074 | 0.0121 | 0.0172 | 0.0253 | 0.0335 | 37% |
| K–K | 3.124 | 1 | 0.0054 | 0.0069 | 0.0111 | 0.0158 | 0.0232 | 0.0307 | 40% |
| K–K | 3.124 | 1 | 0.0051 | 0.0063 | 0.0098 | 0.0139 | 0.0203 | 0.0268 | 36% |
| K–K | 3.124 | 1 | 0.0053 | 0.0068 | 0.0109 | 0.0155 | 0.0227 | 0.0300 | 38% |
| K–K | 3.849 | 1 | 0.0071 | 0.0113 | 0.0199 | 0.0289 | 0.0428 | 0.0569 | 27% |
| K–K | 3.867 | 1 | 0.0069 | 0.0111 | 0.0194 | 0.0283 | 0.0419 | 0.0556 | 24% |
| K–K | 3.993 | 1 | 0.0076 | 0.0141 | 0.0254 | 0.0373 | 0.0553 | 0.0735 | 17% |
| K–K | 4.028 | 1 | 0.0079 | 0.0150 | 0.0271 | 0.0398 | 0.0591 | 0.0785 | 16% |
| K–Ti | 3.123 | 1 | 0.0044 | 0.0064 | 0.0107 | 0.0153 | 0.0224 | 0.0296 | 29% |
| K–Ti | 3.163 | 1 | 0.0041 | 0.0051 | 0.0079 | 0.0111 | 0.0162 | 0.0214 | 48% |
| K–Ti | 3.349 | 1 | 0.0039 | 0.0049 | 0.0076 | 0.0107 | 0.0155 | 0.0204 | 42% |
| K–Ti | 3.413 | 1 | 0.0042 | 0.0057 | 0.0091 | 0.0130 | 0.0190 | 0.0250 | 32% |
| K–Ti | 3.460 | 2 | 0.0038 | 0.0046 | 0.0070 | 0.0097 | 0.0141 | 0.0186 | 29% |
| K–Ti | 3.476 | 1 | 0.0052 | 0.0095 | 0.0167 | 0.0243 | 0.0360 | 0.0477 | 21% |

Where a shell is narrow, a measurement sees its thermal σ² and the static variance of its lengths added together. By kind, and split at any gap of over 0.2 Å, these are:

| Pair | Contacts in the primitive cell | Mean length (Å) | Static variance (Å²) | Thermal σ² at 20 K (Å²) | At 300 K | Range of lengths (Å) | Range of σ² at 300 K |
| --- | --- | --- | --- | --- | --- | --- | --- |
| Al–N | 31 | 1.882 | 0.0001 | 0.0028 | 0.0031 | 1.860 to 1.896 | 0.0029 to 0.0033 |
| K–N from 2.71 Å | 10 | 2.879 | 0.0126 | 0.0065 | 0.0184 | 2.714 to 3.016 | 0.0121 to 0.0216 |
| K–N from 3.41 Å | 2 | 3.408 | 0.0000 | 0.0092 | 0.0339 | 3.408 to 3.408 | 0.0339 to 0.0339 |
| Ti–N | 31 | 2.065 | 0.0175 | 0.0040 | 0.0084 | 1.844 to 2.289 | 0.0022 to 0.0190 |
| Al–S | 1 | 2.312 | 0.0000 | 0.0032 | 0.0049 | 2.312 to 2.312 | 0.0049 to 0.0049 |
| K–S | 12 | 3.073 | 0.0027 | 0.0049 | 0.0126 | 2.974 to 3.109 | 0.0108 to 0.0149 |
| Ti–S | 2 | 2.540 | 0.0000 | 0.0031 | 0.0061 | 2.540 to 2.540 | 0.0061 to 0.0061 |
| K–K from 3.12 Å | 4 | 3.124 | 0.0000 | 0.0054 | 0.0156 | 3.124 to 3.124 | 0.0139 to 0.0172 |
| K–K from 3.85 Å | 4 | 3.934 | 0.0060 | 0.0074 | 0.0336 | 3.849 to 4.028 | 0.0283 to 0.0398 |
| K–Ti | 7 | 3.349 | 0.0186 | 0.0042 | 0.0134 | 3.123 to 3.476 | 0.0097 to 0.0243 |

#### Pair distribution

Every pair within 13.5 Å adds a Gaussian of variance σ² at its distance. With ρᵢⱼ(r) the pairs of two elements per Å and per atom, each counted from both of its atoms, ρ the atoms per Å³ and w an element's weight, G(r) = Σ wᵢ·wⱼ·ρᵢⱼ(r)/(⟨w⟩²·r) − 4πr·ρ. Here ρ = 1/13.615. For X-rays w is taken as the atomic number, and for neutrons it is the natural element's scattering length in pymatgen's table. That length is negative for Ti, whose pairs with the other elements give negative peaks. At 300 K, in 1/Å²:

| r (Å) | X-rays | neutrons |
| --- | --- | --- |
| 1.20 | −1.11 | −1.11 |
| 1.30 | −1.20 | −1.20 |
| 1.40 | −1.29 | −1.29 |
| 1.50 | −1.38 | −1.38 |
| 1.60 | −1.48 | −1.48 |
| 1.70 | −1.53 | −1.53 |
| 1.80 | 0.16 | 0.82 |
| 1.90 | 3.58 | 3.75 |
| 2.00 | 0.74 | −3.97 |
| 2.10 | −0.60 | −3.78 |
| 2.20 | −0.92 | −3.47 |
| 2.30 | −1.20 | −3.09 |
| 2.40 | −1.74 | −2.60 |
| 2.50 | −1.78 | −2.40 |
| 2.60 | −1.91 | −2.22 |
| 2.70 | −2.08 | −1.21 |
| 2.80 | −1.74 | 1.76 |
| 2.90 | −0.60 | 3.48 |
| 3.00 | 5.49 | 14.59 |
| 3.10 | 11.08 | 23.07 |
| 3.20 | 4.23 | 6.03 |
| 3.30 | 0.23 | −2.21 |
| 3.40 | −0.24 | −2.99 |
| 3.50 | 0.21 | −1.19 |
| 3.60 | 1.83 | 1.39 |
| 3.70 | 0.48 | −1.92 |
| 3.80 | −1.54 | −4.73 |
| 3.90 | −2.28 | −4.56 |
| 4.00 | −2.86 | −3.57 |
| 4.10 | −2.98 | −1.77 |
| 4.20 | −2.39 | 0.69 |
| 4.30 | −0.54 | 3.97 |
| 4.40 | 0.70 | 4.38 |
| 4.50 | −0.65 | −1.49 |
| 4.60 | −0.69 | −4.24 |
| 4.70 | 1.54 | −2.20 |
| 4.80 | 1.51 | −2.87 |
| 4.90 | −0.95 | −4.83 |
| 5.00 | −2.02 | −3.72 |
| 5.10 | −2.01 | −1.16 |
| 5.20 | −0.04 | 5.75 |
| 5.30 | 4.39 | 14.70 |
| 5.40 | 4.70 | 10.98 |
| 5.50 | 1.39 | 1.13 |
| 5.60 | 0.50 | 0.66 |
| 5.70 | −0.06 | 0.93 |
| 5.80 | −1.10 | 0.84 |
| 5.90 | −1.31 | 1.24 |
| 6.00 | −1.71 | −1.36 |
| 6.10 | 0.10 | 1.97 |
| 6.20 | 1.57 | 3.24 |
| 6.30 | 1.05 | −0.54 |
| 6.40 | 1.59 | −1.31 |
| 6.50 | 1.50 | −2.03 |
| 6.60 | −0.94 | −3.60 |
| 6.70 | −2.31 | −1.82 |
| 6.80 | −1.34 | 2.12 |
| 6.90 | 0.27 | 3.53 |
| 7.00 | 0.36 | −0.58 |
| 7.10 | −0.15 | −3.57 |
| 7.20 | −0.36 | −2.16 |
| 7.30 | −0.73 | 0.38 |
| 7.40 | −1.47 | 0.52 |
| 7.50 | −1.44 | 0.15 |
| 7.60 | −0.47 | −0.83 |
| 7.70 | −0.02 | −0.73 |
| 7.80 | −0.34 | 0.53 |
| 7.90 | −0.84 | 1.37 |
| 8.00 | 0.24 | 4.61 |

#### Kinetic energies and isotopes

An atom's kinetic energy K is half of its share of every mode's energy, and its mean force constant is its mass times its mean square angular frequency. K exceeds the classical 3kT/2 by an amount that, when hot, goes as the force constant over the mass, so among one element's sites the stiffest draws the heavy isotopes most. Modes too soft to count elsewhere are given their classical energy here. For a nominal isotope one unit heavier than the element's mean mass m, whether or not it has one, ln β = (K/kT − 3/2)/(m + 1), to first order in the mass. For the first site below at 300 K that is (56.824/25.852 − 1.5)/(14.01 + 1) = 46.51×10⁻³. Between two phases at equilibrium the difference of their 1000 ln β is the vibrational part of the fractionation, per thousand. In the heaviest elements the nucleus's size matters more.

| Element | Atoms | Nearest neighbour (Å) | K at 20 K (meV) | K at 300 K | K at 600 K | Force constant (N/m) | 1000 ln β at 300 K | At 600 K |
| --- | --- | --- | --- | --- | --- | --- | --- | --- |
| N | 1 | 1.962 | 46.821 | 56.824 | 87.341 | 224 | 46.51 | 12.61 |
| N | 1 | 2.081 | 43.760 | 54.806 | 86.187 | 197 | 41.31 | 11.12 |
| N | 1 | 1.874 | 48.789 | 58.400 | 88.328 | 248 | 50.58 | 13.88 |
| N | 1 | 1.876 | 58.817 | 65.943 | 92.826 | 355 | 70.02 | 19.68 |
| N | 1 | 1.877 | 58.912 | 66.028 | 92.885 | 357 | 70.24 | 19.76 |
| N | 1 | 1.867 | 59.268 | 66.372 | 93.101 | 362 | 71.12 | 20.03 |
| N | 1 | 1.844 | 53.353 | 62.717 | 91.078 | 315 | 61.71 | 17.43 |
| N | 1 | 1.858 | 51.116 | 61.216 | 90.181 | 294 | 57.84 | 16.27 |
| N | 1 | 1.976 | 46.676 | 56.648 | 87.230 | 221 | 46.06 | 12.47 |
| N | 1 | 2.092 | 43.597 | 54.670 | 86.104 | 195 | 40.96 | 11.02 |
| N | 1 | 1.874 | 48.979 | 58.524 | 88.399 | 250 | 50.90 | 13.97 |
| N | 1 | 1.875 | 58.867 | 65.983 | 92.851 | 356 | 70.12 | 19.71 |
| N | 1 | 1.872 | 58.783 | 65.927 | 92.823 | 355 | 69.98 | 19.68 |
| N | 1 | 1.893 | 56.546 | 64.141 | 91.712 | 328 | 65.37 | 18.24 |
| N | 1 | 1.885 | 51.460 | 61.129 | 90.067 | 291 | 57.61 | 16.12 |
| N | 1 | 1.874 | 45.956 | 57.465 | 87.898 | 239 | 48.17 | 13.33 |
| Al | 1 | 1.874 | 39.996 | 53.018 | 85.276 | 341 | 19.69 | 5.34 |
| Al | 1 | 1.876 | 41.062 | 53.729 | 85.690 | 360 | 20.67 | 5.62 |
| Al | 1 | 1.877 | 40.807 | 53.594 | 85.614 | 356 | 20.48 | 5.57 |
| Al | 1 | 1.860 | 40.221 | 53.421 | 85.525 | 352 | 20.24 | 5.51 |
| Al | 1 | 1.874 | 36.010 | 50.663 | 83.932 | 280 | 16.43 | 4.41 |
| Al | 1 | 1.874 | 40.036 | 53.049 | 85.294 | 342 | 19.73 | 5.35 |
| Al | 1 | 1.875 | 41.117 | 53.768 | 85.713 | 361 | 20.72 | 5.64 |
| Al | 1 | 1.867 | 40.715 | 53.529 | 85.577 | 354 | 20.39 | 5.54 |
| S | 1 | 2.312 | 20.151 | 42.752 | 79.594 | 105 | 4.65 | 1.19 |
| S | 1 | 2.540 | 22.126 | 43.342 | 79.896 | 120 | 5.34 | 1.37 |
| K | 1 | 2.851 | 13.129 | 40.504 | 78.430 | 54 | 1.66 | 0.42 |
| K | 1 | 2.797 | 11.995 | 40.268 | 78.310 | 47 | 1.44 | 0.36 |
| K | 1 | 2.714 | 13.154 | 40.499 | 78.427 | 54 | 1.66 | 0.42 |
| K | 1 | 2.982 | 13.563 | 40.496 | 78.424 | 54 | 1.66 | 0.42 |
| Ti | 1 | 1.962 | 24.740 | 44.953 | 80.798 | 251 | 4.89 | 1.28 |
| Ti | 1 | 2.013 | 22.139 | 43.974 | 80.267 | 209 | 4.11 | 1.07 |
| Ti | 1 | 1.967 | 25.017 | 45.051 | 80.847 | 254 | 4.97 | 1.30 |
| Ti | 1 | 2.022 | 21.805 | 43.850 | 80.201 | 204 | 4.02 | 1.05 |
| Ti | 1 | 1.844 | 33.760 | 50.227 | 83.809 | 491 | 9.06 | 2.47 |
| Ti | 1 | 1.858 | 29.608 | 47.479 | 82.201 | 362 | 6.89 | 1.84 |

### Ordering F2-3

The phonons are the learned potential's, from a supercell of 2952 atoms and a mesh of 20×12×2 wave vectors. Distances are those of its static structure, with no thermal expansion.

#### Near contacts

Each row is a set of contacts that symmetry makes equal, in the first shell of its two elements. Two elements are listed if their shortest distance is within 1.25 times the larger of their nearest-neighbour distances. A shell ends at the widest gap in their distances that begins within 1.35 times the shortest. σ² is in Å². The last column is the share of the two atoms' separate motion at 300 K that their moving together removes.

| Pair | Length (Å) | In the primitive cell | σ² at 20 K | σ² at 100 K | σ² at 200 K | σ² at 300 K | σ² at 450 K | σ² at 600 K | Correlation |
| --- | --- | --- | --- | --- | --- | --- | --- | --- | --- |
| Al–N | 1.869 | 1 | 0.0027 | 0.0027 | 0.0028 | 0.0030 | 0.0035 | 0.0041 | 60% |
| Al–N | 1.873 | 1 | 0.0028 | 0.0028 | 0.0029 | 0.0032 | 0.0038 | 0.0045 | 62% |
| Al–N | 1.873 | 1 | 0.0027 | 0.0027 | 0.0028 | 0.0031 | 0.0036 | 0.0043 | 57% |
| Al–N | 1.873 | 1 | 0.0027 | 0.0027 | 0.0028 | 0.0030 | 0.0035 | 0.0041 | 57% |
| Al–N | 1.874 | 1 | 0.0027 | 0.0027 | 0.0028 | 0.0031 | 0.0036 | 0.0044 | 57% |
| Al–N | 1.874 | 1 | 0.0027 | 0.0027 | 0.0028 | 0.0030 | 0.0035 | 0.0042 | 58% |
| Al–N | 1.875 | 1 | 0.0027 | 0.0027 | 0.0028 | 0.0030 | 0.0035 | 0.0042 | 58% |
| Al–N | 1.879 | 1 | 0.0027 | 0.0027 | 0.0028 | 0.0031 | 0.0036 | 0.0043 | 59% |
| Al–N | 1.879 | 2 | 0.0028 | 0.0029 | 0.0029 | 0.0032 | 0.0038 | 0.0046 | 59% |
| Al–N | 1.881 | 1 | 0.0027 | 0.0027 | 0.0028 | 0.0030 | 0.0036 | 0.0043 | 54% |
| Al–N | 1.881 | 1 | 0.0027 | 0.0027 | 0.0028 | 0.0030 | 0.0036 | 0.0043 | 54% |
| Al–N | 1.883 | 1 | 0.0027 | 0.0027 | 0.0028 | 0.0030 | 0.0036 | 0.0043 | 54% |
| Al–N | 1.884 | 1 | 0.0027 | 0.0027 | 0.0028 | 0.0030 | 0.0036 | 0.0043 | 54% |
| Al–N | 1.888 | 1 | 0.0028 | 0.0028 | 0.0029 | 0.0031 | 0.0037 | 0.0044 | 55% |
| Al–N | 1.888 | 2 | 0.0029 | 0.0030 | 0.0032 | 0.0036 | 0.0044 | 0.0054 | 71% |
| Al–N | 1.890 | 2 | 0.0028 | 0.0028 | 0.0029 | 0.0031 | 0.0037 | 0.0044 | 55% |
| Al–N | 1.893 | 2 | 0.0028 | 0.0028 | 0.0029 | 0.0031 | 0.0037 | 0.0045 | 54% |
| Al–N | 1.894 | 2 | 0.0028 | 0.0028 | 0.0029 | 0.0032 | 0.0038 | 0.0045 | 54% |
| Al–N | 1.895 | 2 | 0.0028 | 0.0028 | 0.0029 | 0.0031 | 0.0037 | 0.0045 | 53% |
| Al–N | 1.895 | 2 | 0.0028 | 0.0028 | 0.0029 | 0.0031 | 0.0037 | 0.0045 | 53% |
| Al–N | 1.896 | 2 | 0.0029 | 0.0029 | 0.0030 | 0.0032 | 0.0039 | 0.0046 | 54% |
| Al–N | 1.899 | 1 | 0.0030 | 0.0030 | 0.0033 | 0.0037 | 0.0045 | 0.0055 | 69% |
| Al–N | 1.907 | 1 | 0.0030 | 0.0030 | 0.0032 | 0.0035 | 0.0043 | 0.0052 | 61% |
| K–N | 2.742 | 1 | 0.0059 | 0.0086 | 0.0136 | 0.0190 | 0.0276 | 0.0363 | 26% |
| K–N | 2.787 | 2 | 0.0055 | 0.0071 | 0.0106 | 0.0145 | 0.0208 | 0.0273 | 23% |
| K–N | 2.903 | 2 | 0.0062 | 0.0089 | 0.0139 | 0.0195 | 0.0283 | 0.0372 | 13% |
| K–N | 3.031 | 1 | 0.0102 | 0.0257 | 0.0476 | 0.0700 | 0.1041 | 0.1383 | 5% |
| K–N | 3.033 | 1 | 0.0079 | 0.0102 | 0.0159 | 0.0223 | 0.0325 | 0.0428 | 19% |
| K–N | 3.058 | 2 | 0.0072 | 0.0095 | 0.0146 | 0.0205 | 0.0298 | 0.0392 | 20% |
| K–N | 3.134 | 2 | 0.0080 | 0.0115 | 0.0186 | 0.0265 | 0.0387 | 0.0511 | 15% |
| K–N | 3.149 | 1 | 0.0081 | 0.0115 | 0.0185 | 0.0263 | 0.0384 | 0.0507 | 13% |
| Ti–N | 1.860 | 1 | 0.0021 | 0.0021 | 0.0022 | 0.0023 | 0.0027 | 0.0032 | 69% |
| Ti–N | 1.871 | 1 | 0.0022 | 0.0022 | 0.0023 | 0.0025 | 0.0029 | 0.0035 | 78% |
| Ti–N | 1.891 | 2 | 0.0023 | 0.0023 | 0.0024 | 0.0025 | 0.0030 | 0.0036 | 67% |
| Ti–N | 1.918 | 2 | 0.0024 | 0.0025 | 0.0026 | 0.0029 | 0.0035 | 0.0042 | 72% |
| Ti–N | 1.961 | 1 | 0.0033 | 0.0035 | 0.0040 | 0.0048 | 0.0064 | 0.0080 | 44% |
| Ti–N | 1.966 | 2 | 0.0035 | 0.0037 | 0.0043 | 0.0052 | 0.0069 | 0.0088 | 46% |
| Ti–N | 1.968 | 1 | 0.0025 | 0.0025 | 0.0026 | 0.0029 | 0.0035 | 0.0042 | 65% |
| Ti–N | 1.975 | 2 | 0.0035 | 0.0037 | 0.0044 | 0.0054 | 0.0071 | 0.0091 | 44% |
| Ti–N | 1.984 | 1 | 0.0035 | 0.0036 | 0.0042 | 0.0051 | 0.0067 | 0.0085 | 40% |
| Ti–N | 2.013 | 2 | 0.0043 | 0.0052 | 0.0072 | 0.0096 | 0.0136 | 0.0176 | 23% |
| Ti–N | 2.021 | 2 | 0.0046 | 0.0058 | 0.0083 | 0.0112 | 0.0159 | 0.0208 | 19% |
| Ti–N | 2.060 | 1 | 0.0040 | 0.0045 | 0.0059 | 0.0076 | 0.0105 | 0.0135 | 17% |
| Ti–N | 2.069 | 1 | 0.0043 | 0.0048 | 0.0063 | 0.0083 | 0.0115 | 0.0148 | 17% |
| Ti–N | 2.069 | 1 | 0.0042 | 0.0048 | 0.0064 | 0.0083 | 0.0115 | 0.0149 | 13% |
| Ti–N | 2.082 | 1 | 0.0043 | 0.0047 | 0.0062 | 0.0080 | 0.0111 | 0.0143 | 17% |
| Ti–N | 2.171 | 1 | 0.0038 | 0.0040 | 0.0049 | 0.0061 | 0.0082 | 0.0105 | 22% |
| Ti–N | 2.207 | 2 | 0.0060 | 0.0081 | 0.0124 | 0.0173 | 0.0250 | 0.0329 | −17% |
| Ti–N | 2.212 | 1 | 0.0041 | 0.0043 | 0.0054 | 0.0068 | 0.0093 | 0.0119 | 18% |
| Ti–N | 2.223 | 2 | 0.0059 | 0.0076 | 0.0115 | 0.0159 | 0.0228 | 0.0300 | −15% |
| Ti–N | 2.296 | 2 | 0.0050 | 0.0056 | 0.0074 | 0.0098 | 0.0138 | 0.0180 | 7% |
| Ti–N | 2.304 | 2 | 0.0051 | 0.0057 | 0.0077 | 0.0102 | 0.0143 | 0.0186 | 6% |
| Al–S | 2.261 | 1 | 0.0029 | 0.0032 | 0.0040 | 0.0050 | 0.0069 | 0.0088 | 68% |
| K–Al | 3.131 | 1 | 0.0049 | 0.0064 | 0.0099 | 0.0139 | 0.0203 | 0.0267 | 49% |
| K–Al | 3.299 | 1 | 0.0059 | 0.0128 | 0.0228 | 0.0334 | 0.0494 | 0.0656 | 22% |
| K–Al | 3.613 | 2 | 0.0053 | 0.0079 | 0.0130 | 0.0186 | 0.0272 | 0.0360 | 28% |
| K–Al | 3.629 | 2 | 0.0053 | 0.0080 | 0.0131 | 0.0188 | 0.0275 | 0.0363 | 32% |
| K–S | 2.988 | 2 | 0.0045 | 0.0053 | 0.0078 | 0.0109 | 0.0157 | 0.0206 | 38% |
| K–S | 3.045 | 2 | 0.0048 | 0.0071 | 0.0115 | 0.0164 | 0.0240 | 0.0318 | 42% |
| K–S | 3.079 | 2 | 0.0052 | 0.0072 | 0.0116 | 0.0165 | 0.0241 | 0.0318 | 62% |
| K–S | 3.086 | 2 | 0.0053 | 0.0077 | 0.0124 | 0.0177 | 0.0260 | 0.0344 | 58% |
| K–S | 3.098 | 2 | 0.0052 | 0.0065 | 0.0100 | 0.0141 | 0.0205 | 0.0270 | 41% |
| K–S | 3.106 | 2 | 0.0054 | 0.0068 | 0.0107 | 0.0151 | 0.0220 | 0.0290 | 40% |
| Ti–S | 2.330 | 1 | 0.0025 | 0.0026 | 0.0032 | 0.0040 | 0.0055 | 0.0070 | 74% |
| K–K | 3.143 | 1 | 0.0056 | 0.0083 | 0.0138 | 0.0198 | 0.0292 | 0.0387 | 50% |
| K–K | 3.143 | 1 | 0.0052 | 0.0066 | 0.0105 | 0.0149 | 0.0218 | 0.0288 | 34% |
| K–K | 3.143 | 1 | 0.0053 | 0.0070 | 0.0113 | 0.0161 | 0.0236 | 0.0311 | 41% |
| K–K | 3.143 | 1 | 0.0053 | 0.0069 | 0.0111 | 0.0158 | 0.0231 | 0.0305 | 31% |
| K–K | 3.940 | 1 | 0.0074 | 0.0136 | 0.0244 | 0.0357 | 0.0530 | 0.0705 | 15% |
| K–K | 3.950 | 1 | 0.0077 | 0.0146 | 0.0263 | 0.0386 | 0.0574 | 0.0763 | 14% |
| K–K | 4.006 | 1 | 0.0091 | 0.0225 | 0.0422 | 0.0625 | 0.0932 | 0.1240 | 26% |
| K–K | 4.008 | 1 | 0.0091 | 0.0223 | 0.0419 | 0.0621 | 0.0926 | 0.1232 | 26% |
| K–Ti | 3.210 | 1 | 0.0047 | 0.0067 | 0.0110 | 0.0158 | 0.0233 | 0.0308 | 43% |
| K–Ti | 3.432 | 1 | 0.0044 | 0.0065 | 0.0106 | 0.0152 | 0.0223 | 0.0295 | 32% |
| K–Ti | 3.479 | 2 | 0.0047 | 0.0088 | 0.0154 | 0.0224 | 0.0331 | 0.0440 | 16% |
| K–Ti | 3.489 | 2 | 0.0040 | 0.0052 | 0.0081 | 0.0114 | 0.0166 | 0.0219 | 29% |
| K–Ti | 3.577 | 2 | 0.0042 | 0.0057 | 0.0090 | 0.0128 | 0.0188 | 0.0248 | 29% |
| K–Ti | 3.581 | 2 | 0.0043 | 0.0058 | 0.0094 | 0.0134 | 0.0195 | 0.0258 | 30% |

Where a shell is narrow, a measurement sees its thermal σ² and the static variance of its lengths added together. By kind, and split at any gap of over 0.2 Å, these are:

| Pair | Contacts in the primitive cell | Mean length (Å) | Static variance (Å²) | Thermal σ² at 20 K (Å²) | At 300 K | Range of lengths (Å) | Range of σ² at 300 K |
| --- | --- | --- | --- | --- | --- | --- | --- |
| Al–N | 31 | 1.886 | 0.0001 | 0.0028 | 0.0032 | 1.869 to 1.907 | 0.0030 to 0.0037 |
| K–N | 12 | 2.977 | 0.0197 | 0.0072 | 0.0250 | 2.742 to 3.149 | 0.0145 to 0.0700 |
| Ti–N | 31 | 2.062 | 0.0193 | 0.0040 | 0.0078 | 1.860 to 2.304 | 0.0023 to 0.0173 |
| Al–S | 1 | 2.261 | 0.0000 | 0.0029 | 0.0050 | 2.261 to 2.261 | 0.0050 to 0.0050 |
| K–Al from 3.13 Å | 2 | 3.215 | 0.0071 | 0.0054 | 0.0237 | 3.131 to 3.299 | 0.0139 to 0.0334 |
| K–Al from 3.61 Å | 4 | 3.621 | 0.0001 | 0.0053 | 0.0187 | 3.613 to 3.629 | 0.0186 to 0.0188 |
| K–S | 12 | 3.067 | 0.0016 | 0.0051 | 0.0151 | 2.988 to 3.106 | 0.0109 to 0.0177 |
| Ti–S | 1 | 2.330 | 0.0000 | 0.0025 | 0.0040 | 2.330 to 2.330 | 0.0040 to 0.0040 |
| K–K from 3.14 Å | 4 | 3.143 | 0.0000 | 0.0054 | 0.0166 | 3.143 to 3.143 | 0.0149 to 0.0198 |
| K–K from 3.94 Å | 4 | 3.976 | 0.0010 | 0.0083 | 0.0497 | 3.940 to 4.008 | 0.0357 to 0.0625 |
| K–Ti from 3.21 Å | 1 | 3.210 | 0.0000 | 0.0047 | 0.0158 | 3.210 to 3.210 | 0.0158 to 0.0158 |
| K–Ti from 3.43 Å | 9 | 3.520 | 0.0030 | 0.0043 | 0.0150 | 3.432 to 3.581 | 0.0114 to 0.0224 |

#### Pair distribution

Every pair within 13.5 Å adds a Gaussian of variance σ² at its distance. With ρᵢⱼ(r) the pairs of two elements per Å and per atom, each counted from both of its atoms, ρ the atoms per Å³ and w an element's weight, G(r) = Σ wᵢ·wⱼ·ρᵢⱼ(r)/(⟨w⟩²·r) − 4πr·ρ. Here ρ = 1/13.745. For X-rays w is taken as the atomic number, and for neutrons it is the natural element's scattering length in pymatgen's table. That length is negative for Ti, whose pairs with the other elements give negative peaks. At 300 K, in 1/Å²:

| r (Å) | X-rays | neutrons |
| --- | --- | --- |
| 1.20 | −1.10 | −1.10 |
| 1.30 | −1.19 | −1.19 |
| 1.40 | −1.28 | −1.28 |
| 1.50 | −1.37 | −1.37 |
| 1.60 | −1.46 | −1.46 |
| 1.70 | −1.53 | −1.52 |
| 1.80 | 0.01 | 0.58 |
| 1.90 | 3.94 | 3.44 |
| 2.00 | 0.66 | −3.52 |
| 2.10 | −0.61 | −3.70 |
| 2.20 | −0.85 | −3.36 |
| 2.30 | −0.93 | −3.10 |
| 2.40 | −1.67 | −2.66 |
| 2.50 | −2.18 | −2.34 |
| 2.60 | −2.28 | −2.20 |
| 2.70 | −2.18 | −1.27 |
| 2.80 | −1.75 | 1.70 |
| 2.90 | −0.62 | 3.29 |
| 3.00 | 5.23 | 14.23 |
| 3.10 | 10.71 | 22.72 |
| 3.20 | 4.55 | 7.02 |
| 3.30 | 0.42 | −1.82 |
| 3.40 | −0.23 | −2.94 |
| 3.50 | 0.47 | −1.52 |
| 3.60 | 2.06 | 0.63 |
| 3.70 | 0.88 | −1.45 |
| 3.80 | −1.17 | −4.55 |
| 3.90 | −2.05 | −4.61 |
| 4.00 | −2.75 | −3.59 |
| 4.10 | −3.02 | −1.84 |
| 4.20 | −2.49 | 0.42 |
| 4.30 | −0.90 | 3.46 |
| 4.40 | 0.41 | 4.68 |
| 4.50 | −0.66 | −0.62 |
| 4.60 | −0.65 | −3.69 |
| 4.70 | 1.59 | −2.26 |
| 4.80 | 1.27 | −3.06 |
| 4.90 | −1.13 | −4.56 |
| 5.00 | −2.06 | −3.84 |
| 5.10 | −1.96 | −1.18 |
| 5.20 | 0.07 | 5.66 |
| 5.30 | 3.61 | 13.16 |
| 5.40 | 4.36 | 11.35 |
| 5.50 | 1.87 | 2.61 |
| 5.60 | 0.61 | 0.34 |
| 5.70 | −0.04 | 0.43 |
| 5.80 | −0.91 | 0.99 |
| 5.90 | −0.94 | 1.62 |
| 6.00 | −1.43 | −0.64 |
| 6.10 | 0.03 | 1.98 |
| 6.20 | 1.08 | 2.10 |
| 6.30 | 1.57 | 0.01 |
| 6.40 | 1.63 | −1.27 |
| 6.50 | 1.19 | −2.29 |
| 6.60 | −0.32 | −3.04 |
| 6.70 | −1.54 | −1.70 |
| 6.80 | −1.23 | 0.96 |
| 6.90 | −0.46 | 2.30 |
| 7.00 | 0.08 | 0.54 |
| 7.10 | −0.22 | −2.44 |
| 7.20 | −0.31 | −2.03 |
| 7.30 | −0.49 | 0.17 |
| 7.40 | −1.23 | 0.68 |
| 7.50 | −1.58 | −0.34 |
| 7.60 | −0.55 | −0.73 |
| 7.70 | −0.12 | −0.47 |
| 7.80 | −1.07 | 0.24 |
| 7.90 | −1.12 | 2.06 |
| 8.00 | 0.60 | 5.79 |

#### Kinetic energies and isotopes

An atom's kinetic energy K is half of its share of every mode's energy, and its mean force constant is its mass times its mean square angular frequency. K exceeds the classical 3kT/2 by an amount that, when hot, goes as the force constant over the mass, so among one element's sites the stiffest draws the heavy isotopes most. Modes too soft to count elsewhere are given their classical energy here. For a nominal isotope one unit heavier than the element's mean mass m, whether or not it has one, ln β = (K/kT − 3/2)/(m + 1), to first order in the mass. For the first site below at 300 K that is (56.914/25.852 − 1.5)/(14.01 + 1) = 46.75×10⁻³. Between two phases at equilibrium the difference of their 1000 ln β is the vibrational part of the fractionation, per thousand. In the heaviest elements the nucleus's size matters more.

| Element | Atoms | Nearest neighbour (Å) | K at 20 K (meV) | K at 300 K | K at 600 K | Force constant (N/m) | 1000 ln β at 300 K | At 600 K |
| --- | --- | --- | --- | --- | --- | --- | --- | --- |
| N | 1 | 1.961 | 46.934 | 56.914 | 87.395 | 225 | 46.75 | 12.68 |
| N | 1 | 2.060 | 43.833 | 54.899 | 86.248 | 199 | 41.55 | 11.20 |
| N | 1 | 1.874 | 49.058 | 58.575 | 88.429 | 250 | 51.03 | 14.01 |
| N | 1 | 1.875 | 58.672 | 65.824 | 92.752 | 353 | 69.71 | 19.58 |
| N | 1 | 1.869 | 58.775 | 65.923 | 92.822 | 355 | 69.97 | 19.68 |
| N | 1 | 1.888 | 57.067 | 64.568 | 91.978 | 335 | 66.48 | 18.59 |
| N | 1 | 1.873 | 51.674 | 61.489 | 90.316 | 297 | 58.54 | 16.45 |
| N | 1 | 1.899 | 47.906 | 58.987 | 88.821 | 261 | 52.09 | 14.52 |
| N | 1 | 1.975 | 46.679 | 56.662 | 87.240 | 222 | 46.10 | 12.48 |
| N | 1 | 2.069 | 43.680 | 54.759 | 86.162 | 196 | 41.19 | 11.09 |
| N | 1 | 1.873 | 49.277 | 58.723 | 88.515 | 252 | 51.41 | 14.12 |
| N | 1 | 1.874 | 58.730 | 65.871 | 92.781 | 354 | 69.83 | 19.62 |
| N | 1 | 1.879 | 58.579 | 65.753 | 92.713 | 352 | 69.53 | 19.53 |
| N | 1 | 1.873 | 58.232 | 65.512 | 92.561 | 349 | 68.91 | 19.34 |
| N | 1 | 1.860 | 52.287 | 61.722 | 90.427 | 299 | 59.14 | 16.59 |
| N | 1 | 1.871 | 49.784 | 60.309 | 89.628 | 281 | 55.50 | 15.56 |
| Al | 1 | 1.874 | 39.911 | 52.959 | 85.241 | 339 | 19.60 | 5.31 |
| Al | 1 | 1.875 | 40.927 | 53.636 | 85.635 | 357 | 20.54 | 5.58 |
| Al | 1 | 1.869 | 40.670 | 53.496 | 85.557 | 354 | 20.35 | 5.53 |
| Al | 1 | 1.873 | 39.971 | 53.004 | 85.268 | 340 | 19.67 | 5.33 |
| Al | 1 | 1.874 | 41.028 | 53.705 | 85.676 | 359 | 20.64 | 5.61 |
| Al | 1 | 1.879 | 40.644 | 53.471 | 85.539 | 353 | 20.31 | 5.52 |
| Al | 1 | 1.873 | 39.329 | 52.792 | 85.153 | 335 | 19.37 | 5.25 |
| Al | 1 | 1.888 | 35.873 | 50.524 | 83.833 | 275 | 16.24 | 4.34 |
| S | 1 | 2.330 | 20.698 | 43.017 | 79.737 | 112 | 4.96 | 1.28 |
| S | 1 | 2.261 | 20.679 | 43.054 | 79.755 | 112 | 5.00 | 1.29 |
| K | 1 | 3.079 | 13.010 | 40.393 | 78.372 | 51 | 1.56 | 0.39 |
| K | 1 | 2.903 | 11.696 | 40.251 | 78.301 | 46 | 1.42 | 0.36 |
| K | 1 | 2.742 | 12.759 | 40.419 | 78.386 | 52 | 1.58 | 0.40 |
| K | 1 | 3.033 | 13.778 | 40.554 | 78.453 | 56 | 1.71 | 0.43 |
| Ti | 1 | 1.961 | 24.782 | 44.991 | 80.820 | 252 | 4.92 | 1.29 |
| Ti | 1 | 2.013 | 22.323 | 44.062 | 80.315 | 213 | 4.18 | 1.09 |
| Ti | 1 | 1.860 | 34.184 | 50.510 | 83.969 | 504 | 9.29 | 2.54 |
| Ti | 1 | 1.871 | 31.485 | 48.728 | 82.911 | 418 | 7.88 | 2.12 |
| Ti | 1 | 1.966 | 25.149 | 45.132 | 80.892 | 258 | 5.03 | 1.32 |
| Ti | 1 | 2.021 | 22.013 | 43.953 | 80.257 | 208 | 4.10 | 1.07 |

### Ordering F2-4

The phonons are the learned potential's, from a supercell of 3024 atoms and a mesh of 20×12×2 wave vectors. Distances are those of its static structure, with no thermal expansion.

#### Near contacts

Each row is a set of contacts that symmetry makes equal, in the first shell of its two elements. Two elements are listed if their shortest distance is within 1.25 times the larger of their nearest-neighbour distances. A shell ends at the widest gap in their distances that begins within 1.35 times the shortest. σ² is in Å². The last column is the share of the two atoms' separate motion at 300 K that their moving together removes.

| Pair | Length (Å) | In the primitive cell | σ² at 20 K | σ² at 100 K | σ² at 200 K | σ² at 300 K | σ² at 450 K | σ² at 600 K | Correlation |
| --- | --- | --- | --- | --- | --- | --- | --- | --- | --- |
| Al–N | 1.870 | 1 | 0.0027 | 0.0027 | 0.0028 | 0.0030 | 0.0035 | 0.0042 | 60% |
| Al–N | 1.872 | 1 | 0.0027 | 0.0027 | 0.0028 | 0.0030 | 0.0035 | 0.0041 | 57% |
| Al–N | 1.873 | 1 | 0.0028 | 0.0028 | 0.0029 | 0.0032 | 0.0038 | 0.0045 | 62% |
| Al–N | 1.874 | 1 | 0.0027 | 0.0028 | 0.0029 | 0.0031 | 0.0037 | 0.0044 | 57% |
| Al–N | 1.874 | 1 | 0.0028 | 0.0028 | 0.0030 | 0.0032 | 0.0039 | 0.0047 | 67% |
| Al–N | 1.875 | 1 | 0.0028 | 0.0028 | 0.0029 | 0.0031 | 0.0037 | 0.0044 | 57% |
| Al–N | 1.875 | 1 | 0.0027 | 0.0027 | 0.0028 | 0.0030 | 0.0035 | 0.0042 | 59% |
| Al–N | 1.875 | 2 | 0.0028 | 0.0028 | 0.0029 | 0.0032 | 0.0038 | 0.0045 | 60% |
| Al–N | 1.876 | 1 | 0.0027 | 0.0027 | 0.0028 | 0.0030 | 0.0035 | 0.0042 | 59% |
| Al–N | 1.876 | 2 | 0.0028 | 0.0028 | 0.0029 | 0.0032 | 0.0038 | 0.0046 | 66% |
| Al–N | 1.880 | 1 | 0.0027 | 0.0027 | 0.0028 | 0.0031 | 0.0036 | 0.0043 | 60% |
| Al–N | 1.881 | 1 | 0.0027 | 0.0027 | 0.0028 | 0.0030 | 0.0036 | 0.0043 | 55% |
| Al–N | 1.881 | 1 | 0.0027 | 0.0027 | 0.0028 | 0.0030 | 0.0036 | 0.0043 | 55% |
| Al–N | 1.883 | 1 | 0.0027 | 0.0027 | 0.0028 | 0.0030 | 0.0036 | 0.0042 | 54% |
| Al–N | 1.884 | 1 | 0.0027 | 0.0027 | 0.0028 | 0.0030 | 0.0036 | 0.0043 | 54% |
| Al–N | 1.886 | 2 | 0.0028 | 0.0028 | 0.0028 | 0.0031 | 0.0036 | 0.0043 | 56% |
| Al–N | 1.888 | 1 | 0.0028 | 0.0028 | 0.0029 | 0.0031 | 0.0037 | 0.0044 | 55% |
| Al–N | 1.890 | 2 | 0.0028 | 0.0028 | 0.0029 | 0.0031 | 0.0037 | 0.0044 | 54% |
| Al–N | 1.891 | 2 | 0.0028 | 0.0028 | 0.0029 | 0.0031 | 0.0037 | 0.0044 | 54% |
| Al–N | 1.891 | 2 | 0.0028 | 0.0028 | 0.0029 | 0.0031 | 0.0037 | 0.0044 | 54% |
| Al–N | 1.892 | 2 | 0.0028 | 0.0028 | 0.0029 | 0.0031 | 0.0037 | 0.0044 | 53% |
| Al–N | 1.892 | 2 | 0.0028 | 0.0028 | 0.0029 | 0.0032 | 0.0038 | 0.0046 | 54% |
| Al–N | 1.909 | 1 | 0.0030 | 0.0030 | 0.0032 | 0.0036 | 0.0044 | 0.0054 | 61% |
| K–N | 2.714 | 1 | 0.0055 | 0.0075 | 0.0114 | 0.0158 | 0.0228 | 0.0299 | 29% |
| K–N | 2.753 | 2 | 0.0052 | 0.0063 | 0.0090 | 0.0121 | 0.0172 | 0.0225 | 25% |
| K–N | 2.851 | 1 | 0.0074 | 0.0099 | 0.0154 | 0.0217 | 0.0315 | 0.0415 | 36% |
| K–N | 2.905 | 2 | 0.0066 | 0.0110 | 0.0182 | 0.0259 | 0.0379 | 0.0500 | 10% |
| K–N | 2.982 | 1 | 0.0072 | 0.0093 | 0.0141 | 0.0197 | 0.0285 | 0.0375 | 22% |
| K–N | 3.014 | 2 | 0.0075 | 0.0101 | 0.0158 | 0.0223 | 0.0324 | 0.0426 | 19% |
| K–N | 3.048 | 1 | 0.0135 | 0.0423 | 0.0807 | 0.1197 | 0.1786 | 0.2377 | 3% |
| K–N | 3.410 | 2 | 0.0093 | 0.0141 | 0.0236 | 0.0339 | 0.0499 | 0.0660 | −2% |
| Ti–N | 1.858 | 1 | 0.0021 | 0.0021 | 0.0022 | 0.0024 | 0.0028 | 0.0033 | 74% |
| Ti–N | 1.859 | 1 | 0.0021 | 0.0021 | 0.0022 | 0.0023 | 0.0027 | 0.0032 | 69% |
| Ti–N | 1.888 | 2 | 0.0023 | 0.0023 | 0.0024 | 0.0025 | 0.0030 | 0.0036 | 67% |
| Ti–N | 1.962 | 1 | 0.0034 | 0.0035 | 0.0042 | 0.0051 | 0.0067 | 0.0085 | 43% |
| Ti–N | 1.967 | 2 | 0.0035 | 0.0037 | 0.0044 | 0.0054 | 0.0072 | 0.0092 | 46% |
| Ti–N | 1.967 | 2 | 0.0028 | 0.0029 | 0.0031 | 0.0036 | 0.0045 | 0.0055 | 64% |
| Ti–N | 1.969 | 1 | 0.0025 | 0.0025 | 0.0026 | 0.0029 | 0.0035 | 0.0042 | 65% |
| Ti–N | 1.975 | 2 | 0.0035 | 0.0037 | 0.0045 | 0.0055 | 0.0073 | 0.0093 | 44% |
| Ti–N | 1.989 | 1 | 0.0036 | 0.0038 | 0.0045 | 0.0055 | 0.0074 | 0.0094 | 36% |
| Ti–N | 2.012 | 2 | 0.0045 | 0.0061 | 0.0090 | 0.0123 | 0.0175 | 0.0229 | 18% |
| Ti–N | 2.021 | 2 | 0.0048 | 0.0069 | 0.0105 | 0.0145 | 0.0209 | 0.0274 | 12% |
| Ti–N | 2.061 | 1 | 0.0044 | 0.0051 | 0.0068 | 0.0090 | 0.0125 | 0.0162 | 16% |
| Ti–N | 2.076 | 1 | 0.0044 | 0.0050 | 0.0067 | 0.0088 | 0.0123 | 0.0159 | 15% |
| Ti–N | 2.080 | 1 | 0.0043 | 0.0051 | 0.0069 | 0.0092 | 0.0129 | 0.0167 | 8% |
| Ti–N | 2.090 | 1 | 0.0045 | 0.0054 | 0.0076 | 0.0101 | 0.0142 | 0.0185 | 4% |
| Ti–N | 2.179 | 1 | 0.0040 | 0.0043 | 0.0053 | 0.0068 | 0.0092 | 0.0118 | 18% |
| Ti–N | 2.196 | 2 | 0.0061 | 0.0091 | 0.0146 | 0.0206 | 0.0300 | 0.0395 | −20% |
| Ti–N | 2.214 | 2 | 0.0060 | 0.0085 | 0.0133 | 0.0187 | 0.0271 | 0.0357 | −18% |
| Ti–N | 2.227 | 1 | 0.0042 | 0.0046 | 0.0059 | 0.0075 | 0.0104 | 0.0134 | 14% |
| Ti–N | 2.280 | 2 | 0.0049 | 0.0054 | 0.0072 | 0.0094 | 0.0132 | 0.0171 | 12% |
| Ti–N | 2.289 | 2 | 0.0049 | 0.0055 | 0.0073 | 0.0097 | 0.0136 | 0.0176 | 11% |
| Al–S | 2.312 | 1 | 0.0032 | 0.0033 | 0.0039 | 0.0049 | 0.0066 | 0.0084 | 63% |
| K–Al | 3.310 | 1 | 0.0073 | 0.0198 | 0.0368 | 0.0543 | 0.0808 | 0.1074 | 20% |
| K–Al | 3.565 | 2 | 0.0050 | 0.0068 | 0.0107 | 0.0151 | 0.0219 | 0.0289 | 23% |
| K–Al | 3.573 | 2 | 0.0063 | 0.0099 | 0.0168 | 0.0242 | 0.0356 | 0.0471 | 22% |
| K–Al | 3.573 | 2 | 0.0049 | 0.0065 | 0.0102 | 0.0144 | 0.0210 | 0.0276 | 22% |
| K–S | 2.972 | 2 | 0.0044 | 0.0052 | 0.0076 | 0.0106 | 0.0152 | 0.0200 | 43% |
| K–S | 3.033 | 2 | 0.0047 | 0.0055 | 0.0082 | 0.0115 | 0.0166 | 0.0218 | 41% |
| K–S | 3.106 | 2 | 0.0053 | 0.0066 | 0.0102 | 0.0144 | 0.0210 | 0.0277 | 43% |
| K–S | 3.106 | 2 | 0.0045 | 0.0054 | 0.0080 | 0.0111 | 0.0160 | 0.0210 | 25% |
| K–S | 3.107 | 2 | 0.0053 | 0.0067 | 0.0105 | 0.0148 | 0.0215 | 0.0284 | 41% |
| K–S | 3.108 | 2 | 0.0049 | 0.0059 | 0.0090 | 0.0126 | 0.0183 | 0.0242 | 35% |
| Ti–S | 2.540 | 2 | 0.0031 | 0.0035 | 0.0046 | 0.0061 | 0.0086 | 0.0112 | 49% |
| K–K | 3.124 | 1 | 0.0056 | 0.0074 | 0.0121 | 0.0173 | 0.0253 | 0.0335 | 37% |
| K–K | 3.124 | 1 | 0.0052 | 0.0065 | 0.0102 | 0.0145 | 0.0212 | 0.0280 | 36% |
| K–K | 3.124 | 1 | 0.0051 | 0.0063 | 0.0098 | 0.0139 | 0.0203 | 0.0268 | 35% |
| K–K | 3.124 | 1 | 0.0053 | 0.0069 | 0.0110 | 0.0156 | 0.0229 | 0.0302 | 37% |
| K–K | 3.847 | 1 | 0.0071 | 0.0113 | 0.0199 | 0.0290 | 0.0429 | 0.0569 | 27% |
| K–K | 3.866 | 1 | 0.0069 | 0.0111 | 0.0195 | 0.0284 | 0.0420 | 0.0557 | 24% |
| K–K | 4.007 | 1 | 0.0120 | 0.0364 | 0.0702 | 0.1044 | 0.1561 | 0.2079 | 23% |
| K–K | 4.010 | 1 | 0.0119 | 0.0358 | 0.0689 | 0.1025 | 0.1532 | 0.2041 | 24% |
| K–Ti | 3.123 | 1 | 0.0044 | 0.0064 | 0.0107 | 0.0153 | 0.0224 | 0.0297 | 29% |
| K–Ti | 3.163 | 1 | 0.0042 | 0.0057 | 0.0092 | 0.0130 | 0.0190 | 0.0251 | 46% |
| K–Ti | 3.349 | 1 | 0.0039 | 0.0049 | 0.0076 | 0.0107 | 0.0155 | 0.0204 | 43% |
| K–Ti | 3.412 | 1 | 0.0042 | 0.0057 | 0.0091 | 0.0130 | 0.0189 | 0.0250 | 32% |
| K–Ti | 3.460 | 2 | 0.0038 | 0.0046 | 0.0070 | 0.0098 | 0.0141 | 0.0186 | 29% |
| K–Ti | 3.484 | 2 | 0.0055 | 0.0127 | 0.0232 | 0.0341 | 0.0507 | 0.0674 | 13% |

Where a shell is narrow, a measurement sees its thermal σ² and the static variance of its lengths added together. By kind, and split at any gap of over 0.2 Å, these are:

| Pair | Contacts in the primitive cell | Mean length (Å) | Static variance (Å²) | Thermal σ² at 20 K (Å²) | At 300 K | Range of lengths (Å) | Range of σ² at 300 K |
| --- | --- | --- | --- | --- | --- | --- | --- |
| Al–N | 31 | 1.883 | 0.0001 | 0.0028 | 0.0031 | 1.870 to 1.909 | 0.0030 to 0.0036 |
| K–N from 2.71 Å | 10 | 2.894 | 0.0135 | 0.0072 | 0.0298 | 2.714 to 3.048 | 0.0121 to 0.1197 |
| K–N from 3.41 Å | 2 | 3.410 | 0.0000 | 0.0093 | 0.0339 | 3.410 to 3.410 | 0.0339 to 0.0339 |
| Ti–N | 31 | 2.063 | 0.0177 | 0.0041 | 0.0088 | 1.858 to 2.289 | 0.0023 to 0.0206 |
| Al–S | 1 | 2.312 | 0.0000 | 0.0032 | 0.0049 | 2.312 to 2.312 | 0.0049 to 0.0049 |
| K–Al from 3.31 Å | 1 | 3.310 | 0.0000 | 0.0073 | 0.0543 | 3.310 to 3.310 | 0.0543 to 0.0543 |
| K–Al from 3.56 Å | 6 | 3.570 | 0.0000 | 0.0054 | 0.0179 | 3.565 to 3.573 | 0.0144 to 0.0242 |
| K–S | 12 | 3.072 | 0.0027 | 0.0048 | 0.0125 | 2.972 to 3.108 | 0.0106 to 0.0148 |
| Ti–S | 2 | 2.540 | 0.0000 | 0.0031 | 0.0061 | 2.540 to 2.540 | 0.0061 to 0.0061 |
| K–K from 3.12 Å | 4 | 3.124 | 0.0000 | 0.0053 | 0.0153 | 3.124 to 3.124 | 0.0139 to 0.0173 |
| K–K from 3.85 Å | 4 | 3.932 | 0.0058 | 0.0095 | 0.0661 | 3.847 to 4.010 | 0.0284 to 0.1044 |
| K–Ti | 8 | 3.367 | 0.0185 | 0.0044 | 0.0175 | 3.123 to 3.484 | 0.0098 to 0.0341 |

#### Pair distribution

Every pair within 13.5 Å adds a Gaussian of variance σ² at its distance. With ρᵢⱼ(r) the pairs of two elements per Å and per atom, each counted from both of its atoms, ρ the atoms per Å³ and w an element's weight, G(r) = Σ wᵢ·wⱼ·ρᵢⱼ(r)/(⟨w⟩²·r) − 4πr·ρ. Here ρ = 1/13.627. For X-rays w is taken as the atomic number, and for neutrons it is the natural element's scattering length in pymatgen's table. That length is negative for Ti, whose pairs with the other elements give negative peaks. At 300 K, in 1/Å²:

| r (Å) | X-rays | neutrons |
| --- | --- | --- |
| 1.20 | −1.11 | −1.11 |
| 1.30 | −1.20 | −1.20 |
| 1.40 | −1.29 | −1.29 |
| 1.50 | −1.38 | −1.38 |
| 1.60 | −1.47 | −1.48 |
| 1.70 | −1.53 | −1.54 |
| 1.80 | 0.13 | 0.70 |
| 1.90 | 3.68 | 3.70 |
| 2.00 | 0.70 | −3.84 |
| 2.10 | −0.62 | −3.74 |
| 2.20 | −0.93 | −3.46 |
| 2.30 | −1.20 | −3.09 |
| 2.40 | −1.73 | −2.60 |
| 2.50 | −1.77 | −2.40 |
| 2.60 | −1.90 | −2.22 |
| 2.70 | −2.08 | −1.20 |
| 2.80 | −1.75 | 1.71 |
| 2.90 | −0.62 | 3.28 |
| 3.00 | 5.50 | 14.49 |
| 3.10 | 11.31 | 23.34 |
| 3.20 | 4.16 | 6.04 |
| 3.30 | 0.20 | −2.23 |
| 3.40 | −0.27 | −3.02 |
| 3.50 | 0.25 | −1.35 |
| 3.60 | 1.97 | 1.15 |
| 3.70 | 0.53 | −1.65 |
| 3.80 | −1.54 | −4.57 |
| 3.90 | −2.29 | −4.54 |
| 4.00 | −2.90 | −3.57 |
| 4.10 | −3.05 | −1.83 |
| 4.20 | −2.45 | 0.55 |
| 4.30 | −0.54 | 3.94 |
| 4.40 | 0.74 | 4.57 |
| 4.50 | −0.66 | −1.35 |
| 4.60 | −0.74 | −4.09 |
| 4.70 | 1.58 | −2.22 |
| 4.80 | 1.55 | −2.91 |
| 4.90 | −1.02 | −4.70 |
| 5.00 | −2.04 | −3.69 |
| 5.10 | −2.06 | −1.16 |
| 5.20 | −0.09 | 5.63 |
| 5.30 | 4.35 | 14.59 |
| 5.40 | 4.63 | 11.09 |
| 5.50 | 1.39 | 1.05 |
| 5.60 | 0.60 | 0.30 |
| 5.70 | −0.01 | 0.67 |
| 5.80 | −1.14 | 0.95 |
| 5.90 | −1.18 | 1.61 |
| 6.00 | −1.73 | −0.98 |
| 6.10 | 0.14 | 2.11 |
| 6.20 | 1.65 | 3.18 |
| 6.30 | 1.16 | −0.70 |
| 6.40 | 1.57 | −1.56 |
| 6.50 | 1.30 | −2.04 |
| 6.60 | −1.13 | −3.52 |
| 6.70 | −2.34 | −1.92 |
| 6.80 | −1.21 | 1.90 |
| 6.90 | 0.42 | 3.36 |
| 7.00 | 0.48 | −0.53 |
| 7.10 | −0.06 | −3.54 |
| 7.20 | −0.30 | −2.24 |
| 7.30 | −0.71 | 0.46 |
| 7.40 | −1.58 | 0.71 |
| 7.50 | −1.51 | −0.02 |
| 7.60 | −0.31 | −0.80 |
| 7.70 | 0.13 | −0.57 |
| 7.80 | −0.33 | 0.58 |
| 7.90 | −0.84 | 1.65 |
| 8.00 | 0.27 | 5.08 |

#### Kinetic energies and isotopes

An atom's kinetic energy K is half of its share of every mode's energy, and its mean force constant is its mass times its mean square angular frequency. K exceeds the classical 3kT/2 by an amount that, when hot, goes as the force constant over the mass, so among one element's sites the stiffest draws the heavy isotopes most. Modes too soft to count elsewhere are given their classical energy here. For a nominal isotope one unit heavier than the element's mean mass m, whether or not it has one, ln β = (K/kT − 3/2)/(m + 1), to first order in the mass. For the first site below at 300 K that is (56.835/25.852 − 1.5)/(14.01 + 1) = 46.54×10⁻³. Between two phases at equilibrium the difference of their 1000 ln β is the vibrational part of the fractionation, per thousand. In the heaviest elements the nucleus's size matters more.

| Element | Atoms | Nearest neighbour (Å) | K at 20 K (meV) | K at 300 K | K at 600 K | Force constant (N/m) | 1000 ln β at 300 K | At 600 K |
| --- | --- | --- | --- | --- | --- | --- | --- | --- |
| N | 1 | 1.962 | 46.838 | 56.835 | 87.348 | 224 | 46.54 | 12.62 |
| N | 1 | 2.080 | 43.793 | 54.829 | 86.201 | 197 | 41.37 | 11.14 |
| N | 1 | 1.875 | 48.809 | 58.406 | 88.330 | 248 | 50.59 | 13.89 |
| N | 1 | 1.876 | 58.827 | 65.951 | 92.831 | 355 | 70.04 | 19.69 |
| N | 1 | 1.870 | 58.963 | 66.077 | 92.919 | 357 | 70.37 | 19.80 |
| N | 1 | 1.888 | 57.253 | 64.719 | 92.072 | 337 | 66.87 | 18.71 |
| N | 1 | 1.873 | 51.855 | 61.644 | 90.415 | 299 | 58.94 | 16.57 |
| N | 1 | 1.858 | 51.124 | 61.224 | 90.186 | 294 | 57.86 | 16.28 |
| N | 1 | 1.975 | 46.698 | 56.663 | 87.239 | 222 | 46.10 | 12.48 |
| N | 1 | 2.090 | 43.625 | 54.691 | 86.117 | 195 | 41.02 | 11.03 |
| N | 1 | 1.874 | 49.042 | 58.563 | 88.421 | 250 | 51.00 | 14.00 |
| N | 1 | 1.875 | 58.899 | 66.010 | 92.868 | 356 | 70.19 | 19.73 |
| N | 1 | 1.880 | 58.759 | 65.901 | 92.805 | 355 | 69.91 | 19.65 |
| N | 1 | 1.872 | 58.388 | 65.641 | 92.642 | 351 | 69.24 | 19.44 |
| N | 1 | 1.859 | 52.523 | 61.919 | 90.551 | 302 | 59.65 | 16.75 |
| N | 1 | 1.874 | 45.980 | 57.480 | 87.906 | 239 | 48.21 | 13.34 |
| Al | 1 | 1.875 | 39.990 | 53.015 | 85.274 | 341 | 19.68 | 5.33 |
| Al | 1 | 1.876 | 41.045 | 53.718 | 85.683 | 359 | 20.65 | 5.62 |
| Al | 1 | 1.870 | 40.782 | 53.574 | 85.603 | 356 | 20.45 | 5.56 |
| Al | 1 | 1.874 | 36.023 | 50.670 | 83.935 | 280 | 16.44 | 4.41 |
| Al | 1 | 1.874 | 40.058 | 53.065 | 85.304 | 342 | 19.75 | 5.36 |
| Al | 1 | 1.875 | 41.153 | 53.793 | 85.727 | 361 | 20.76 | 5.65 |
| Al | 1 | 1.880 | 40.757 | 53.553 | 85.588 | 355 | 20.43 | 5.55 |
| Al | 1 | 1.873 | 39.434 | 52.877 | 85.205 | 338 | 19.49 | 5.29 |
| S | 1 | 2.312 | 20.222 | 42.771 | 79.603 | 105 | 4.67 | 1.20 |
| S | 1 | 2.540 | 22.128 | 43.342 | 79.896 | 120 | 5.34 | 1.37 |
| K | 1 | 2.851 | 13.131 | 40.505 | 78.430 | 54 | 1.67 | 0.42 |
| K | 1 | 2.905 | 11.563 | 40.242 | 78.297 | 46 | 1.41 | 0.36 |
| K | 1 | 2.714 | 13.153 | 40.499 | 78.427 | 54 | 1.66 | 0.42 |
| K | 1 | 2.982 | 13.567 | 40.497 | 78.424 | 54 | 1.66 | 0.42 |
| Ti | 1 | 1.962 | 24.757 | 44.961 | 80.802 | 251 | 4.89 | 1.28 |
| Ti | 1 | 2.012 | 22.186 | 43.993 | 80.277 | 210 | 4.13 | 1.08 |
| Ti | 1 | 1.859 | 34.273 | 50.576 | 84.009 | 508 | 9.34 | 2.55 |
| Ti | 1 | 1.967 | 25.036 | 45.060 | 80.852 | 255 | 4.97 | 1.30 |
| Ti | 1 | 2.021 | 21.846 | 43.868 | 80.211 | 205 | 4.03 | 1.05 |
| Ti | 1 | 1.858 | 29.612 | 47.482 | 82.203 | 362 | 6.89 | 1.84 |

### Limits

As a test, six supercells were drawn from the harmonic phonons' own distribution of displacements, with zero-point motion. This is the rms force that the harmonic constants miss in them, as a share of the whole, at the first of 100, 300 and 600 K where it passes 40%. The test's supercell is smaller than the phonons', and has harmonic constants of its own. A large share need not shift an element's mean frequency much.

| T (K) | All atoms of ordering F2-1 | N | Al | S | K | Ti |
| --- | --- | --- | --- | --- | --- | --- |
| 600 | 36% | 34% | 24% | 29% | 39% | 48% |

| T (K) | All atoms of ordering F2-2 | N | Al | S | K | Ti |
| --- | --- | --- | --- | --- | --- | --- |
| 600 | 35% | 34% | 22% | 31% | 44% | 47% |

| T (K) | All atoms of ordering F2-3 | N | Al | S | K | Ti |
| --- | --- | --- | --- | --- | --- | --- |
| 600 | 35% | 33% | 24% | 34% | 37% | 46% |

| T (K) | All atoms of ordering F2-4 | N | Al | S | K | Ti |
| --- | --- | --- | --- | --- | --- | --- |
| 600 | 38% | 36% | 23% | 33% | 41% | 50% |

The motion is harmonic, so the peaks are symmetric. These values have no error bar of their own. With the force constants interpolated between the supercell's own wave vectors, ordering F2-1 has imaginary modes down to 3.55i THz, which are left out of any sum that meets them. At q = (−1/6, 7/18, 2/9) in the conventional cell's reciprocal axes, interpolation gives 3.55i THz, and a supercell that holds that wave vector gives 3.37i THz. So the structure may distort when cold, and values that hang on the lowest modes are unsure. With the force constants interpolated between the supercell's own wave vectors, ordering F2-2 has imaginary modes down to 3.03i THz, which are left out of any sum that meets them. At q = (−1/22, −1/11, −3/11) in the conventional cell's reciprocal axes, interpolation gives 3.03i THz, and a supercell that holds that wave vector gives 3.00i THz. So the structure may distort when cold, and values that hang on the lowest modes are unsure. With the force constants interpolated between the supercell's own wave vectors, ordering F2-3 has imaginary modes down to 3.54i THz, which are left out of any sum that meets them. At q = (1/6, 7/18, 1/18) in the conventional cell's reciprocal axes, interpolation gives 3.54i THz, and a supercell that holds that wave vector gives 3.38i THz. So the structure may distort when cold, and values that hang on the lowest modes are unsure. With the force constants interpolated between the supercell's own wave vectors, ordering F2-4 has imaginary modes down to 2.68i THz, which are left out of any sum that meets them. At q = (1/23, 2/23, 6/23) in the conventional cell's reciprocal axes, interpolation gives 2.68i THz, and a supercell that holds that wave vector gives 2.55i THz. So the structure may distort when cold, and values that hang on the lowest modes are unsure. For Ti in ordering F2-1 48% of the rms force isn't harmonic at 600 K, so that element's motion is rough from there. For Ti in ordering F2-2 47% of the rms force isn't harmonic at 600 K, so that element's motion is rough from there. For Ti in ordering F2-3 46% of the rms force isn't harmonic at 600 K, so that element's motion is rough from there. For Ti in ordering F2-4 50% of the rms force isn't harmonic at 600 K, so that element's motion is rough from there. No separate long-range electric term is added to the phonons, so the splitting of longitudinal from transverse optical modes is missing at Γ and rough near it.

## Optical properties of K2Ti3Al4SN8 in polymorph F2

Values are weighted means over 2 orderings of this polymorph, ordering F2-1 (P1) (50%) and ordering F2-2 (Pm) (39%), which together stand for 90% of its weight at 300 K. Each one's share includes the orderings that it stands for, which have no DFT of their own.

### Ordering F2-1 (P1)

#### Set-up

The cell has 36 atoms, and these vectors in Å, which fix the axes x, y and z and all fractional coordinates: a₁ = (3.1408, -0.0008, 0.0008); a₂ = (-0.0094, 5.2667, 0.0012); a₃ = (-1.5554, -0.6272, 29.9305). The ground state is that of r²SCAN+rVV10 in VASP, at 600 eV on an 11×6×1 mesh, with 224 valence electrons.

```
       N       E                     dE             d eps       ncg     rms          rms(c)
DAV:   1     0.442496044469E+04    0.44250E+04   -0.10015E+05 10752   0.177E+03
DAV:   2     0.549548621788E+03   -0.38754E+04   -0.36991E+04 17324   0.110E+03
DAV:   3    -0.367615146133E+03   -0.91716E+03   -0.86131E+03 19824   0.564E+02
DAV:   4    -0.527520664300E+03   -0.15991E+03   -0.14658E+03 19856   0.200E+02
DAV:   5    -0.552521781494E+03   -0.25001E+02   -0.24050E+02 19856   0.121E+02
DAV:   6    -0.557110594503E+03   -0.45888E+01   -0.44826E+01 19856   0.339E+01    0.497E+01
DAV:   7    -0.448423764854E+03    0.10869E+03   -0.20293E+01 17408   0.352E+01    0.451E+01
DAV:   8    -0.395608200478E+03    0.52816E+02   -0.47142E+02 18192   0.104E+02    0.375E+01
DAV:   9    -0.392077487226E+03    0.35307E+01   -0.87885E+01 18512   0.825E+01    0.206E+01
DAV:  10    -0.391535050636E+03    0.54244E+00   -0.77339E+00 19728   0.175E+01    0.177E+01
DAV:  11    -0.391341753759E+03    0.19330E+00   -0.29976E+00 18560   0.109E+01    0.171E+01
DAV:  12    -0.391429651758E+03   -0.87898E-01   -0.89465E+00 18280   0.139E+01    0.124E+01
DAV:  13    -0.391199269274E+03    0.23038E+00   -0.13799E+00 18544   0.699E+00    0.929E+00
DAV:  14    -0.390679310925E+03    0.51996E+00   -0.12322E+00 18080   0.648E+00    0.493E+00
DAV:  15    -0.390658955991E+03    0.20355E-01   -0.44189E-01 18384   0.314E+00    0.421E+00
DAV:  16    -0.390265768476E+03    0.39319E+00   -0.25515E-01 19080   0.369E+00    0.298E+00
DAV:  17    -0.389921695560E+03    0.34407E+00   -0.85283E-01 17912   0.572E+00    0.170E+00
DAV:  18    -0.389949869571E+03   -0.28174E-01   -0.33953E-01 17920   0.257E+00    0.155E+00
DAV:  19    -0.389954400957E+03   -0.45314E-02   -0.18362E-02 19120   0.102E+00    0.152E+00
DAV:  20    -0.389951546441E+03    0.28545E-02   -0.85467E-03 18152   0.470E-01    0.148E+00
DAV:  21    -0.389948571805E+03    0.29746E-02   -0.58630E-03 18800   0.599E-01    0.145E+00
DAV:  22    -0.389941344418E+03    0.72274E-02   -0.37284E-01 16744   0.267E+00    0.219E+00
DAV:  23    -0.389939439867E+03    0.19046E-02   -0.11327E-01 18448   0.182E+00    0.238E+00
DAV:  24    -0.389896541330E+03    0.42899E-01   -0.32775E-02 18424   0.115E+00    0.198E+00
DAV:  25    -0.389860933558E+03    0.35608E-01   -0.35305E-02 18440   0.964E-01    0.157E+00
DAV:  26    -0.389853977773E+03    0.69558E-02   -0.11753E-02 18600   0.486E-01    0.141E+00
DAV:  27    -0.389799820440E+03    0.54157E-01   -0.12816E-01 18568   0.278E+00    0.523E-01
DAV:  28    -0.389798884616E+03    0.93582E-03   -0.13540E-01 18200   0.183E+00    0.526E-01
DAV:  29    -0.389798716645E+03    0.16797E-03   -0.20334E-02 18272   0.749E-01    0.491E-01
DAV:  30    -0.389797946719E+03    0.76993E-03   -0.14193E-03 17128   0.263E-01    0.474E-01
DAV:  31    -0.389791565940E+03    0.63808E-02   -0.15975E-02 17424   0.962E-01    0.316E-01
DAV:  32    -0.389786148973E+03    0.54170E-02   -0.72177E-03 17184   0.115E+00    0.210E-01
DAV:  33    -0.389787166958E+03   -0.10180E-02   -0.88481E-03 18024   0.411E-01    0.266E-01
DAV:  34    -0.389787198558E+03   -0.31600E-04   -0.11051E-03 16488   0.181E-01    0.276E-01
DAV:  35    -0.389786673341E+03    0.52522E-03   -0.26378E-04 16128   0.163E-01    0.248E-01
DAV:  36    -0.389785948383E+03    0.72496E-03   -0.12257E-02 17464   0.633E-01    0.184E-01
DAV:  37    -0.389786014869E+03   -0.66487E-04   -0.28040E-03 17824   0.279E-01    0.182E-01
DAV:  38    -0.389785832103E+03    0.18277E-03   -0.15813E-04 16096   0.954E-02    0.159E-01
DAV:  39    -0.389785577150E+03    0.25495E-03   -0.30708E-04 17904   0.138E-01    0.122E-01
DAV:  40    -0.389785846449E+03   -0.26930E-03   -0.60135E-04 16784   0.211E-01    0.139E-01
DAV:  41    -0.389785746535E+03    0.99914E-04   -0.14521E-03 17568   0.220E-01    0.109E-01
DAV:  42    -0.389785790195E+03   -0.43660E-04   -0.42672E-04 16048   0.104E-01    0.110E-01
DAV:  43    -0.389785797789E+03   -0.75935E-05   -0.11513E-05  8336   0.414E-02
   1 F= -.38978580E+03 E0= -.38978069E+03  d E =-.102087E-01
```

Its density was then held while many empty bands were found on other meshes. ε₂ is the sum of the squared dipoles of all the vertical transitions at each energy, broadened by Gaussians of 0.2 eV, and ε₁ follows from it by the Kramers–Kronig relation. This treats electrons and holes as independent, so it has no excitons, no local fields and no transitions that need a phonon. These are the optical run's main settings.

```
ENCUT = 600
NBANDS = 261
ISMEAR = 0
SIGMA = 0.2
METAGGA = R2SCAN
LUSE_VDW = True
BPARAM = 11.95
CPARAM = 0.0093
ICHARG = 11
LOPTICS = True
OMEGAMAX = 120
NEDOS = 12001
CSHIFT = 0.01
```

#### Convergence

Bands cross the Fermi level, so there is no gap, and the free electrons screen light with a plasma energy ωp, which their velocities at the Fermi level set. The run has no spin. Magnetic order or a larger cell, which it doesn't allow, could open a gap. A run is complete up to its top band's lowest level, measured from the Fermi level, and VASP rounds the number of bands up to suit its processors.

On the 8×5×2 mesh VASP gives this tensor of ωp², in eV²:

```
 plasma frequency squared (from intraband transitions)
       0.253       0.090       0.000
       0.090       0.378       0.000
       0.000       0.000       0.000
```

On the 9×5×2 mesh VASP gives this tensor of ωp², in eV²:

```
 plasma frequency squared (from intraband transitions)
       0.288       0.088       0.000
       0.088       0.358       0.000
       0.000       0.000       0.000
```

On the 9×6×2 mesh VASP gives this tensor of ωp², in eV²:

```
 plasma frequency squared (from intraband transitions)
       0.286       0.088       0.000
       0.088       0.397       0.000
       0.000       0.000       0.000
```

| Mesh | Distinct points | Bands | Complete to (eV) | ωp² along x (eV²) | Along y | Along z |
| --- | --- | --- | --- | --- | --- | --- |
| 8×5×2 | 42 | 272 | 19.27 | 0.25 | 0.38 | 0.00 |
| 9×5×2 | 46 | 272 | 19.18 | 0.29 | 0.36 | 0.00 |
| 9×6×2 | 56 | 272 | 19.22 | 0.29 | 0.40 | 0.00 |

A metal's sums are rough, so the meshes are averaged. The free electrons add −ωp² / (ω (ω + iγ)) to the tensor, with an assumed damping γ of 0.1 eV. VASP's mean ωp² is 0.218 eV², whose root is 0.47 eV. That is rough, and its filling is smeared by 0.2 eV. The calculation of the carriers, which interpolates the bands to a far denser mesh, gave principal plasma energies of under 0.01, 0.635 and 1.435 eV. Those are used from here on, along their own axes: under 0.01 eV along (0.00, 0.00, 1.00), 0.635 eV along (-0.10, 0.99, 0.00) and 1.435 eV along (0.99, 0.10, 0.00).

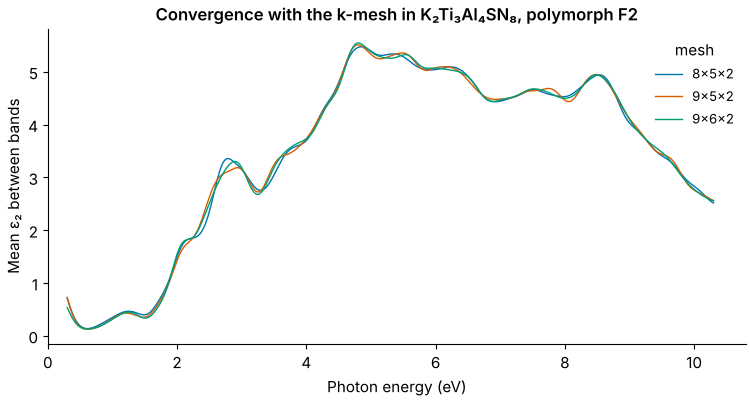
Ordering F2-1 (P1). The mean ε₂ of transitions between bands on each k-mesh, as calculated, with no shift and no further smoothing.

#### The spectrum

 These are rows of VASP's imaginary part, every 0.1 eV and then every 0.5, on the 9×6×2 mesh, which has only the transitions between bands.

```
  frequency dependent IMAGINARY DIELECTRIC FUNCTION (independent particle, no local field effects) density-density
     E(ev)      X         Y         Z
    0.100000    0.952559    0.781633    0.039667
    0.200000    1.114659    1.042179    0.057404
    0.300000    0.735724    0.799062    0.065196
    0.400000    0.368005    0.434726    0.078039
    0.500000    0.183824    0.218401    0.088717
    0.600000    0.128673    0.160662    0.093016
    0.700000    0.131260    0.177638    0.108780
    0.800000    0.159921    0.222984    0.152346
    0.900000    0.212043    0.282501    0.223631
    1.000000    0.281317    0.341811    0.316275
    1.100000    0.346574    0.394674    0.418430
    1.200000    0.389223    0.435336    0.493780
    1.300000    0.399267    0.437124    0.480607
    1.400000    0.377051    0.399725    0.366581
    1.500000    0.372418    0.401194    0.231005
    1.600000    0.468375    0.532216    0.151402
    1.700000    0.672459    0.785472    0.141317
    1.800000    0.958801    1.124544    0.207270
    1.900000    1.394202    1.595283    0.385373
    2.000000    1.904874    2.080536    0.655210
    2.100000    2.184475    2.301810    0.869137
    2.200000    2.211489    2.369628    0.916429
    2.300000    2.309458    2.602682    0.914554
    2.400000    2.610066    2.903095    1.081806
    2.500000    2.994370    3.065609    1.463545
    2.600000    3.367382    3.180189    1.864346
    2.700000    3.695069    3.358669    2.095913
    2.800000    3.931076    3.564721    2.192512
    2.900000    4.015701    3.655301    2.234183
    3.000000    3.890700    3.451370    2.211504
    3.100000    3.567488    3.004627    2.183240
    3.200000    3.238709    2.628593    2.246468
    3.300000    3.192610    2.569201    2.374036
    3.400000    3.499335    2.804165    2.470126
    3.500000    3.926043    3.128377    2.502114
    3.600000    4.211206    3.401439    2.532691
    3.700000    4.239441    3.662740    2.635040
    3.800000    4.063683    3.942121    2.801391
    3.900000    3.887084    4.136272    2.967388
    4.000000    3.913021    4.165641    3.105319
    4.100000    4.210530    4.118251    3.247326
    4.200000    4.692756    4.140221    3.419878
    4.300000    5.108569    4.253516    3.594304
    4.400000    5.284226    4.450680    3.746261
    4.500000    5.370627    4.843152    3.932052
    4.600000    5.513012    5.472903    4.233560
    4.700000    5.561773    6.091347    4.598760
    4.800000    5.418181    6.397843    4.819710
    4.900000    5.264668    6.402790    4.779049
    5.000000    5.262149    6.278902    4.589696
    5.100000    5.364425    6.121971    4.425682
    5.200000    5.482971    5.984444    4.334195
    5.300000    5.621566    5.870445    4.272029
    5.400000    5.792828    5.777552    4.261039
    5.500000    5.874688    5.705879    4.379827
    5.600000    5.702485    5.584416    4.608078
    5.700000    5.323350    5.413773    4.822827
    5.800000    4.992992    5.319987    4.949676
    5.900000    4.875508    5.334736    4.987478
    6.000000    4.885830    5.364533    4.958754
    6.100000    4.878474    5.338862    4.951171
    6.200000    4.820140    5.250943    5.045058
    6.300000    4.726911    5.139548    5.187839
    6.400000    4.606797    5.049867    5.282619
    6.500000    4.484084    4.959390    5.273320
    6.600000    4.360426    4.796612    5.150214
    6.700000    4.191916    4.579139    5.008781
    6.800000    4.004592    4.429200    4.965046
    6.900000    3.900712    4.401752    5.007667
    7.000000    3.904759    4.420226    5.066585
    7.100000    3.961788    4.425106    5.097266
    7.200000    4.041603    4.431661    5.100116
    7.300000    4.121944    4.457801    5.146715
    7.400000    4.152458    4.523544    5.241943
    7.500000    4.110720    4.650347    5.261331
    7.600000    4.036185    4.795014    5.165602
    7.700000    3.989387    4.876920    5.023002
    7.800000    3.992583    4.896816    4.840577
    7.900000    4.029937    4.926768    4.608503
    8.000000    4.097099    4.988295    4.405158
    8.100000    4.186272    5.038650    4.351462
    8.200000    4.257114    5.089593    4.504637
    8.300000    4.290971    5.218122    4.780885
    8.400000    4.320920    5.395405    4.983470
    8.500000    4.374550    5.471199    4.978043
    8.600000    4.433786    5.369674    4.821514
    8.700000    4.453834    5.133009    4.632236
    8.800000    4.404235    4.818741    4.423206
    8.900000    4.287657    4.488200    4.178136
    9.000000    4.130590    4.212032    3.946967
    9.100000    3.982581    4.008746    3.766778
    9.200000    3.884700    3.832340    3.625813
    9.300000    3.829240    3.655123    3.511786
    9.400000    3.799923    3.497128    3.411296
    9.500000    3.787777    3.347176    3.298254
    9.600000    3.747233    3.166129    3.157474
    9.700000    3.624292    2.970972    3.002854
    9.800000    3.419944    2.811041    2.868755
    9.900000    3.186119    2.701109    2.779624
   10.000000    2.976894    2.625492    2.716149
   10.100000    2.812915    2.563331    2.657026
   10.200000    2.683390    2.495261    2.638030
   10.300000    2.574167    2.404591    2.682242
   10.500000    2.502008    2.205896    2.813458
   11.000000    2.780674    2.275269    2.671207
   11.500000    2.385650    2.184151    2.329465
   12.000000    2.229017    2.164228    2.212509
   12.500000    2.047232    1.952718    2.060904
   13.000000    1.956961    1.850142    2.131668
   13.500000    2.138730    2.054786    2.218561
   14.000000    2.212953    2.271389    2.143484
   14.500000    2.107134    1.960923    1.759654
   15.000000    1.700098    1.769989    1.345744
   15.500000    1.498240    1.720944    1.245409
   16.000000    1.355587    1.526569    1.255192
   16.500000    1.357934    1.462113    1.304276
   17.000000    1.278416    1.373241    1.386233
   17.500000    1.133052    1.152830    1.157181
   18.000000    1.148101    1.078786    1.020599
   18.500000    1.146609    0.866867    0.924824
   19.000000    1.221487    0.815876    0.835561
```

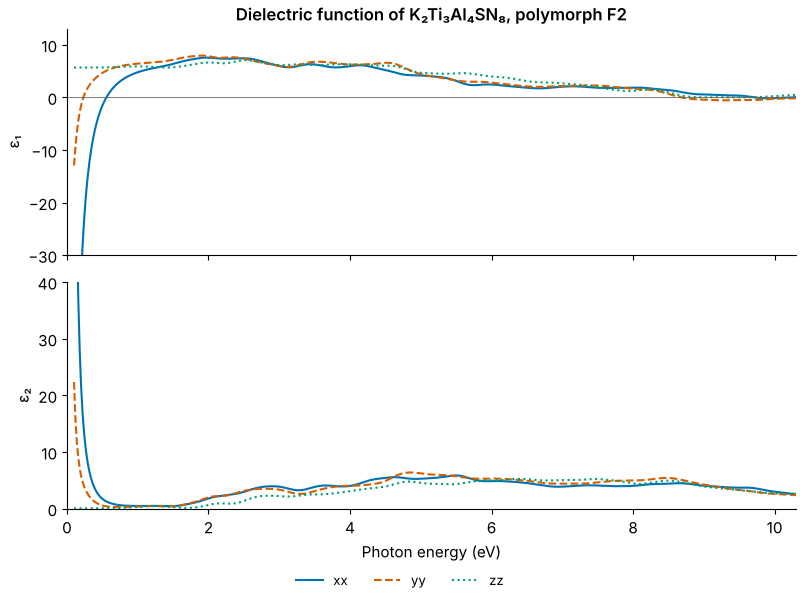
Ordering F2-1 (P1). The real (top) and imaginary (bottom) diagonal parts of the dielectric tensor from independent transitions in r²SCAN+rVV10, with the free electrons' term. It is drawn from 0.1 eV, with the scales cut.

The table gives the tensor that results, in the axes above, each value as a mean over 0.02 eV. The complex index is n + ik = √ε, the absorption coefficient is α = 4πk/λ, and the reflectance face on is |(√ε − 1)/(√ε + 1)|². In the table n, k and α are those of the mean of the tensor's diagonal, and R is the mean over its three principal polarisations.

| Energy (eV) | ε₁ xx | ε₁ yy | ε₁ zz | ε₂ xx | ε₂ yy | ε₂ zz | n | k | α (1/µm) | R (%) |
| --- | --- | --- | --- | --- | --- | --- | --- | --- | --- | --- |
| 0.2 | -34.14 | -1.54 | 5.67 | 21.67 | 5.81 | 0.06 | 1.337 | 3.434 | 6.96 | 46.4 |
| 0.3 | -14.25 | 1.96 | 5.67 | 7.63 | 2.48 | 0.07 | 0.959 | 1.769 | 5.38 | 36.4 |
| 0.4 | -5.89 | 3.61 | 5.68 | 3.41 | 1.15 | 0.08 | 1.235 | 0.626 | 2.54 | 32.9 |
| 0.5 | -1.59 | 4.64 | 5.69 | 1.76 | 0.57 | 0.09 | 1.724 | 0.234 | 1.19 | 25.8 |
| 0.6 | 0.90 | 5.32 | 5.72 | 1.05 | 0.35 | 0.10 | 1.999 | 0.125 | 0.76 | 12.8 |
| 0.7 | 2.47 | 5.77 | 5.77 | 0.72 | 0.30 | 0.11 | 2.162 | 0.087 | 0.62 | 13.3 |
| 0.8 | 3.51 | 6.06 | 5.83 | 0.57 | 0.31 | 0.16 | 2.267 | 0.076 | 0.62 | 14.9 |
| 0.9 | 4.24 | 6.27 | 5.88 | 0.50 | 0.36 | 0.23 | 2.339 | 0.078 | 0.71 | 16.0 |
| 1.0 | 4.78 | 6.42 | 5.90 | 0.49 | 0.41 | 0.33 | 2.389 | 0.086 | 0.87 | 16.8 |
| 1.1 | 5.18 | 6.52 | 5.87 | 0.50 | 0.44 | 0.44 | 2.422 | 0.095 | 1.06 | 17.3 |
| 1.2 | 5.49 | 6.62 | 5.79 | 0.51 | 0.46 | 0.50 | 2.445 | 0.100 | 1.22 | 17.6 |
| 1.3 | 5.76 | 6.73 | 5.69 | 0.50 | 0.45 | 0.48 | 2.464 | 0.096 | 1.27 | 17.9 |
| 1.4 | 6.03 | 6.90 | 5.66 | 0.47 | 0.42 | 0.37 | 2.491 | 0.084 | 1.20 | 18.2 |
| 1.5 | 6.37 | 7.16 | 5.72 | 0.46 | 0.44 | 0.25 | 2.534 | 0.076 | 1.16 | 18.8 |
| 1.6 | 6.74 | 7.45 | 5.86 | 0.57 | 0.60 | 0.17 | 2.587 | 0.086 | 1.40 | 19.6 |
| 1.7 | 7.05 | 7.68 | 6.06 | 0.79 | 0.86 | 0.15 | 2.635 | 0.114 | 1.96 | 20.3 |
| 1.8 | 7.30 | 7.85 | 6.30 | 1.06 | 1.18 | 0.21 | 2.678 | 0.152 | 2.78 | 20.9 |
| 1.9 | 7.50 | 7.94 | 6.52 | 1.41 | 1.58 | 0.39 | 2.714 | 0.207 | 3.99 | 21.5 |
| 2.0 | 7.55 | 7.83 | 6.63 | 1.82 | 2.01 | 0.67 | 2.722 | 0.275 | 5.58 | 21.8 |
| 2.1 | 7.44 | 7.59 | 6.56 | 2.13 | 2.21 | 0.90 | 2.702 | 0.323 | 6.87 | 21.7 |
| 2.2 | 7.35 | 7.53 | 6.48 | 2.29 | 2.26 | 0.94 | 2.690 | 0.340 | 7.58 | 21.7 |
| 2.3 | 7.36 | 7.62 | 6.58 | 2.44 | 2.46 | 0.89 | 2.704 | 0.357 | 8.32 | 21.9 |
| 2.4 | 7.41 | 7.58 | 6.85 | 2.66 | 2.83 | 1.01 | 2.727 | 0.397 | 9.65 | 22.4 |
| 2.5 | 7.43 | 7.36 | 7.06 | 2.97 | 3.16 | 1.37 | 2.738 | 0.457 | 11.58 | 22.9 |
| 2.6 | 7.33 | 7.08 | 7.02 | 3.37 | 3.37 | 1.84 | 2.723 | 0.525 | 13.84 | 23.0 |
| 2.7 | 7.05 | 6.77 | 6.76 | 3.72 | 3.49 | 2.16 | 2.683 | 0.582 | 15.93 | 22.9 |
| 2.8 | 6.68 | 6.48 | 6.48 | 3.91 | 3.52 | 2.28 | 2.632 | 0.615 | 17.46 | 22.5 |
| 2.9 | 6.31 | 6.22 | 6.27 | 3.97 | 3.49 | 2.30 | 2.581 | 0.630 | 18.52 | 22.0 |
| 3.0 | 5.96 | 5.95 | 6.14 | 3.89 | 3.37 | 2.23 | 2.531 | 0.625 | 19.01 | 21.4 |
| 3.1 | 5.73 | 5.79 | 6.14 | 3.64 | 3.08 | 2.15 | 2.498 | 0.592 | 18.61 | 20.7 |
| 3.2 | 5.78 | 5.90 | 6.24 | 3.35 | 2.76 | 2.18 | 2.505 | 0.551 | 17.88 | 20.5 |
| 3.3 | 6.06 | 6.23 | 6.29 | 3.27 | 2.62 | 2.34 | 2.546 | 0.539 | 18.01 | 20.9 |
| 3.4 | 6.28 | 6.59 | 6.22 | 3.50 | 2.77 | 2.48 | 2.585 | 0.564 | 19.44 | 21.5 |
| 3.5 | 6.26 | 6.77 | 6.14 | 3.85 | 3.10 | 2.53 | 2.600 | 0.608 | 21.55 | 22.0 |
| 3.6 | 6.03 | 6.76 | 6.15 | 4.07 | 3.45 | 2.54 | 2.595 | 0.646 | 23.56 | 22.3 |
| 3.7 | 5.79 | 6.66 | 6.23 | 4.09 | 3.72 | 2.61 | 2.584 | 0.672 | 25.21 | 22.4 |
| 3.8 | 5.69 | 6.50 | 6.28 | 3.99 | 3.91 | 2.76 | 2.576 | 0.690 | 26.59 | 22.4 |
| 3.9 | 5.77 | 6.33 | 6.29 | 3.93 | 4.02 | 2.93 | 2.574 | 0.704 | 27.85 | 22.5 |
| 4.0 | 5.95 | 6.23 | 6.27 | 4.02 | 4.04 | 3.10 | 2.582 | 0.720 | 29.21 | 22.7 |
| 4.1 | 6.09 | 6.23 | 6.25 | 4.31 | 4.07 | 3.28 | 2.597 | 0.748 | 31.09 | 23.1 |
| 4.2 | 6.05 | 6.27 | 6.18 | 4.72 | 4.17 | 3.47 | 2.606 | 0.790 | 33.65 | 23.5 |
| 4.3 | 5.81 | 6.32 | 6.09 | 5.09 | 4.31 | 3.62 | 2.602 | 0.834 | 36.34 | 23.9 |
| 4.4 | 5.49 | 6.44 | 6.03 | 5.30 | 4.51 | 3.75 | 2.597 | 0.870 | 38.78 | 24.2 |
| 4.5 | 5.20 | 6.57 | 6.03 | 5.44 | 4.91 | 3.93 | 2.602 | 0.915 | 41.71 | 24.8 |
| 4.6 | 4.86 | 6.49 | 5.98 | 5.56 | 5.51 | 4.23 | 2.596 | 0.982 | 45.80 | 25.4 |
| 4.7 | 4.49 | 6.06 | 5.75 | 5.53 | 6.07 | 4.58 | 2.558 | 1.054 | 50.23 | 25.8 |
| 4.8 | 4.27 | 5.43 | 5.33 | 5.36 | 6.36 | 4.79 | 2.495 | 1.103 | 53.67 | 25.7 |
| 4.9 | 4.21 | 4.84 | 4.91 | 5.26 | 6.38 | 4.75 | 2.432 | 1.123 | 55.78 | 25.4 |
| 5.0 | 4.16 | 4.40 | 4.67 | 5.29 | 6.24 | 4.57 | 2.383 | 1.126 | 57.05 | 25.0 |
| 5.1 | 4.06 | 4.13 | 4.59 | 5.36 | 6.08 | 4.44 | 2.351 | 1.126 | 58.18 | 24.8 |
| 5.2 | 3.95 | 3.93 | 4.55 | 5.45 | 6.00 | 4.39 | 2.329 | 1.133 | 59.72 | 24.7 |
| 5.3 | 3.81 | 3.69 | 4.50 | 5.58 | 5.96 | 4.35 | 2.306 | 1.148 | 61.69 | 24.8 |
| 5.4 | 3.56 | 3.44 | 4.51 | 5.77 | 5.87 | 4.31 | 2.279 | 1.166 | 63.83 | 24.9 |
| 5.5 | 3.13 | 3.21 | 4.58 | 5.87 | 5.74 | 4.36 | 2.246 | 1.185 | 66.04 | 25.0 |
| 5.6 | 2.64 | 3.04 | 4.61 | 5.71 | 5.55 | 4.53 | 2.204 | 1.194 | 67.78 | 25.0 |
| 5.7 | 2.35 | 2.97 | 4.53 | 5.33 | 5.37 | 4.74 | 2.167 | 1.188 | 68.66 | 24.7 |
| 5.8 | 2.34 | 2.97 | 4.34 | 4.99 | 5.29 | 4.91 | 2.147 | 1.179 | 69.32 | 24.3 |
| 5.9 | 2.44 | 2.93 | 4.13 | 4.86 | 5.31 | 4.98 | 2.136 | 1.181 | 70.64 | 24.1 |
| 6.0 | 2.45 | 2.80 | 3.98 | 4.88 | 5.32 | 4.99 | 2.121 | 1.193 | 72.56 | 24.2 |
| 6.1 | 2.34 | 2.65 | 3.88 | 4.89 | 5.30 | 5.02 | 2.101 | 1.207 | 74.64 | 24.3 |
| 6.2 | 2.19 | 2.49 | 3.77 | 4.84 | 5.25 | 5.13 | 2.076 | 1.222 | 76.77 | 24.4 |
| 6.3 | 2.07 | 2.33 | 3.57 | 4.76 | 5.16 | 5.23 | 2.045 | 1.235 | 78.85 | 24.4 |
| 6.4 | 1.94 | 2.21 | 3.32 | 4.66 | 5.05 | 5.27 | 2.009 | 1.242 | 80.58 | 24.3 |
| 6.5 | 1.83 | 2.10 | 3.09 | 4.53 | 4.92 | 5.21 | 1.970 | 1.241 | 81.73 | 24.1 |
| 6.6 | 1.74 | 2.02 | 2.93 | 4.35 | 4.77 | 5.11 | 1.933 | 1.227 | 82.08 | 23.6 |
| 6.7 | 1.72 | 2.00 | 2.86 | 4.16 | 4.60 | 5.01 | 1.908 | 1.203 | 81.67 | 23.0 |
| 6.8 | 1.79 | 2.06 | 2.83 | 3.98 | 4.48 | 4.99 | 1.901 | 1.179 | 81.25 | 22.5 |
| 6.9 | 1.92 | 2.12 | 2.77 | 3.89 | 4.43 | 5.02 | 1.906 | 1.167 | 81.64 | 22.2 |
| 7.0 | 2.03 | 2.15 | 2.66 | 3.90 | 4.43 | 5.06 | 1.910 | 1.168 | 82.89 | 22.2 |
| 7.1 | 2.10 | 2.17 | 2.54 | 3.96 | 4.42 | 5.08 | 1.910 | 1.175 | 84.56 | 22.4 |
| 7.2 | 2.09 | 2.19 | 2.44 | 4.05 | 4.43 | 5.08 | 1.908 | 1.184 | 86.41 | 22.5 |
| 7.3 | 2.03 | 2.22 | 2.34 | 4.12 | 4.45 | 5.13 | 1.906 | 1.198 | 88.67 | 22.8 |
| 7.4 | 1.92 | 2.25 | 2.17 | 4.14 | 4.52 | 5.22 | 1.898 | 1.219 | 91.46 | 23.1 |
| 7.5 | 1.83 | 2.25 | 1.92 | 4.09 | 4.65 | 5.24 | 1.880 | 1.239 | 94.21 | 23.5 |
| 7.6 | 1.79 | 2.17 | 1.68 | 4.02 | 4.78 | 5.15 | 1.857 | 1.252 | 96.46 | 23.6 |
| 7.7 | 1.80 | 2.04 | 1.50 | 3.98 | 4.88 | 5.04 | 1.836 | 1.262 | 98.45 | 23.7 |
| 7.8 | 1.82 | 1.90 | 1.33 | 3.98 | 4.94 | 4.90 | 1.814 | 1.269 | 100.30 | 23.8 |
| 7.9 | 1.83 | 1.77 | 1.21 | 3.99 | 4.96 | 4.68 | 1.792 | 1.268 | 101.55 | 23.8 |
| 8.0 | 1.86 | 1.66 | 1.23 | 4.04 | 4.98 | 4.47 | 1.782 | 1.261 | 102.28 | 23.6 |
| 8.1 | 1.86 | 1.57 | 1.38 | 4.15 | 5.01 | 4.38 | 1.788 | 1.262 | 103.64 | 23.6 |
| 8.2 | 1.77 | 1.49 | 1.50 | 4.28 | 5.10 | 4.47 | 1.799 | 1.284 | 106.74 | 24.1 |
| 8.3 | 1.63 | 1.33 | 1.48 | 4.35 | 5.26 | 4.70 | 1.799 | 1.326 | 111.53 | 24.9 |
| 8.4 | 1.50 | 1.04 | 1.26 | 4.38 | 5.40 | 4.90 | 1.778 | 1.376 | 117.15 | 25.9 |
| 8.5 | 1.39 | 0.65 | 0.92 | 4.43 | 5.43 | 4.96 | 1.736 | 1.423 | 122.62 | 27.0 |
| 8.6 | 1.21 | 0.26 | 0.58 | 4.49 | 5.30 | 4.88 | 1.676 | 1.458 | 127.10 | 27.8 |
| 8.7 | 0.97 | -0.05 | 0.30 | 4.48 | 5.06 | 4.68 | 1.607 | 1.475 | 130.05 | 28.4 |
| 8.8 | 0.75 | -0.26 | 0.11 | 4.37 | 4.78 | 4.42 | 1.537 | 1.471 | 131.20 | 28.6 |
| 8.9 | 0.61 | -0.38 | 0.02 | 4.20 | 4.50 | 4.14 | 1.478 | 1.449 | 130.68 | 28.3 |
| 9.0 | 0.55 | -0.44 | 0.02 | 4.05 | 4.26 | 3.92 | 1.436 | 1.420 | 129.53 | 27.9 |
| 9.1 | 0.52 | -0.49 | 0.03 | 3.96 | 4.07 | 3.77 | 1.406 | 1.398 | 128.98 | 27.5 |
| 9.2 | 0.46 | -0.55 | 0.03 | 3.89 | 3.86 | 3.64 | 1.374 | 1.381 | 128.79 | 27.3 |
| 9.3 | 0.41 | -0.56 | 0.02 | 3.80 | 3.64 | 3.51 | 1.343 | 1.359 | 128.15 | 27.0 |
| 9.4 | 0.38 | -0.53 | 0.02 | 3.74 | 3.46 | 3.39 | 1.320 | 1.336 | 127.31 | 26.6 |
| 9.5 | 0.35 | -0.51 | 0.02 | 3.72 | 3.32 | 3.28 | 1.303 | 1.321 | 127.22 | 26.3 |
| 9.6 | 0.23 | -0.52 | 0.01 | 3.73 | 3.19 | 3.16 | 1.278 | 1.314 | 127.89 | 26.3 |
| 9.7 | 0.03 | -0.52 | 0.02 | 3.65 | 3.01 | 3.03 | 1.240 | 1.302 | 127.99 | 26.3 |
| 9.8 | -0.12 | -0.46 | 0.07 | 3.44 | 2.83 | 2.89 | 1.201 | 1.272 | 126.30 | 25.8 |
| 9.9 | -0.16 | -0.36 | 0.15 | 3.20 | 2.70 | 2.79 | 1.177 | 1.230 | 123.45 | 24.8 |
| 10.0 | -0.13 | -0.28 | 0.22 | 3.01 | 2.63 | 2.73 | 1.168 | 1.194 | 120.98 | 23.8 |
| 10.1 | -0.09 | -0.23 | 0.30 | 2.86 | 2.57 | 2.67 | 1.161 | 1.164 | 119.12 | 23.0 |
| 10.2 | -0.04 | -0.21 | 0.40 | 2.71 | 2.49 | 2.65 | 1.154 | 1.132 | 117.08 | 22.3 |
| 10.5 | 0.37 | 0.00 | 0.50 | 2.45 | 2.21 | 2.79 | 1.182 | 1.051 | 111.84 | 19.6 |
| 11.0 | 0.38 | 0.32 | 0.08 | 2.78 | 2.29 | 2.69 | 1.196 | 1.081 | 120.52 | 20.2 |
| 11.5 | 0.09 | 0.30 | 0.17 | 2.51 | 2.19 | 2.35 | 1.128 | 1.042 | 121.49 | 19.6 |
| 12.0 | 0.21 | 0.31 | 0.21 | 2.26 | 2.15 | 2.21 | 1.110 | 0.994 | 120.88 | 18.4 |
| 12.5 | 0.23 | 0.34 | 0.41 | 2.05 | 1.97 | 2.06 | 1.091 | 0.928 | 117.62 | 16.6 |
| 13.0 | 0.43 | 0.46 | 0.32 | 1.95 | 1.84 | 2.13 | 1.098 | 0.898 | 118.27 | 15.6 |
| 13.5 | 0.39 | 0.54 | 0.23 | 2.14 | 2.10 | 2.23 | 1.135 | 0.949 | 129.92 | 16.9 |
| 14.0 | 0.28 | 0.31 | -0.07 | 2.17 | 2.23 | 2.15 | 1.087 | 1.005 | 142.59 | 19.1 |
| 14.5 | -0.09 | -0.01 | -0.25 | 2.04 | 1.98 | 1.74 | 0.951 | 1.010 | 148.41 | 21.3 |
| 15.0 | -0.09 | 0.06 | -0.11 | 1.73 | 1.78 | 1.35 | 0.888 | 0.914 | 138.93 | 19.5 |
| 15.5 | -0.07 | 0.00 | 0.12 | 1.54 | 1.68 | 1.23 | 0.866 | 0.857 | 134.64 | 17.8 |
| 16.0 | 0.04 | -0.02 | 0.21 | 1.37 | 1.54 | 1.26 | 0.856 | 0.811 | 131.52 | 16.5 |
| 16.5 | 0.07 | -0.03 | 0.30 | 1.36 | 1.46 | 1.30 | 0.864 | 0.796 | 133.04 | 15.9 |
| 17.0 | 0.08 | -0.05 | 0.11 | 1.28 | 1.39 | 1.38 | 0.835 | 0.807 | 139.09 | 16.9 |
| 17.5 | 0.08 | -0.13 | 0.03 | 1.12 | 1.16 | 1.16 | 0.756 | 0.759 | 134.68 | 17.4 |
| 18.0 | 0.27 | -0.06 | 0.11 | 1.15 | 1.07 | 1.02 | 0.772 | 0.699 | 127.56 | 15.2 |
| 18.5 | 0.22 | 0.01 | 0.13 | 1.15 | 0.85 | 0.92 | 0.741 | 0.657 | 123.12 | 14.8 |
| 19.0 | 0.31 | 0.19 | 0.30 | 1.23 | 0.83 | 0.84 | 0.795 | 0.607 | 116.80 | 11.6 |

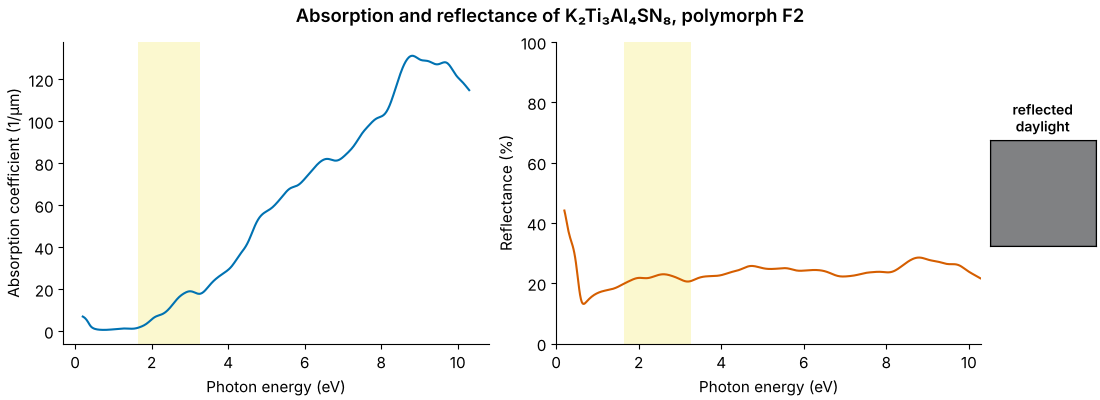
Ordering F2-1 (P1). The absorption coefficient of the mean permittivity (left), and the reflectance face on as a mean over polarisations, smoothed by 0.05 eV (middle). Yellow marks the visible range. The square is the colour of reflected daylight.

Reflected daylight has the CIELAB coordinates L* 54, a* 0, b* -1, which is grey.

These are the most prominent peaks of the mean ε₂ between bands below 10 eV, after smoothing by 0.1 eV.

| Energy (eV) | ε₂ |
| --- | --- |
| 4.84 | 5.45 |

#### Energy loss and films

A fast electron loses energy in proportion to −Im(1/ε), which peaks at a plasmon, where ε₁ passes through zero. A peak at which ε₁ stays far from zero comes from transitions between bands, and the main plasmon can lie above the range shown. Local fields, which are left out, move such peaks. The curve is highest near the end of its range, and isn't reliable there, since local fields can damp such a rise strongly and the calculated bands are running out.

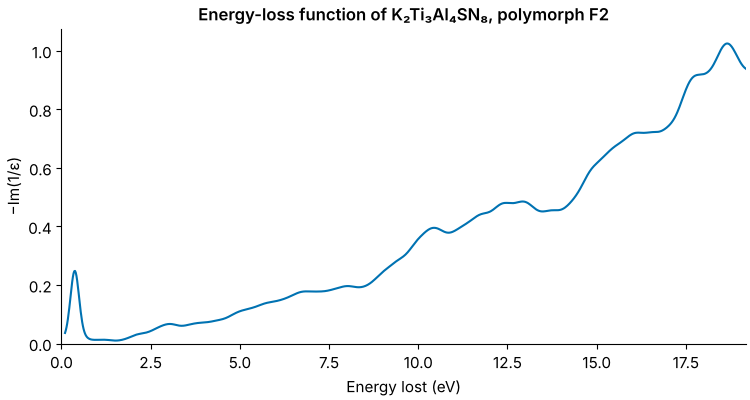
Ordering F2-1 (P1). The loss function of the mean permittivity, as fast electrons would see it at small angles, smoothed by 0.1 eV.

| Peak (eV) | −Im(1/ε) | ε₁ there | ε₂ there |
| --- | --- | --- | --- |
| 0.38 | 0.25 | 0.63 | 1.79 |

A free-standing film of thickness d passes the share |(1 − r²) e^(iδ) / (1 − r² e^(2iδ))|² of the light, with r = (√ε − 1)/(√ε + 1) and δ = 2π √ε d/λ. The table gives it in %, for the mean permittivity.

| Wavelength (nm) | 5 nm | 20 nm | 50 nm |
| --- | --- | --- | --- |
| 193 | 50.6 | 14.5 | 1.4 |
| 248 | 54.7 | 18.8 | 4.1 |
| 355 | 74.1 | 35.0 | 22.9 |
| 405 | 77.9 | 40.1 | 24.2 |
| 486 | 82.0 | 44.1 | 27.0 |
| 589 | 89.1 | 56.7 | 33.0 |
| 656 | 93.0 | 65.0 | 37.7 |
| 1064 | 98.1 | 87.8 | 63.5 |
| 1550 | 99.1 | 94.7 | 81.2 |
| 2500 | 99.0 | 95.8 | 89.4 |

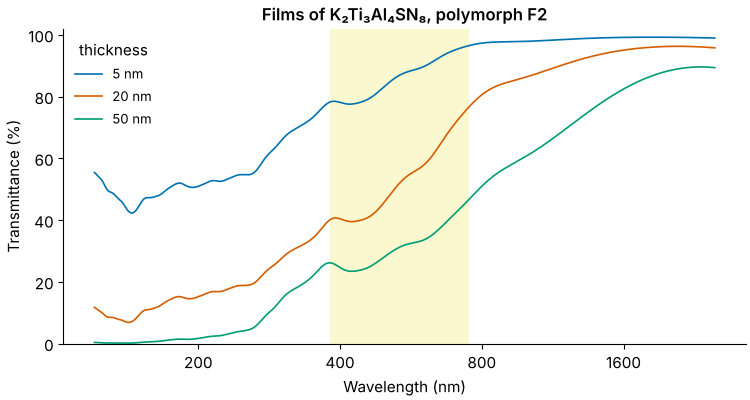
Ordering F2-1 (P1). The transmittance of free-standing films of fine grains. Yellow marks the visible range.

#### Error bars

Each value was found again on each mesh alone. Its error bar is their standard deviation. The meshes are close to each other, and all have the same count along a₃, so that covers only part of the sampling's error, and not the smearing, the functional or the assumed damping. Every mesh has the carriers' plasma energies, whose own error is left out.

|  | Value | 8×5×2 | 9×5×2 | 9×6×2 | ± |
| --- | --- | --- | --- | --- | --- |
| Plasma edge along x, where ε₁ first rises through zero (eV) | 0.56 | 0.56 | 0.56 | 0.56 | 0.00 |
| Plasma edge along y, where ε₁ first rises through zero (eV) | 0.23 | 0.23 | 0.24 | 0.23 | 0.00 |
| Reflectance at 193 nm (%) | 24.3 | 24.4 | 24.2 | 24.2 | 0.1 |
| Reflectance at 450 nm (%) | 22.7 | 22.9 | 22.4 | 22.7 | 0.3 |
| Reflectance at 589 nm (%) | 21.7 | 21.7 | 21.8 | 21.8 | 0.1 |
| Reflectance at 1550 nm (%) | 14.9 | 14.9 | 14.8 | 14.9 | 0.1 |

### Ordering F2-2 (Pm)

#### Set-up

The cell has 36 atoms, and these vectors in Å, which fix the axes x, y and z and all fractional coordinates: a₁ = (3.1201, -0.0002, -0.0001); a₂ = (0.0013, 5.2861, 0.0013); a₃ = (0.0034, 0.8748, 29.7478). The ground state is that of r²SCAN+rVV10 in VASP, at 600 eV on an 11×6×1 mesh, with 224 valence electrons.

```
       N       E                     dE             d eps       ncg     rms          rms(c)
DAV:   1    -0.429007162928E+03   -0.42901E+03   -0.29429E+01 17408   0.531E+01    0.504E+01
DAV:   2    -0.318515776341E+04   -0.27562E+04   -0.14903E+04 19088   0.447E+02    0.235E+02
DAV:   3    -0.387202642113E+03    0.27980E+04   -0.59493E+03 16750   0.735E+02    0.975E+01
DAV:   4    -0.134022045504E+03    0.25318E+03   -0.18488E+03 19760   0.222E+02    0.689E+01
DAV:   5    -0.334135359959E+03   -0.20011E+03   -0.20647E+03 19608   0.150E+02    0.356E+01
DAV:   6    -0.397197464763E+03   -0.63062E+02   -0.76779E+02 19512   0.148E+02    0.253E+01
DAV:   7    -0.399416203012E+03   -0.22187E+01   -0.15288E+02 19408   0.498E+01    0.205E+01
DAV:   8    -0.396506305532E+03    0.29099E+01   -0.31935E+01 19424   0.282E+01    0.160E+01
DAV:   9    -0.392378241547E+03    0.41281E+01   -0.15254E+01 18128   0.206E+01    0.103E+01
DAV:  10    -0.394267983116E+03   -0.18897E+01   -0.12972E+01 18544   0.149E+01    0.118E+01
DAV:  11    -0.393552868477E+03    0.71511E+00   -0.24599E+00 18720   0.736E+00    0.106E+01
DAV:  12    -0.392685847656E+03    0.86702E+00   -0.64548E-01 18472   0.355E+00    0.867E+00
DAV:  13    -0.392293335698E+03    0.39251E+00   -0.28983E-01 17584   0.210E+00    0.734E+00
DAV:  14    -0.392064806047E+03    0.22853E+00   -0.16075E-01 17032   0.233E+00    0.689E+00
DAV:  15    -0.391586368953E+03    0.47844E+00   -0.66093E-01 16712   0.430E+00    0.583E+00
DAV:  16    -0.393207588076E+03   -0.16212E+01   -0.43449E+00 17616   0.880E+00    0.102E+01
DAV:  17    -0.391142750878E+03    0.20648E+01   -0.28353E+00 17528   0.524E+00    0.447E+00
DAV:  18    -0.390843117574E+03    0.29963E+00   -0.61554E-01 17840   0.424E+00    0.243E+00
DAV:  19    -0.390813603690E+03    0.29514E-01   -0.27625E-01 17920   0.303E+00    0.241E+00
DAV:  20    -0.390529353119E+03    0.28425E+00   -0.72324E-02 17664   0.237E+00    0.203E+00
DAV:  21    -0.390191291878E+03    0.33806E+00   -0.36135E-01 17952   0.442E+00    0.205E+00
DAV:  22    -0.390128129147E+03    0.63163E-01   -0.23645E-01 17648   0.252E+00    0.213E+00
DAV:  23    -0.390118347285E+03    0.97819E-02   -0.56501E-02 17952   0.116E+00    0.209E+00
DAV:  24    -0.390126046932E+03   -0.76996E-02   -0.58163E-03 19256   0.417E-01    0.215E+00
DAV:  25    -0.390048727846E+03    0.77319E-01   -0.16557E-02 16616   0.836E-01    0.172E+00
DAV:  26    -0.389934380525E+03    0.11435E+00   -0.15763E-01 16400   0.426E+00    0.160E+00
DAV:  27    -0.389874178496E+03    0.60202E-01   -0.15150E-01 17828   0.179E+00    0.119E+00
DAV:  28    -0.389876339568E+03   -0.21611E-02   -0.26985E-02 17752   0.814E-01    0.109E+00
DAV:  29    -0.389878247965E+03   -0.19084E-02   -0.22209E-03 17960   0.284E-01    0.110E+00
DAV:  30    -0.389878768166E+03   -0.52020E-03   -0.29465E-04 16328   0.114E-01    0.109E+00
DAV:  31    -0.389876640670E+03    0.21275E-02   -0.17415E-03 17584   0.548E-01    0.112E+00
DAV:  32    -0.389825521946E+03    0.51119E-01   -0.67777E-02 17312   0.280E+00    0.889E-01
DAV:  33    -0.389811175002E+03    0.14347E-01   -0.71588E-02 17338   0.149E+00    0.871E-01
DAV:  34    -0.389809809604E+03    0.13654E-02   -0.21024E-02 17888   0.644E-01    0.743E-01
DAV:  35    -0.389807710304E+03    0.20993E-02   -0.17781E-03 17414   0.349E-01    0.724E-01
DAV:  36    -0.389803328476E+03    0.43818E-02   -0.52328E-03 16952   0.408E-01    0.607E-01
DAV:  37    -0.389794318104E+03    0.90104E-02   -0.24393E-02 16632   0.204E+00    0.515E-01
DAV:  38    -0.389795285992E+03   -0.96789E-03   -0.31541E-02 17712   0.823E-01    0.388E-01
DAV:  39    -0.389794610068E+03    0.67592E-03   -0.43265E-03 18024   0.415E-01    0.381E-01
DAV:  40    -0.389791115445E+03    0.34946E-02   -0.30538E-03 17416   0.488E-01    0.301E-01
DAV:  41    -0.389791462305E+03   -0.34686E-03   -0.50618E-03 17488   0.837E-01    0.274E-01
DAV:  42    -0.389792663537E+03   -0.12012E-02   -0.88641E-03 17872   0.401E-01    0.252E-01
DAV:  43    -0.389792843901E+03   -0.18036E-03   -0.13271E-03 16360   0.189E-01    0.257E-01
DAV:  44    -0.389792797149E+03    0.46752E-04   -0.15067E-04 15688   0.726E-02    0.264E-01
DAV:  45    -0.389792919655E+03   -0.12251E-03   -0.44573E-05 11384   0.998E-02    0.253E-01
DAV:  46    -0.389793723080E+03   -0.80342E-03   -0.15133E-03 17136   0.434E-01    0.219E-01
DAV:  47    -0.389793580039E+03    0.14304E-03   -0.17094E-03 17448   0.242E-01    0.237E-01
DAV:  48    -0.389793438573E+03    0.14147E-03   -0.45449E-04 16000   0.115E-01    0.221E-01
DAV:  49    -0.389794062871E+03   -0.62430E-03   -0.45648E-04 16968   0.120E-01    0.189E-01
DAV:  50    -0.389794072552E+03   -0.96810E-05   -0.28578E-04 16904   0.834E-02    0.173E-01
DAV:  51    -0.389793866159E+03    0.20639E-03   -0.12629E-05  8736   0.481E-02    0.167E-01
DAV:  52    -0.389793756450E+03    0.10971E-03   -0.32002E-04 17488   0.109E-01    0.163E-01
DAV:  53    -0.389793890367E+03   -0.13392E-03   -0.74294E-05 13312   0.501E-02    0.165E-01
DAV:  54    -0.389793801646E+03    0.88721E-04   -0.36746E-06  7064   0.260E-02    0.165E-01
DAV:  55    -0.389793315358E+03    0.48629E-03   -0.12996E-05  7632   0.478E-02    0.161E-01
DAV:  56    -0.389793461137E+03   -0.14578E-03   -0.64973E-06  7088   0.427E-02    0.162E-01
DAV:  57    -0.389790832741E+03    0.26284E-02   -0.19294E-03 16992   0.429E-01    0.200E-01
DAV:  58    -0.389790825057E+03    0.76847E-05   -0.16178E-03 15792   0.150E-01    0.209E-01
DAV:  59    -0.389790578967E+03    0.24609E-03   -0.98341E-05 14144   0.731E-02    0.201E-01
DAV:  60    -0.389789967860E+03    0.61111E-03   -0.16690E-04 16480   0.783E-02    0.191E-01
DAV:  61    -0.389789038154E+03    0.92971E-03   -0.14785E-04 16264   0.942E-02    0.175E-01
DAV:  62    -0.389813059419E+03   -0.24021E-01   -0.21493E-02 17328   0.185E+00    0.126E+00
DAV:  63    -0.389787989225E+03    0.25070E-01   -0.17526E-02 16576   0.720E-01    0.619E-01
DAV:  64    -0.389784266755E+03    0.37225E-02   -0.50801E-03 17216   0.477E-01    0.314E-01
DAV:  65    -0.389783993811E+03    0.27294E-03   -0.36236E-03 17128   0.272E-01    0.255E-01
DAV:  66    -0.389783752524E+03    0.24129E-03   -0.91967E-04 16528   0.154E-01    0.202E-01
DAV:  67    -0.389784016561E+03   -0.26404E-03   -0.21902E-03 17520   0.271E-01    0.133E-01
DAV:  68    -0.389783698577E+03    0.31798E-03   -0.69454E-04 15040   0.158E-01    0.121E-01
DAV:  69    -0.389783580478E+03    0.11810E-03   -0.78773E-05 13648   0.676E-02    0.113E-01
DAV:  70    -0.389783486194E+03    0.94284E-04   -0.49852E-05 11600   0.461E-02    0.107E-01
DAV:  71    -0.389783288420E+03    0.19777E-03   -0.19755E-05  9008   0.490E-02    0.947E-02
DAV:  72    -0.389783287841E+03    0.57915E-06   -0.16809E-05  9272   0.346E-02
   1 F= -.38978329E+03 E0= -.38977625E+03  d E =-.140796E-01
```

Its density was then held while many empty bands were found on other meshes. ε₂ is the sum of the squared dipoles of all the vertical transitions at each energy, broadened by Gaussians of 0.2 eV, and ε₁ follows from it by the Kramers–Kronig relation. This treats electrons and holes as independent, so it has no excitons, no local fields and no transitions that need a phonon. These are the optical run's main settings.

```
ENCUT = 600
NBANDS = 260
ISMEAR = 0
SIGMA = 0.2
METAGGA = R2SCAN
LUSE_VDW = True
BPARAM = 11.95
CPARAM = 0.0093
ICHARG = 11
LOPTICS = True
OMEGAMAX = 120
NEDOS = 12001
CSHIFT = 0.01
```

#### Convergence

Bands cross the Fermi level, so there is no gap, and the free electrons screen light with a plasma energy ωp, which their velocities at the Fermi level set. The run has no spin. Magnetic order or a larger cell, which it doesn't allow, could open a gap. A run is complete up to its top band's lowest level, measured from the Fermi level, and VASP rounds the number of bands up to suit its processors.

On the 8×5×2 mesh VASP gives this tensor of ωp², in eV²:

```
 plasma frequency squared (from intraband transitions)
       0.236      -0.010      -0.000
      -0.010       0.430       0.000
      -0.000       0.000       0.000
```

On the 9×5×2 mesh VASP gives this tensor of ωp², in eV²:

```
 plasma frequency squared (from intraband transitions)
       1.565      -0.008      -0.000
      -0.008       0.411       0.000
      -0.000       0.000       0.000
```

On the 9×6×2 mesh VASP gives this tensor of ωp², in eV²:

```
 plasma frequency squared (from intraband transitions)
       1.547      -0.010      -0.000
      -0.010       0.342       0.000
      -0.000       0.000       0.000
```

| Mesh | Distinct points | Bands | Complete to (eV) | ωp² along x (eV²) | Along y | Along z |
| --- | --- | --- | --- | --- | --- | --- |
| 8×5×2 | 42 | 272 | 19.55 | 0.24 | 0.43 | 0.00 |
| 9×5×2 | 46 | 272 | 19.47 | 1.56 | 0.41 | 0.00 |
| 9×6×2 | 56 | 272 | 19.5 | 1.55 | 0.34 | 0.00 |

A metal's sums are rough, so the meshes are averaged. The free electrons add −ωp² / (ω (ω + iγ)) to the tensor, with an assumed damping γ of 0.1 eV. VASP's mean ωp² is 0.503 eV², whose root is 0.71 eV.

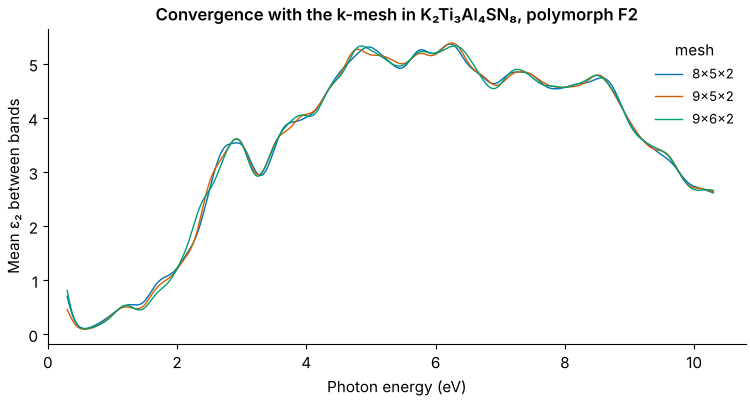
Ordering F2-2 (Pm). The mean ε₂ of transitions between bands on each k-mesh, as calculated, with no shift and no further smoothing.

#### The spectrum

 These are rows of VASP's imaginary part, every 0.1 eV and then every 0.5, on the 9×6×2 mesh, which has only the transitions between bands.

```
  frequency dependent IMAGINARY DIELECTRIC FUNCTION (independent particle, no local field effects) density-density
     E(ev)      X         Y         Z
    0.100000    0.923500    2.909643    0.012298
    0.200000    1.101376    3.133551    0.020762
    0.300000    0.714030    1.705329    0.026389
    0.400000    0.316115    0.600984    0.035563
    0.500000    0.127961    0.207489    0.055947
    0.600000    0.084938    0.149379    0.088729
    0.700000    0.097493    0.182620    0.129204
    0.800000    0.130938    0.230434    0.185189
    0.900000    0.187605    0.278609    0.284737
    1.000000    0.272290    0.342485    0.446512
    1.100000    0.358844    0.428413    0.630547
    1.200000    0.407867    0.488791    0.716649
    1.300000    0.419644    0.493805    0.607584
    1.400000    0.452809    0.527849    0.378815
    1.500000    0.592065    0.694112    0.194498
    1.600000    0.843871    0.947432    0.115335
    1.700000    1.079172    1.153575    0.105602
    1.800000    1.204452    1.310694    0.138250
    1.900000    1.320188    1.507735    0.216993
    2.000000    1.595985    1.722638    0.327995
    2.100000    2.074570    1.900748    0.430167
    2.200000    2.701875    2.166811    0.518607
    2.300000    3.285277    2.615719    0.643468
    2.400000    3.524673    3.044111    0.862105
    2.500000    3.492962    3.297363    1.204217
    2.600000    3.582037    3.464858    1.636855
    2.700000    3.913676    3.604865    2.064548
    2.800000    4.328126    3.683871    2.389847
    2.900000    4.666327    3.633578    2.536455
    3.000000    4.723948    3.371342    2.479565
    3.100000    4.379252    2.960037    2.332187
    3.200000    3.955274    2.646140    2.273828
    3.300000    3.883033    2.648094    2.355166
    3.400000    4.108613    2.982452    2.487697
    3.500000    4.369942    3.482326    2.584954
    3.600000    4.565599    3.950002    2.619649
    3.700000    4.653869    4.313148    2.634288
    3.800000    4.639184    4.583207    2.722894
    3.900000    4.561105    4.689758    2.898142
    4.000000    4.492108    4.574857    3.057509
    4.100000    4.568003    4.400602    3.171690
    4.200000    4.828310    4.406240    3.341824
    4.300000    5.101309    4.619323    3.583541
    4.400000    5.200998    4.899019    3.774715
    4.500000    5.188496    5.173706    3.876052
    4.600000    5.263392    5.484424    3.999282
    4.700000    5.442778    5.802628    4.210283
    4.800000    5.568350    5.969114    4.398876
    4.900000    5.586856    5.947176    4.421293
    5.000000    5.578566    5.886413    4.291771
    5.100000    5.543709    5.869757    4.133814
    5.200000    5.429751    5.853850    4.023287
    5.300000    5.300873    5.780002    3.973042
    5.400000    5.266868    5.637570    3.989829
    5.500000    5.344975    5.480226    4.109559
    5.600000    5.477780    5.385927    4.355578
    5.700000    5.547655    5.389914    4.629042
    5.800000    5.436276    5.440652    4.813105
    5.900000    5.193680    5.462146    4.959957
    6.000000    4.978028    5.447934    5.170173
    6.100000    4.863929    5.429681    5.426502
    6.200000    4.839988    5.414807    5.652805
    6.300000    4.826137    5.384267    5.792398
    6.400000    4.727068    5.312067    5.808315
    6.500000    4.568097    5.156637    5.706404
    6.600000    4.464939    4.873859    5.538204
    6.700000    4.450389    4.527257    5.327880
    6.800000    4.438163    4.302052    5.083409
    6.900000    4.386391    4.327338    4.913786
    7.000000    4.366533    4.540514    4.953487
    7.100000    4.404628    4.759564    5.155617
    7.200000    4.421105    4.869833    5.350474
    7.300000    4.352108    4.876841    5.450313
    7.400000    4.219799    4.820463    5.465331
    7.500000    4.077995    4.742236    5.407839
    7.600000    3.958857    4.697570    5.294873
    7.700000    3.895783    4.738837    5.167831
    7.800000    3.895724    4.842701    5.034227
    7.900000    3.923414    4.908502    4.893637
    8.000000    3.985694    4.911539    4.798360
    8.100000    4.103016    4.902787    4.768397
    8.200000    4.219538    4.903622    4.768419
    8.300000    4.292441    4.945910    4.804123
    8.400000    4.344873    5.044680    4.870235
    8.500000    4.370360    5.120613    4.870653
    8.600000    4.343389    5.089702    4.735061
    8.700000    4.285521    4.954850    4.509531
    8.800000    4.206911    4.734139    4.247294
    8.900000    4.069028    4.441017    3.960593
    9.000000    3.871452    4.150451    3.707386
    9.100000    3.683786    3.924521    3.559581
    9.200000    3.550574    3.742009    3.510348
    9.300000    3.466822    3.586227    3.490385
    9.400000    3.448775    3.465849    3.443993
    9.500000    3.493119    3.338509    3.361530
    9.600000    3.505918    3.151449    3.239334
    9.700000    3.391281    2.926261    3.070531
    9.800000    3.174075    2.725686    2.881447
    9.900000    2.970753    2.596386    2.719438
   10.000000    2.864033    2.550121    2.622534
   10.100000    2.842662    2.552673    2.605503
   10.200000    2.830138    2.552484    2.648824
   10.300000    2.754204    2.520361    2.708917
   10.500000    2.508610    2.409143    2.779082
   11.000000    2.565207    2.367427    2.716288
   11.500000    2.395409    2.214911    2.346196
   12.000000    2.314638    2.242928    2.187012
   12.500000    2.104580    1.987555    2.173449
   13.000000    1.961463    1.955883    2.252029
   13.500000    2.155340    2.060268    2.242233
   14.000000    2.298977    2.283710    2.096392
   14.500000    2.030005    2.007796    1.822722
   15.000000    1.772822    1.756460    1.381331
   15.500000    1.555623    1.675724    1.239806
   16.000000    1.352014    1.486608    1.250965
   16.500000    1.413614    1.506865    1.381838
   17.000000    1.262421    1.396535    1.441432
   17.500000    1.129355    1.203449    1.153843
   18.000000    1.133960    1.092730    1.016916
   18.500000    1.188336    0.884894    0.988257
   19.000000    1.308705    0.789013    0.829396
```

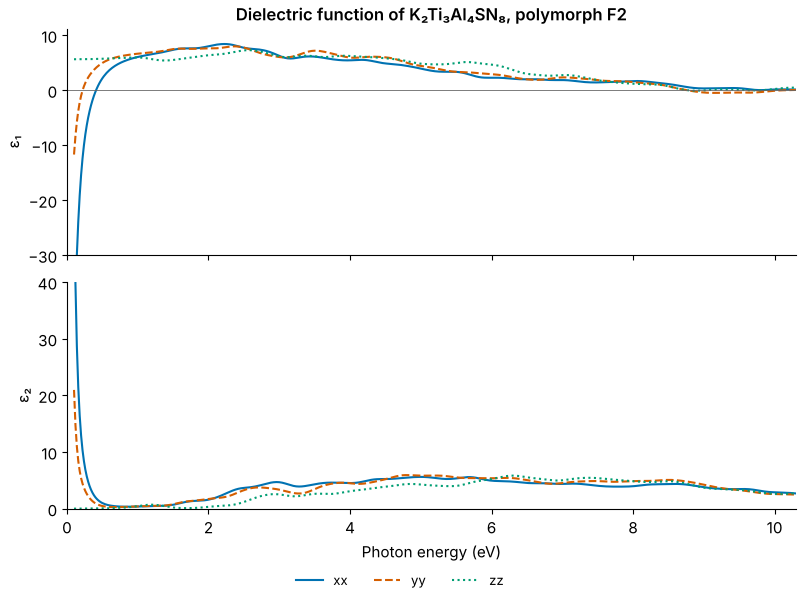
Ordering F2-2 (Pm). The real (top) and imaginary (bottom) diagonal parts of the dielectric tensor from independent transitions in r²SCAN+rVV10, with the free electrons' term. It is drawn from 0.1 eV, with the scales cut.

The table gives the tensor that results, in the axes above, each value as a mean over 0.02 eV. The complex index is n + ik = √ε, the absorption coefficient is α = 4πk/λ, and the reflectance face on is |(√ε − 1)/(√ε + 1)|². In the table n, k and α are those of the mean of the tensor's diagonal, and R is the mean over its three principal polarisations.

| Energy (eV) | ε₁ xx | ε₁ yy | ε₁ zz | ε₂ xx | ε₂ yy | ε₂ zz | n | k | α (1/µm) | R (%) |
| --- | --- | --- | --- | --- | --- | --- | --- | --- | --- | --- |
| 0.2 | -15.40 | -1.00 | 5.65 | 12.92 | 5.39 | 0.02 | 1.323 | 2.309 | 4.68 | 42.7 |
| 0.3 | -4.97 | 2.33 | 5.66 | 4.77 | 2.22 | 0.03 | 1.333 | 0.877 | 2.67 | 29.6 |
| 0.4 | -0.35 | 3.96 | 5.69 | 2.06 | 0.97 | 0.04 | 1.783 | 0.287 | 1.16 | 17.8 |
| 0.5 | 2.17 | 4.97 | 5.73 | 1.00 | 0.48 | 0.06 | 2.075 | 0.123 | 0.63 | 12.4 |
| 0.6 | 3.66 | 5.61 | 5.78 | 0.59 | 0.32 | 0.09 | 2.241 | 0.074 | 0.45 | 14.6 |
| 0.7 | 4.60 | 6.02 | 5.83 | 0.42 | 0.29 | 0.14 | 2.342 | 0.060 | 0.43 | 16.1 |
| 0.8 | 5.25 | 6.29 | 5.89 | 0.36 | 0.31 | 0.20 | 2.411 | 0.060 | 0.49 | 17.1 |
| 0.9 | 5.71 | 6.50 | 5.95 | 0.36 | 0.35 | 0.30 | 2.461 | 0.068 | 0.62 | 17.8 |
| 1.0 | 6.05 | 6.65 | 5.97 | 0.39 | 0.40 | 0.46 | 2.496 | 0.084 | 0.85 | 18.3 |
| 1.1 | 6.33 | 6.78 | 5.87 | 0.42 | 0.46 | 0.64 | 2.517 | 0.101 | 1.12 | 18.7 |
| 1.2 | 6.56 | 6.89 | 5.67 | 0.46 | 0.50 | 0.71 | 2.527 | 0.110 | 1.34 | 18.8 |
| 1.3 | 6.79 | 7.04 | 5.47 | 0.49 | 0.52 | 0.61 | 2.539 | 0.106 | 1.40 | 18.9 |
| 1.4 | 7.06 | 7.26 | 5.42 | 0.54 | 0.58 | 0.41 | 2.567 | 0.099 | 1.41 | 19.3 |
| 1.5 | 7.36 | 7.48 | 5.51 | 0.70 | 0.79 | 0.23 | 2.607 | 0.109 | 1.66 | 19.8 |
| 1.6 | 7.57 | 7.58 | 5.68 | 0.98 | 1.08 | 0.13 | 2.638 | 0.138 | 2.24 | 20.3 |
| 1.7 | 7.62 | 7.55 | 5.87 | 1.25 | 1.30 | 0.11 | 2.653 | 0.167 | 2.87 | 20.6 |
| 1.8 | 7.62 | 7.54 | 6.05 | 1.38 | 1.43 | 0.14 | 2.666 | 0.184 | 3.35 | 20.8 |
| 1.9 | 7.75 | 7.59 | 6.23 | 1.44 | 1.57 | 0.21 | 2.689 | 0.200 | 3.84 | 21.2 |
| 2.0 | 8.01 | 7.61 | 6.37 | 1.60 | 1.74 | 0.33 | 2.717 | 0.225 | 4.56 | 21.6 |
| 2.1 | 8.27 | 7.63 | 6.48 | 1.94 | 1.87 | 0.44 | 2.743 | 0.259 | 5.50 | 22.0 |
| 2.2 | 8.41 | 7.75 | 6.60 | 2.43 | 2.00 | 0.52 | 2.770 | 0.298 | 6.64 | 22.5 |
| 2.3 | 8.35 | 7.93 | 6.80 | 2.99 | 2.29 | 0.61 | 2.796 | 0.351 | 8.18 | 23.1 |
| 2.4 | 8.07 | 7.98 | 7.05 | 3.45 | 2.77 | 0.82 | 2.806 | 0.418 | 10.18 | 23.6 |
| 2.5 | 7.73 | 7.76 | 7.25 | 3.68 | 3.27 | 1.19 | 2.796 | 0.486 | 12.30 | 23.8 |
| 2.6 | 7.55 | 7.37 | 7.28 | 3.81 | 3.63 | 1.65 | 2.774 | 0.546 | 14.38 | 23.8 |
| 2.7 | 7.43 | 6.90 | 7.13 | 4.04 | 3.76 | 2.08 | 2.741 | 0.600 | 16.43 | 23.7 |
| 2.8 | 7.21 | 6.52 | 6.85 | 4.36 | 3.70 | 2.40 | 2.698 | 0.646 | 18.34 | 23.5 |
| 2.9 | 6.80 | 6.25 | 6.50 | 4.64 | 3.56 | 2.56 | 2.642 | 0.679 | 19.97 | 23.1 |
| 3.0 | 6.26 | 6.04 | 6.17 | 4.68 | 3.37 | 2.52 | 2.574 | 0.685 | 20.82 | 22.3 |
| 3.1 | 5.84 | 5.98 | 6.02 | 4.39 | 3.07 | 2.33 | 2.523 | 0.647 | 20.33 | 21.5 |
| 3.2 | 5.81 | 6.16 | 6.10 | 4.03 | 2.78 | 2.20 | 2.525 | 0.595 | 19.28 | 21.1 |
| 3.3 | 6.01 | 6.57 | 6.26 | 3.92 | 2.69 | 2.27 | 2.571 | 0.576 | 19.27 | 21.5 |
| 3.4 | 6.15 | 6.99 | 6.29 | 4.08 | 2.94 | 2.47 | 2.616 | 0.605 | 20.84 | 22.3 |
| 3.5 | 6.12 | 7.19 | 6.18 | 4.31 | 3.45 | 2.63 | 2.632 | 0.658 | 23.35 | 22.8 |
| 3.6 | 5.96 | 7.09 | 6.06 | 4.51 | 3.96 | 2.64 | 2.621 | 0.707 | 25.80 | 23.0 |
| 3.7 | 5.74 | 6.81 | 6.08 | 4.60 | 4.32 | 2.60 | 2.599 | 0.739 | 27.71 | 23.1 |
| 3.8 | 5.56 | 6.50 | 6.20 | 4.60 | 4.53 | 2.67 | 2.582 | 0.762 | 29.33 | 23.1 |
| 3.9 | 5.45 | 6.17 | 6.28 | 4.56 | 4.59 | 2.88 | 2.565 | 0.781 | 30.88 | 23.1 |
| 4.0 | 5.44 | 5.95 | 6.24 | 4.53 | 4.50 | 3.10 | 2.551 | 0.792 | 32.12 | 23.0 |
| 4.1 | 5.51 | 5.93 | 6.16 | 4.60 | 4.39 | 3.26 | 2.551 | 0.801 | 33.27 | 23.1 |
| 4.2 | 5.52 | 6.04 | 6.11 | 4.83 | 4.44 | 3.40 | 2.563 | 0.824 | 35.09 | 23.4 |
| 4.3 | 5.35 | 6.10 | 6.04 | 5.10 | 4.65 | 3.58 | 2.566 | 0.865 | 37.71 | 23.9 |
| 4.4 | 5.08 | 6.08 | 5.94 | 5.23 | 4.91 | 3.74 | 2.554 | 0.906 | 40.40 | 24.2 |
| 4.5 | 4.88 | 5.99 | 5.82 | 5.24 | 5.21 | 3.88 | 2.540 | 0.940 | 42.89 | 24.4 |
| 4.6 | 4.77 | 5.80 | 5.71 | 5.28 | 5.55 | 4.03 | 2.527 | 0.980 | 45.68 | 24.7 |
| 4.7 | 4.64 | 5.44 | 5.56 | 5.39 | 5.84 | 4.21 | 2.503 | 1.027 | 48.94 | 24.9 |
| 4.8 | 4.45 | 5.00 | 5.31 | 5.50 | 5.94 | 4.35 | 2.462 | 1.068 | 51.97 | 25.1 |
| 4.9 | 4.22 | 4.66 | 5.04 | 5.58 | 5.89 | 4.36 | 2.415 | 1.092 | 54.26 | 24.9 |
| 5.0 | 3.95 | 4.44 | 4.84 | 5.62 | 5.84 | 4.27 | 2.373 | 1.105 | 55.99 | 24.7 |
| 5.1 | 3.67 | 4.24 | 4.74 | 5.57 | 5.84 | 4.16 | 2.335 | 1.111 | 57.45 | 24.6 |
| 5.2 | 3.46 | 4.01 | 4.71 | 5.43 | 5.86 | 4.08 | 2.302 | 1.113 | 58.66 | 24.3 |
| 5.3 | 3.38 | 3.74 | 4.72 | 5.29 | 5.82 | 4.02 | 2.275 | 1.109 | 59.56 | 24.1 |
| 5.4 | 3.38 | 3.50 | 4.80 | 5.25 | 5.70 | 3.98 | 2.259 | 1.101 | 60.28 | 23.9 |
| 5.5 | 3.35 | 3.36 | 4.95 | 5.35 | 5.54 | 4.03 | 2.258 | 1.101 | 61.39 | 24.0 |
| 5.6 | 3.17 | 3.30 | 5.11 | 5.52 | 5.44 | 4.25 | 2.261 | 1.121 | 63.61 | 24.4 |
| 5.7 | 2.82 | 3.24 | 5.11 | 5.58 | 5.41 | 4.58 | 2.248 | 1.154 | 66.69 | 24.8 |
| 5.8 | 2.46 | 3.14 | 4.96 | 5.42 | 5.41 | 4.85 | 2.216 | 1.180 | 69.34 | 25.0 |
| 5.9 | 2.29 | 3.02 | 4.80 | 5.14 | 5.39 | 5.04 | 2.187 | 1.187 | 70.97 | 24.8 |
| 6.0 | 2.28 | 2.93 | 4.67 | 4.95 | 5.38 | 5.25 | 2.173 | 1.195 | 72.66 | 24.8 |
| 6.1 | 2.28 | 2.81 | 4.47 | 4.88 | 5.41 | 5.51 | 2.161 | 1.219 | 75.35 | 25.0 |
| 6.2 | 2.21 | 2.63 | 4.13 | 4.85 | 5.44 | 5.75 | 2.134 | 1.252 | 78.70 | 25.2 |
| 6.3 | 2.10 | 2.38 | 3.69 | 4.78 | 5.40 | 5.84 | 2.088 | 1.280 | 81.71 | 25.4 |
| 6.4 | 2.01 | 2.14 | 3.27 | 4.67 | 5.26 | 5.76 | 2.032 | 1.286 | 83.41 | 25.1 |
| 6.5 | 2.00 | 1.99 | 3.00 | 4.55 | 5.06 | 5.56 | 1.987 | 1.272 | 83.80 | 24.6 |
| 6.6 | 2.01 | 1.91 | 2.85 | 4.51 | 4.83 | 5.39 | 1.957 | 1.254 | 83.89 | 24.2 |
| 6.7 | 1.96 | 1.92 | 2.73 | 4.51 | 4.59 | 5.26 | 1.934 | 1.238 | 84.06 | 23.7 |
| 6.8 | 1.88 | 2.06 | 2.65 | 4.46 | 4.43 | 5.11 | 1.918 | 1.217 | 83.85 | 23.3 |
| 6.9 | 1.86 | 2.24 | 2.68 | 4.39 | 4.41 | 4.99 | 1.921 | 1.197 | 83.68 | 22.9 |
| 7.0 | 1.86 | 2.34 | 2.76 | 4.38 | 4.53 | 5.02 | 1.938 | 1.198 | 85.00 | 23.0 |
| 7.1 | 1.80 | 2.32 | 2.75 | 4.42 | 4.68 | 5.19 | 1.946 | 1.224 | 88.07 | 23.6 |
| 7.2 | 1.66 | 2.22 | 2.59 | 4.42 | 4.78 | 5.35 | 1.931 | 1.255 | 91.60 | 24.1 |
| 7.3 | 1.51 | 2.11 | 2.36 | 4.33 | 4.83 | 5.44 | 1.904 | 1.278 | 94.54 | 24.4 |
| 7.4 | 1.43 | 1.99 | 2.10 | 4.19 | 4.88 | 5.46 | 1.873 | 1.292 | 96.89 | 24.5 |
| 7.5 | 1.43 | 1.84 | 1.84 | 4.05 | 4.88 | 5.40 | 1.840 | 1.297 | 98.63 | 24.4 |
| 7.6 | 1.47 | 1.72 | 1.64 | 3.95 | 4.81 | 5.28 | 1.811 | 1.293 | 99.58 | 24.2 |
| 7.7 | 1.53 | 1.68 | 1.49 | 3.91 | 4.76 | 5.16 | 1.794 | 1.285 | 100.25 | 24.0 |
| 7.8 | 1.57 | 1.66 | 1.37 | 3.90 | 4.77 | 5.06 | 1.783 | 1.283 | 101.39 | 24.0 |
| 7.9 | 1.62 | 1.60 | 1.27 | 3.91 | 4.83 | 4.95 | 1.774 | 1.286 | 102.95 | 24.0 |
| 8.0 | 1.67 | 1.49 | 1.19 | 3.97 | 4.88 | 4.85 | 1.766 | 1.293 | 104.81 | 24.2 |
| 8.1 | 1.67 | 1.36 | 1.13 | 4.10 | 4.90 | 4.77 | 1.758 | 1.305 | 107.16 | 24.5 |
| 8.2 | 1.57 | 1.25 | 1.09 | 4.24 | 4.90 | 4.71 | 1.747 | 1.322 | 109.86 | 24.8 |
| 8.3 | 1.42 | 1.15 | 1.06 | 4.31 | 4.95 | 4.72 | 1.736 | 1.342 | 112.91 | 25.2 |
| 8.4 | 1.28 | 0.99 | 0.96 | 4.33 | 5.04 | 4.80 | 1.720 | 1.372 | 116.84 | 25.9 |
| 8.5 | 1.13 | 0.74 | 0.72 | 4.36 | 5.09 | 4.85 | 1.690 | 1.411 | 121.57 | 26.7 |
| 8.6 | 0.95 | 0.44 | 0.41 | 4.38 | 5.04 | 4.78 | 1.639 | 1.445 | 125.93 | 27.6 |
| 8.7 | 0.72 | 0.16 | 0.14 | 4.33 | 4.91 | 4.57 | 1.574 | 1.462 | 128.88 | 28.1 |
| 8.8 | 0.51 | -0.07 | -0.02 | 4.19 | 4.73 | 4.28 | 1.507 | 1.460 | 130.19 | 28.4 |
| 8.9 | 0.38 | -0.27 | -0.08 | 3.99 | 4.50 | 3.97 | 1.444 | 1.439 | 129.85 | 28.2 |
| 9.0 | 0.34 | -0.40 | -0.02 | 3.79 | 4.24 | 3.72 | 1.395 | 1.405 | 128.15 | 27.6 |
| 9.1 | 0.35 | -0.47 | 0.08 | 3.64 | 3.97 | 3.57 | 1.364 | 1.368 | 126.16 | 26.9 |
| 9.2 | 0.37 | -0.47 | 0.15 | 3.55 | 3.73 | 3.51 | 1.345 | 1.338 | 124.78 | 26.3 |
| 9.3 | 0.39 | -0.43 | 0.15 | 3.48 | 3.55 | 3.47 | 1.330 | 1.316 | 124.02 | 25.8 |
| 9.4 | 0.41 | -0.40 | 0.12 | 3.46 | 3.41 | 3.41 | 1.317 | 1.300 | 123.89 | 25.5 |
| 9.5 | 0.38 | -0.41 | 0.08 | 3.48 | 3.29 | 3.34 | 1.301 | 1.295 | 124.65 | 25.5 |
| 9.6 | 0.25 | -0.43 | 0.02 | 3.47 | 3.14 | 3.24 | 1.271 | 1.291 | 125.62 | 25.7 |
| 9.7 | 0.10 | -0.41 | -0.02 | 3.36 | 2.94 | 3.08 | 1.228 | 1.273 | 125.19 | 25.6 |
| 9.8 | 0.03 | -0.33 | 0.00 | 3.16 | 2.76 | 2.89 | 1.191 | 1.233 | 122.44 | 24.7 |
| 9.9 | 0.08 | -0.20 | 0.09 | 2.98 | 2.64 | 2.73 | 1.178 | 1.182 | 118.57 | 23.3 |
| 10.0 | 0.15 | -0.08 | 0.23 | 2.90 | 2.59 | 2.64 | 1.186 | 1.142 | 115.78 | 22.1 |
| 10.1 | 0.17 | -0.01 | 0.37 | 2.87 | 2.57 | 2.62 | 1.198 | 1.122 | 114.85 | 21.4 |
| 10.2 | 0.14 | 0.03 | 0.46 | 2.80 | 2.54 | 2.66 | 1.202 | 1.111 | 114.86 | 21.1 |
| 10.5 | 0.25 | 0.17 | 0.47 | 2.51 | 2.42 | 2.76 | 1.199 | 1.069 | 113.72 | 19.8 |
| 11.0 | 0.46 | 0.19 | 0.24 | 2.49 | 2.36 | 2.75 | 1.193 | 1.062 | 118.41 | 19.7 |
| 11.5 | 0.34 | 0.37 | 0.19 | 2.52 | 2.24 | 2.36 | 1.159 | 1.024 | 119.32 | 18.8 |
| 12.0 | 0.34 | 0.32 | 0.33 | 2.33 | 2.22 | 2.18 | 1.141 | 0.984 | 119.73 | 17.8 |
| 12.5 | 0.23 | 0.33 | 0.47 | 2.11 | 2.01 | 2.18 | 1.111 | 0.945 | 119.67 | 17.0 |
| 13.0 | 0.34 | 0.44 | 0.26 | 1.95 | 1.98 | 2.27 | 1.104 | 0.935 | 123.19 | 16.7 |
| 13.5 | 0.50 | 0.48 | 0.18 | 2.16 | 2.06 | 2.25 | 1.136 | 0.950 | 130.02 | 16.9 |
| 14.0 | 0.30 | 0.31 | -0.06 | 2.26 | 2.28 | 2.10 | 1.097 | 1.010 | 143.35 | 19.2 |
| 14.5 | -0.08 | -0.02 | -0.27 | 1.99 | 2.01 | 1.81 | 0.953 | 1.016 | 149.28 | 21.5 |
| 15.0 | -0.07 | -0.06 | -0.15 | 1.76 | 1.76 | 1.39 | 0.879 | 0.930 | 141.45 | 20.2 |
| 15.5 | -0.05 | 0.00 | 0.10 | 1.61 | 1.64 | 1.24 | 0.871 | 0.860 | 135.13 | 17.8 |
| 16.0 | 0.01 | 0.02 | 0.20 | 1.37 | 1.50 | 1.26 | 0.853 | 0.807 | 130.80 | 16.5 |
| 16.5 | 0.06 | -0.01 | 0.32 | 1.42 | 1.52 | 1.37 | 0.886 | 0.812 | 135.86 | 16.0 |
| 17.0 | 0.07 | -0.05 | 0.09 | 1.27 | 1.40 | 1.44 | 0.839 | 0.818 | 140.95 | 17.2 |
| 17.5 | 0.09 | -0.15 | -0.01 | 1.12 | 1.21 | 1.15 | 0.754 | 0.770 | 136.61 | 17.8 |
| 18.0 | 0.31 | -0.08 | 0.11 | 1.13 | 1.09 | 1.02 | 0.774 | 0.697 | 127.13 | 15.1 |
| 18.5 | 0.29 | -0.03 | 0.11 | 1.18 | 0.87 | 0.98 | 0.757 | 0.669 | 125.49 | 14.9 |
| 19.0 | 0.24 | 0.17 | 0.22 | 1.32 | 0.80 | 0.83 | 0.780 | 0.631 | 121.58 | 12.7 |

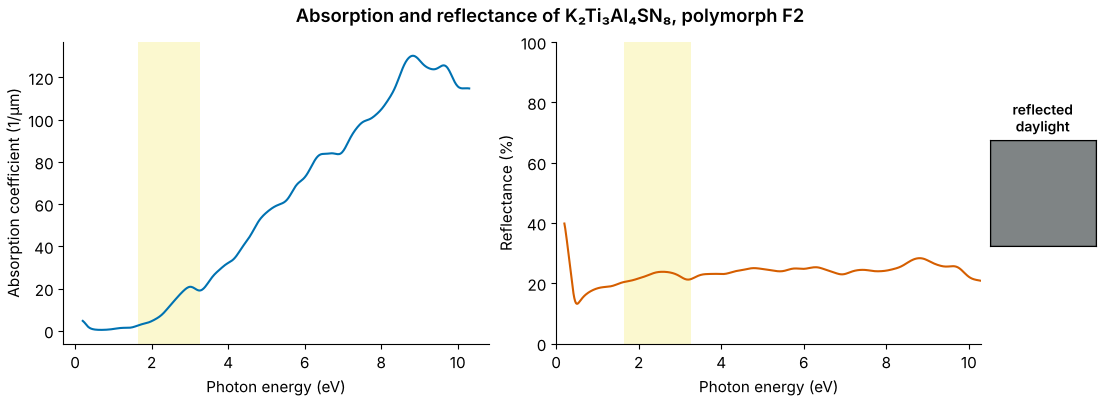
Ordering F2-2 (Pm). The absorption coefficient of the mean permittivity (left), and the reflectance face on as a mean over polarisations, smoothed by 0.05 eV (middle). Yellow marks the visible range. The square is the colour of reflected daylight.

Reflected daylight has the CIELAB coordinates L* 55, a* -2, b* -1, which is grey.

These are the most prominent peaks of the mean ε₂ between bands below 10 eV, after smoothing by 0.1 eV.

| Energy (eV) | ε₂ |
| --- | --- |
| 2.90 | 3.51 |
| 6.24 | 5.31 |

#### Energy loss and films

A fast electron loses energy in proportion to −Im(1/ε), which peaks at a plasmon, where ε₁ passes through zero. A peak at which ε₁ stays far from zero comes from transitions between bands, and the main plasmon can lie above the range shown. Local fields, which are left out, move such peaks. The curve is highest near the end of its range, and isn't reliable there, since local fields can damp such a rise strongly and the calculated bands are running out.

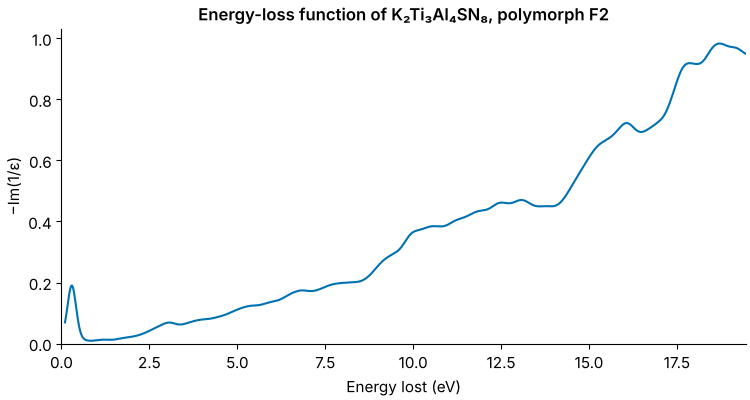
Ordering F2-2 (Pm). The loss function of the mean permittivity, as fast electrons would see it at small angles, smoothed by 0.1 eV.

| Peak (eV) | −Im(1/ε) | ε₁ there | ε₂ there |
| --- | --- | --- | --- |
| 0.30 | 0.19 | 1.01 | 2.34 |

A free-standing film of thickness d passes the share |(1 − r²) e^(iδ) / (1 − r² e^(2iδ))|² of the light, with r = (√ε − 1)/(√ε + 1) and δ = 2π √ε d/λ. The table gives it in %, for the mean permittivity.

| Wavelength (nm) | 5 nm | 20 nm | 50 nm |
| --- | --- | --- | --- |
| 193 | 49.4 | 13.7 | 1.2 |
| 248 | 55.3 | 19.3 | 4.3 |
| 355 | 72.4 | 33.2 | 20.9 |
| 405 | 76.1 | 37.9 | 22.1 |
| 486 | 80.9 | 42.3 | 25.9 |
| 589 | 90.4 | 58.0 | 34.1 |
| 656 | 93.2 | 65.8 | 38.4 |
| 1064 | 97.8 | 86.1 | 60.1 |
| 1550 | 99.2 | 94.3 | 78.4 |
| 2500 | 99.3 | 96.8 | 90.4 |

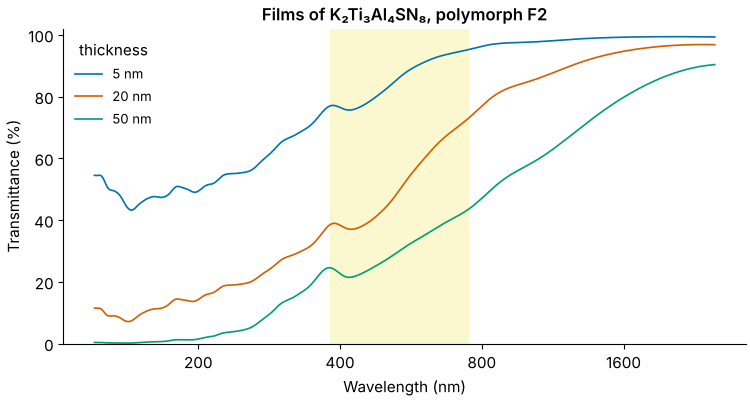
Ordering F2-2 (Pm). The transmittance of free-standing films of fine grains. Yellow marks the visible range.

#### Error bars

Each value was found again on each mesh alone. Its error bar is their standard deviation. The meshes are close to each other, and all have the same count along a₃, so that covers only part of the sampling's error, and not the smearing, the functional or the assumed damping.

|  | Value | 8×5×2 | 9×5×2 | 9×6×2 | ± |
| --- | --- | --- | --- | --- | --- |
| Plasma edge along x, where ε₁ first rises through zero (eV) | 0.41 | 0.13 | 0.48 | 0.48 | 0.20 |
| Plasma edge along y, where ε₁ first rises through zero (eV) | 0.22 | 0.23 | 0.22 | 0.20 | 0.02 |
| Plasma energy of the free electrons, as a root mean square (eV) | 0.71 | 0.47 | 0.81 | 0.79 | 0.19 |
| Greatest principal plasma energy (eV) | 1.06 | 0.66 | 1.25 | 1.24 | 0.34 |
| Reflectance at 193 nm (%) | 25.0 | 24.8 | 25.1 | 25.3 | 0.3 |
| Reflectance at 450 nm (%) | 23.6 | 23.7 | 23.6 | 23.6 | 0.1 |
| Reflectance at 589 nm (%) | 22.1 | 22.0 | 21.9 | 22.3 | 0.2 |
| Reflectance at 1550 nm (%) | 17.1 | 18.4 | 16.4 | 16.4 | 1.2 |

### Means over the orderings

The weights are scaled to add to one: 0.561 and 0.439. The spread is the weighted standard deviation, and the error bar is the weighted mean of the orderings' own.

|  | F2-1 (P1) | F2-2 (Pm) | Weighted mean | Spread |
| --- | --- | --- | --- | --- |
| Plasma energy of the free electrons, as a root mean square (eV) | 0.91 | 0.71 | 0.82 | 0.10 |
| Greatest principal plasma energy (eV) | 1.43 | 1.06 | 1.27 | 0.19 |
| Plasma edge along x, where ε₁ first rises through zero (eV) | 0.56 | 0.41 | 0.49 ± 0.09 | 0.07 |
| Plasma edge along y, where ε₁ first rises through zero (eV) | 0.23 | 0.22 | 0.23 ± 0.01 | 0.01 |
| Reflectance at 193 nm (%) | 24.3 | 25.0 | 24.6 ± 0.2 | 0.4 |
| Reflectance at 450 nm (%) | 22.7 | 23.6 | 23.1 ± 0.2 | 0.5 |
| Reflectance at 589 nm (%) | 21.7 | 22.1 | 21.9 ± 0.1 | 0.2 |
| Reflectance at 1550 nm (%) | 14.9 | 17.1 | 15.8 ± 0.5 | 1.1 |

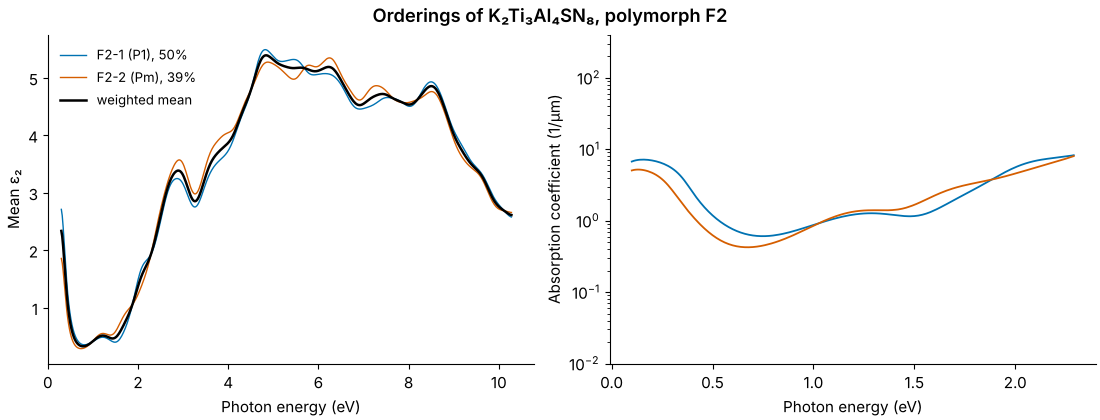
The mean ε₂ of each ordering, with the weight that it stands for at 300 K, and their weighted mean, smoothed by 0.05 eV (left), and each one's absorption near its edge (right). Any shift is each ordering's own.

### Limits

The means and the spread mix two methods: the principal plasma energies are BoltzTraP2's in F2-1 (P1) (under 0.01, 0.635 and 1.435 eV, from a separate interpolation of the bands), and VASP's rougher ones in F2-2 (Pm).

The filling is smeared by 0.2 eV, which lowers the plasma energy of a band not much wider than that. The error bars don't cover it.

Along an axis with only two k-points symmetry can cancel the velocity, so VASP's plasma energy along it is probably too low, and a value near zero isn't a result.

n, k, α, the loss function and the films use the plain mean of ε, which is rough wherever ε₁ has unlike signs along the axes.



Further known sources of error: the limited number of empty bands.

## Fermi surface and conduction of K2Ti3Al4SN8 (F2)

The bands are VASP's, in r²SCAN, with a Hubbard U where the polymorph has one.

The values are those of state F2-1, which stands for 50% of the polymorph at 300 K. The other orderings are left out.

The cell, in Å, is the one relaxed in r²SCAN+rVV10, with 36 atoms. Tensors are in its Cartesian frame.

```
    3.1408    -0.0008     0.0008
   -0.0094     5.2667     0.0012
   -1.5554    -0.6272    29.9305
```

The density was found in r²SCAN without spin polarisation or U, in VASP, with plane waves to 500 eV on a 10×6×2 mesh. The levels were then calculated on a 22×14×4 mesh, at 620 distinct points, and BoltzTraP2's Fourier series carried them to a 165×99×21 one. All that took 13135 s on 16 CPUs (AMD EPYC). These are the levels of the 7 bands that come nearest to the Fermi level, in eV from VASP's value of it, at the 120 points where one is nearest.

| k | Band 111 | Band 112 | Band 113 | Band 114 | Band 115 | Band 116 | Band 117 |
| --- | --- | --- | --- | --- | --- | --- | --- |
| (−0.045, 0.214, 0) | −0.423 | −0.007 | 0.193 | 0.352 | 0.534 | 0.756 | 0.824 |
| (−0.045, 0.214, 0.25) | −0.423 | −0.007 | 0.193 | 0.352 | 0.534 | 0.756 | 0.824 |
| (0.045, −0.214, 0.25) | −0.423 | −0.007 | 0.193 | 0.352 | 0.534 | 0.756 | 0.824 |
| (−0.045, 0.214, 0.5) | −0.423 | −0.007 | 0.193 | 0.352 | 0.534 | 0.756 | 0.824 |
| (0.045, 0.214, 0) | −0.424 | −0.008 | 0.176 | 0.358 | 0.534 | 0.719 | 0.823 |
| (0.045, 0.214, 0.25) | −0.424 | −0.008 | 0.176 | 0.358 | 0.534 | 0.719 | 0.823 |
| (−0.045, −0.214, 0.25) | −0.424 | −0.008 | 0.176 | 0.358 | 0.534 | 0.719 | 0.823 |
| (0.045, 0.214, 0.5) | −0.424 | −0.008 | 0.176 | 0.358 | 0.534 | 0.719 | 0.823 |
| (0.5, 0.357, 0) | −2.530 | −2.382 | 0.010 | 0.167 | 0.488 | 0.924 | 1.037 |
| (0.5, 0.357, 0.25) | −2.530 | −2.382 | 0.010 | 0.167 | 0.488 | 0.924 | 1.037 |
| (0.5, −0.357, 0.25) | −2.530 | −2.382 | 0.010 | 0.167 | 0.488 | 0.924 | 1.037 |
| (0.5, 0.357, 0.5) | −2.530 | −2.382 | 0.010 | 0.167 | 0.488 | 0.924 | 1.037 |
| (0.045, 0.143, 0) | −0.412 | 0.012 | 0.151 | 0.245 | 0.423 | 0.693 | 0.800 |
| (0.045, 0.143, 0.25) | −0.412 | 0.012 | 0.151 | 0.245 | 0.423 | 0.693 | 0.800 |
| (−0.045, −0.143, 0.25) | −0.412 | 0.012 | 0.151 | 0.245 | 0.423 | 0.693 | 0.800 |
| (0.045, 0.143, 0.5) | −0.412 | 0.012 | 0.151 | 0.245 | 0.423 | 0.693 | 0.800 |
| (−0.045, 0.143, 0) | −0.411 | 0.013 | 0.162 | 0.286 | 0.423 | 0.634 | 0.800 |
| (−0.045, 0.143, 0.25) | −0.411 | 0.013 | 0.162 | 0.286 | 0.423 | 0.634 | 0.800 |
| (0.045, −0.143, 0.25) | −0.411 | 0.013 | 0.162 | 0.286 | 0.423 | 0.634 | 0.800 |
| (−0.045, 0.143, 0.5) | −0.411 | 0.013 | 0.162 | 0.286 | 0.423 | 0.634 | 0.800 |
| (−0.364, 0.5, 0.25) | −2.529 | −2.518 | 0.014 | 0.090 | 0.192 | 0.753 | 0.878 |
| (0.364, 0.5, 0) | −2.529 | −2.518 | 0.015 | 0.090 | 0.192 | 0.753 | 0.878 |
| (0.364, 0.5, 0.25) | −2.529 | −2.518 | 0.015 | 0.090 | 0.192 | 0.753 | 0.878 |
| (0.364, 0.5, 0.5) | −2.529 | −2.518 | 0.015 | 0.090 | 0.192 | 0.753 | 0.878 |
| (0.409, 0.429, 0) | −2.520 | −2.427 | 0.017 | 0.102 | 0.206 | 0.823 | 0.916 |
| (0.409, 0.429, 0.25) | −2.520 | −2.427 | 0.017 | 0.102 | 0.206 | 0.823 | 0.916 |
| (−0.409, −0.429, 0.25) | −2.519 | −2.427 | 0.017 | 0.102 | 0.206 | 0.823 | 0.916 |
| (0.409, 0.429, 0.5) | −2.519 | −2.427 | 0.017 | 0.102 | 0.206 | 0.823 | 0.916 |
| (−0.364, 0.286, 0) | −2.489 | −2.477 | 0.024 | 0.207 | 0.469 | 0.768 | 0.820 |
| (−0.364, 0.286, 0.25) | −2.489 | −2.477 | 0.024 | 0.207 | 0.469 | 0.768 | 0.820 |
| (0.364, −0.286, 0.25) | −2.489 | −2.477 | 0.024 | 0.207 | 0.469 | 0.767 | 0.820 |
| (−0.364, 0.286, 0.5) | −2.489 | −2.477 | 0.024 | 0.207 | 0.469 | 0.767 | 0.820 |
| (0.045, 0.071, 0) | −0.403 | 0.026 | 0.137 | 0.178 | 0.339 | 0.564 | 0.783 |
| (−0.045, 0.071, 0) | −0.403 | 0.026 | 0.143 | 0.226 | 0.339 | 0.506 | 0.783 |
| (−0.409, 0.286, 0) | −2.491 | −2.449 | 0.026 | 0.265 | 0.404 | 0.819 | 0.868 |
| (0.045, 0.071, 0.25) | −0.403 | 0.026 | 0.137 | 0.178 | 0.340 | 0.564 | 0.783 |
| (−0.045, 0.071, 0.25) | −0.403 | 0.026 | 0.143 | 0.226 | 0.339 | 0.506 | 0.783 |
| (−0.409, 0.286, 0.25) | −2.491 | −2.449 | 0.026 | 0.265 | 0.404 | 0.819 | 0.868 |
| (0.409, −0.286, 0.25) | −2.491 | −2.449 | 0.026 | 0.265 | 0.404 | 0.819 | 0.868 |
| (0.045, −0.071, 0.25) | −0.403 | 0.026 | 0.143 | 0.226 | 0.339 | 0.506 | 0.783 |
| (−0.045, −0.071, 0.25) | −0.403 | 0.026 | 0.137 | 0.178 | 0.340 | 0.564 | 0.783 |
| (0.045, 0.071, 0.5) | −0.403 | 0.026 | 0.137 | 0.178 | 0.340 | 0.564 | 0.783 |
| (−0.045, 0.071, 0.5) | −0.403 | 0.026 | 0.143 | 0.226 | 0.339 | 0.506 | 0.783 |
| (−0.409, 0.286, 0.5) | −2.491 | −2.449 | 0.026 | 0.265 | 0.404 | 0.819 | 0.868 |
| (0.045, 0.286, 0) | −0.437 | −0.030 | 0.210 | 0.439 | 0.643 | 0.680 | 0.845 |
| (−0.045, 0.286, 0) | −0.437 | −0.030 | 0.235 | 0.376 | 0.643 | 0.806 | 0.846 |
| (−0.318, 0.357, 0) | −2.511 | −2.453 | 0.030 | 0.169 | 0.447 | 0.786 | 0.826 |
| (0.045, 0.286, 0.25) | −0.437 | −0.030 | 0.210 | 0.439 | 0.643 | 0.680 | 0.845 |
| (−0.045, 0.286, 0.25) | −0.437 | −0.030 | 0.235 | 0.376 | 0.643 | 0.806 | 0.846 |
| (−0.318, 0.357, 0.25) | −2.511 | −2.453 | 0.030 | 0.169 | 0.447 | 0.786 | 0.825 |
| (0.318, −0.357, 0.25) | −2.511 | −2.453 | 0.030 | 0.169 | 0.447 | 0.786 | 0.826 |
| (0.045, −0.286, 0.25) | −0.437 | −0.030 | 0.235 | 0.376 | 0.643 | 0.806 | 0.846 |
| (−0.045, −0.286, 0.25) | −0.437 | −0.030 | 0.210 | 0.439 | 0.643 | 0.680 | 0.845 |
| (0.045, 0.286, 0.5) | −0.437 | −0.030 | 0.210 | 0.439 | 0.643 | 0.680 | 0.845 |
| (−0.045, 0.286, 0.5) | −0.437 | −0.030 | 0.235 | 0.376 | 0.643 | 0.807 | 0.845 |
| (−0.318, 0.357, 0.5) | −2.511 | −2.453 | 0.030 | 0.169 | 0.447 | 0.786 | 0.826 |
| (0.045, 0, 0) | −0.400 | 0.031 | 0.135 | 0.185 | 0.308 | 0.472 | 0.777 |
| (0.045, 0, 0.25) | −0.400 | 0.031 | 0.135 | 0.185 | 0.308 | 0.472 | 0.777 |
| (−0.045, 0, 0.25) | −0.400 | 0.031 | 0.135 | 0.185 | 0.308 | 0.472 | 0.777 |
| (0.045, 0, 0.5) | −0.400 | 0.031 | 0.135 | 0.185 | 0.308 | 0.472 | 0.777 |
| (−0.364, 0.357, 0) | −2.491 | −2.480 | −0.038 | 0.148 | 0.374 | 0.772 | 0.844 |
| (0.455, 0.429, 0) | −2.523 | −2.355 | −0.038 | 0.075 | 0.378 | 0.935 | 0.969 |
| (−0.364, 0.357, 0.25) | −2.492 | −2.480 | −0.038 | 0.148 | 0.374 | 0.772 | 0.844 |
| (0.455, 0.429, 0.25) | −2.523 | −2.355 | −0.038 | 0.075 | 0.378 | 0.935 | 0.969 |
| (−0.455, −0.429, 0.25) | −2.523 | −2.355 | −0.038 | 0.075 | 0.378 | 0.935 | 0.969 |
| (0.364, −0.357, 0.25) | −2.491 | −2.480 | −0.038 | 0.148 | 0.374 | 0.772 | 0.844 |
| (−0.364, 0.357, 0.5) | −2.492 | −2.480 | −0.038 | 0.148 | 0.374 | 0.772 | 0.844 |
| (0.455, 0.429, 0.5) | −2.523 | −2.355 | −0.038 | 0.075 | 0.378 | 0.935 | 0.969 |
| (−0.364, 0.429, 0) | −2.510 | −2.497 | −0.039 | 0.105 | 0.276 | 0.758 | 0.870 |
| (−0.364, 0.429, 0.25) | −2.510 | −2.497 | −0.039 | 0.105 | 0.276 | 0.758 | 0.870 |
| (0.364, −0.429, 0.25) | −2.510 | −2.497 | −0.039 | 0.105 | 0.276 | 0.758 | 0.870 |
| (−0.364, 0.429, 0.5) | −2.510 | −2.497 | −0.039 | 0.105 | 0.276 | 0.758 | 0.870 |
| (−0.455, 0.357, 0) | −2.506 | −2.401 | −0.043 | 0.228 | 0.385 | 0.915 | 0.965 |
| (−0.455, 0.357, 0.25) | −2.506 | −2.401 | −0.043 | 0.228 | 0.385 | 0.915 | 0.965 |
| (0.455, −0.357, 0.25) | −2.506 | −2.401 | −0.043 | 0.228 | 0.385 | 0.915 | 0.965 |
| (−0.455, 0.357, 0.5) | −2.506 | −2.401 | −0.043 | 0.228 | 0.385 | 0.915 | 0.965 |
| (−0.045, 0.357, 0) | −0.449 | −0.050 | 0.282 | 0.359 | 0.730 | 0.842 | 0.860 |
| (−0.045, 0.357, 0.25) | −0.449 | −0.050 | 0.282 | 0.359 | 0.730 | 0.844 | 0.858 |
| (0.045, −0.357, 0.25) | −0.449 | −0.050 | 0.282 | 0.359 | 0.730 | 0.843 | 0.858 |
| (−0.045, 0.357, 0.5) | −0.449 | −0.050 | 0.282 | 0.360 | 0.730 | 0.846 | 0.856 |
| (0.045, 0.357, 0) | −0.449 | −0.051 | 0.249 | 0.435 | 0.718 | 0.731 | 0.856 |
| (0.045, 0.357, 0.25) | −0.449 | −0.051 | 0.249 | 0.435 | 0.718 | 0.731 | 0.856 |
| (−0.045, −0.357, 0.25) | −0.449 | −0.051 | 0.249 | 0.435 | 0.718 | 0.731 | 0.856 |
| (0.045, 0.357, 0.5) | −0.449 | −0.051 | 0.249 | 0.435 | 0.718 | 0.731 | 0.856 |
| (−0.318, 0.429, 0) | −2.497 | −2.481 | 0.052 | 0.113 | 0.363 | 0.784 | 0.837 |
| (−0.318, 0.429, 0.25) | −2.497 | −2.481 | 0.052 | 0.113 | 0.363 | 0.784 | 0.837 |
| (0.318, −0.429, 0.25) | −2.497 | −2.481 | 0.052 | 0.113 | 0.363 | 0.784 | 0.837 |
| (−0.318, 0.429, 0.5) | −2.497 | −2.481 | 0.052 | 0.113 | 0.363 | 0.784 | 0.837 |
| (−0.318, 0.286, 0) | −2.487 | −2.432 | 0.057 | 0.244 | 0.523 | 0.740 | 0.851 |
| (−0.318, 0.286, 0.25) | −2.487 | −2.432 | 0.057 | 0.244 | 0.523 | 0.740 | 0.851 |
| (0.318, −0.286, 0.25) | −2.487 | −2.432 | 0.057 | 0.244 | 0.523 | 0.740 | 0.851 |
| (−0.318, 0.286, 0.5) | −2.487 | −2.432 | 0.057 | 0.244 | 0.523 | 0.740 | 0.851 |
| (0.409, 0.5, 0) | −2.532 | −2.418 | −0.059 | 0.120 | 0.196 | 0.821 | 0.921 |
| (0.409, 0.5, 0.25) | −2.532 | −2.418 | −0.059 | 0.120 | 0.196 | 0.821 | 0.921 |
| (−0.409, 0.5, 0.25) | −2.532 | −2.418 | −0.059 | 0.120 | 0.196 | 0.821 | 0.921 |
| (0.409, 0.5, 0.5) | −2.532 | −2.418 | −0.059 | 0.120 | 0.196 | 0.821 | 0.921 |
| (0, 0.5, 0) | −0.344 | 0.061 | 0.288 | 0.336 | 0.818 | 0.835 | 0.921 |
| (0.5, 0.5, 0) | −2.499 | −2.308 | −0.122 | 0.061 | 0.497 | 0.953 | 1.057 |
| (0, 0.5, 0.25) | −0.344 | 0.061 | 0.288 | 0.336 | 0.818 | 0.834 | 0.921 |
| (0.5, 0.5, 0.25) | −2.499 | −2.308 | −0.122 | 0.061 | 0.497 | 0.953 | 1.057 |
| (0, 0.5, 0.5) | −0.344 | 0.061 | 0.288 | 0.336 | 0.818 | 0.834 | 0.921 |
| (0.5, 0.5, 0.5) | −2.499 | −2.308 | −0.122 | 0.061 | 0.497 | 0.953 | 1.057 |
| (−0.409, 0.357, 0) | −2.486 | −2.447 | −0.063 | 0.230 | 0.301 | 0.826 | 0.896 |
| (−0.409, 0.357, 0.25) | −2.486 | −2.447 | −0.063 | 0.230 | 0.301 | 0.826 | 0.896 |
| (0.409, −0.357, 0.25) | −2.486 | −2.447 | −0.063 | 0.230 | 0.301 | 0.826 | 0.896 |
| (−0.409, 0.357, 0.5) | −2.486 | −2.447 | −0.063 | 0.230 | 0.301 | 0.826 | 0.896 |
| (−0.045, 0.429, 0) | −0.457 | −0.064 | 0.313 | 0.351 | 0.789 | 0.851 | 0.893 |
| (−0.045, 0.429, 0.25) | −0.457 | −0.064 | 0.313 | 0.351 | 0.789 | 0.852 | 0.892 |
| (0.045, −0.429, 0.25) | −0.457 | −0.064 | 0.313 | 0.351 | 0.789 | 0.851 | 0.892 |
| (−0.045, 0.429, 0.5) | −0.457 | −0.064 | 0.313 | 0.351 | 0.789 | 0.852 | 0.892 |
| (0.455, 0.357, 0) | −2.499 | −2.402 | 0.065 | 0.140 | 0.385 | 0.916 | 0.965 |
| (0.045, 0.429, 0) | −0.457 | −0.065 | 0.283 | 0.405 | 0.789 | 0.793 | 0.852 |
| (0.455, 0.357, 0.25) | −2.499 | −2.402 | 0.065 | 0.140 | 0.385 | 0.916 | 0.965 |
| (0.045, 0.429, 0.25) | −0.457 | −0.065 | 0.283 | 0.405 | 0.788 | 0.794 | 0.852 |
| (−0.045, −0.429, 0.25) | −0.457 | −0.065 | 0.283 | 0.405 | 0.789 | 0.793 | 0.852 |
| (−0.455, −0.357, 0.25) | −2.499 | −2.402 | 0.065 | 0.140 | 0.385 | 0.916 | 0.965 |
| (0.455, 0.357, 0.5) | −2.499 | −2.402 | 0.065 | 0.140 | 0.385 | 0.916 | 0.965 |
| (0.045, 0.429, 0.5) | −0.457 | −0.065 | 0.283 | 0.405 | 0.789 | 0.793 | 0.852 |
| (−0.455, 0.286, 0) | −2.482 | −2.440 | 0.067 | 0.332 | 0.394 | 0.881 | 0.958 |
| (0, 0.429, 0) | −0.341 | 0.067 | 0.269 | 0.349 | 0.787 | 0.848 | 0.866 |

For the density VASP printed:

```
       N       E                     dE             d eps       ncg     rms          rms(c)
DAV:   1    -0.395706302896E+03   -0.39571E+03   -0.78734E+00 33120   0.155E+01    0.542E+00
DAV:   2    -0.395569242819E+03    0.13706E+00   -0.95965E-01 36648   0.120E+01    0.493E+00
DAV:   3    -0.395559819410E+03    0.94234E-02   -0.36597E+00 34704   0.101E+01    0.336E+00
DAV:   4    -0.395423248599E+03    0.13657E+00   -0.14797E-01 35672   0.462E+00    0.217E+00
DAV:   5    -0.395382077918E+03    0.41171E-01   -0.63750E-01 36256   0.571E+00    0.742E-01
DAV:   6    -0.395375255167E+03    0.68228E-02   -0.88674E-02 35756   0.218E+00    0.564E-01
DAV:   7    -0.395371401302E+03    0.38539E-02   -0.15435E-02 38296   0.749E-01    0.555E-01
DAV:   8    -0.395370406914E+03    0.99439E-03   -0.46848E-03 33536   0.287E-01    0.482E-01
DAV:   9    -0.395366182122E+03    0.42248E-02   -0.12209E-03 31480   0.629E-01    0.315E-01
DAV:  10    -0.395361273339E+03    0.49088E-02   -0.70772E-03 33152   0.104E+00    0.163E-01
DAV:  11    -0.395361666858E+03   -0.39352E-03   -0.87947E-03 35000   0.320E-01    0.952E-02
DAV:  12    -0.395361649297E+03    0.17561E-04   -0.48850E-04 29080   0.121E-01    0.779E-02
DAV:  13    -0.395361592481E+03    0.56817E-04   -0.25005E-05 17640   0.598E-02    0.730E-02
DAV:  14    -0.395361487779E+03    0.10470E-03   -0.40975E-04 25568   0.154E-01    0.282E-02
DAV:  15    -0.395361494199E+03   -0.64203E-05   -0.27632E-04 24944   0.876E-02    0.273E-02
DAV:  16    -0.395361494939E+03   -0.73939E-06   -0.24338E-05 15456   0.581E-02
   1 F= -.39536149E+03 E0= -.39535575E+03  d E =-.114844E-01
```

### The Fermi surface

Counting the electrons on the fine mesh at 300 K puts the Fermi level 0 meV from VASP's. The sheets are:

| Band | Share of the zone filled | States per eV and cell | Speed (10⁶ m/s) | Width (eV) |
| --- | --- | --- | --- | --- |
| 112 | 0.920 | 0.870 | 0.37 | 2.66 |
| 113 | 0.078 | 1.37 | 0.17 | 0.52 |
| 114 | 0.002 | 0.154 | 0.093 | 0.50 |

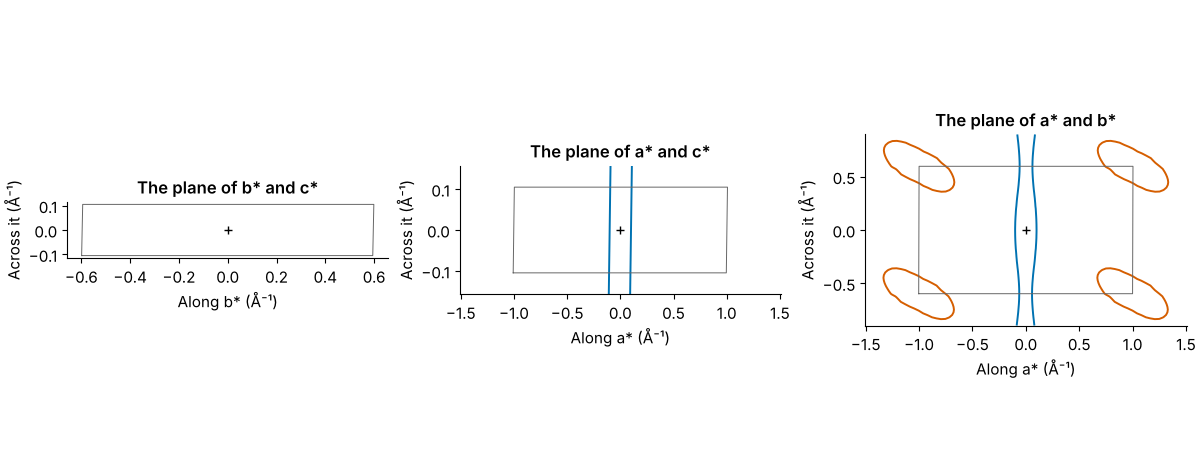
The Fermi surface of K2Ti3Al4SN8 (F2), cut by three planes through Γ, which the cross marks. The grey outline is one cell of the reciprocal lattice, whose a*, b* and c* lie along the Cartesian directions (1.00, 0.00, 0.05), (0.00, 1.00, 0.02) and (0.00, 0.00, 1.00). A long, thin plane is stretched, so its two axes have different scales. No sheet crosses a plane that is empty. Colours tell the bands apart.

### Conduction

With one time τ between collisions, σ/τ = e² ∑ vv (−∂f/∂E) over a unit volume. At 300 K, in 10¹⁹ S/(m s), it is:

```
    4.173     0.339     0.001
    0.339     0.859     0.000
    0.001     0.000     0.000
```

Each principal value gives a plasma energy ħ√(σ/τε₀). With one free path λ instead, σ/λ is the same sum with each term over its speed. In 10¹⁴ S/m² it is:

```
    1.229     0.172     0.000
    0.172     0.483     0.000
    0.000     0.000     0.000
```

3 bands cross the Fermi level, with 0.067 states per eV and atom and a root mean square speed of 0.25×10⁶ m/s. The unscreened plasma energies along the principal axes are under 0.01, 0.64 and 1.4 eV. The product of the resistivity and the free path is 180×10⁻¹⁶ Ω m², the inverse of the mean σ/λ, which is for grains side by side.

| T (K) | Fermi level (meV) | States per eV and atom | σ/τ (S/(m s)) | σ/τ on the coarser mesh | S (μV/K) | S on the coarser mesh |
| --- | --- | --- | --- | --- | --- | --- |
| 300 | 0 | 0.0666 | 1.68×10¹⁹ | 1.61×10¹⁹ | +18.6 | +17.5 |
| 600 | −24 | 0.0718 | 1.75×10¹⁹ | 1.66×10¹⁹ | +18.8 | +22.0 |
| 900 | −59 | 0.0717 | 1.91×10¹⁹ | 1.81×10¹⁹ | +22.8 | +29.4 |

### Limits

The crystal conducts over twenty times worse along (0.00, 0.00, 1.00) than across it, so band transport hardly applies that way. A mesh twice as coarse, on the same density, changes the mean σ/τ by 4%, and a Fourier series smooths the places where bands cross. Spin–orbit coupling is left out. The time between collisions wasn't calculated, since that needs the coupling to phonons, so no resistivity is predicted. One time for all carriers often gives a metal's Seebeck coefficient the wrong sign.
